# Simulated properties of Nb2V6SnO21, polymorph F1 (part 1 of 3)

The nominal charges in Nb2V6SnO21 are Nb +5, V +5, Sn +2 and O -2. A structure search gave the polymorphs and their orderings their names. “The learned potential” is the interatomic potential of that search. Our DFT code, like VASP, is a plane-wave DFT code. r²SCAN+EpsX is a hybrid whose share of exact exchange is set by the crystal's calculated ε∞. These logs supplement a report on the compound, whose other calculations supply the inputs that aren't derived here.

F1-193, an ordering of polymorph F1, as relaxed in r²SCAN+rVV10 with no U, in fractional coordinates:
P1; a 7.179, b 8.790, c 10.821, α 75.3, β 78.7, γ 80.2
Nb 0.607 0.691 0.278
Nb 0.219 0.302 0.067
Nb 0.271 0.705 0.938
Nb 0.943 0.701 0.610
V 0.990 0.997 0.995
V 0.766 0.682 0.938
V 0.392 0.292 0.725
V 0.699 0.011 0.672
V 0.203 0.999 0.662
V 0.435 0.679 0.606
V 0.893 0.304 0.733
V 0.056 0.287 0.402
V 0.318 0.993 0.338
V 0.100 0.679 0.272
V 0.549 0.292 0.406
V 0.722 0.300 0.066
Sn 0.501 0.003 0.002
Sn 0.828 0.003 0.332
O 0.966 0.353 0.071
O 0.911 0.207 0.893
O 0.216 0.087 0.028
O 0.289 0.349 0.858
O 0.837 0.092 0.136
O 0.092 0.793 0.102
O 0.003 0.650 0.925
O 0.789 0.923 0.971
O 0.299 0.502 0.051
O 0.374 0.497 0.613
O 0.153 0.924 0.853
O 0.208 0.208 0.690
O 0.816 0.784 0.306
O 0.716 0.655 0.121
O 0.663 0.347 0.736
O 0.578 0.210 0.568
O 0.895 0.084 0.693
O 0.956 0.342 0.536
O 0.515 0.091 0.804
O 0.756 0.795 0.769
O 0.670 0.650 0.595
O 0.435 0.937 0.639
O 0.966 0.489 0.719
O 0.042 0.495 0.285
O 0.816 0.919 0.528
O 0.866 0.220 0.359
O 0.480 0.790 0.970
O 0.386 0.656 0.785
O 0.320 0.346 0.413
O 0.237 0.208 0.243
O 0.547 0.095 0.366
O 0.612 0.347 0.198
O 0.172 0.088 0.481
O 0.427 0.791 0.437
O 0.337 0.650 0.262
O 0.119 0.925 0.308
O 0.630 0.484 0.382
O 0.700 0.502 0.948
O 0.490 0.920 0.198
O 0.532 0.223 0.022
O 0.143 0.797 0.640
O 0.053 0.656 0.456
Nb has 6 O at 1.79–2.23 Å; V has 5 or 6 O at 1.61–2.18 Å (uncounted ones from 2.19); Sn has 6 O at 2.02–2.07 Å.
By those neighbours, the Nb polyhedra share corners with one another and form isolated groups; the V polyhedra share corners and edges with one another and form a three-dimensional network; no two Sn share an anion. All the bonds between cations and anions together form a three-dimensional network.

A calculation below may use another cell or other axes, or relax the structure again.

## Magnetism of Nb2V6SnO21, polymorph F1

These runs look for the magnetic ground state. They fix a Hubbard U, try several fillings of the open shells, and go on to compare spin orders where there are any to compare.

Starting structure, polymorph F1 (state F1-1), as r²SCAN+rVV10 relaxed it
atoms  volume (Å³ an atom)
60     10.803

Our DFT code, linear response in r²SCAN+U, polymorph F1, in a first state, with U in = V 4.0 eV, cell repeated 1×1×1
Crystal: 60 atoms, lattice volume = 648.178 Å³
V (atom 42 and its equivalents): n₀ = 3.0717, χ₀ = -0.5665 eV⁻¹, χ = -0.1312 eV⁻¹, U = 5.859 eV
V (atom 43 and its equivalents): n₀ = 3.0520, χ₀ = -0.5594 eV⁻¹, χ = -0.1310 eV⁻¹, U = 5.847 eV
V (atom 46 and its equivalents): n₀ = 3.0629, χ₀ = -0.3855 eV⁻¹, χ = -0.1271 eV⁻¹, U = 5.276 eV
V (atom 47 and its equivalents): n₀ = 3.0643, χ₀ = -0.3772 eV⁻¹, χ = -0.1247 eV⁻¹, U = 5.366 eV
V (atom 48 and its equivalents): n₀ = 3.0810, χ₀ = -0.5649 eV⁻¹, χ = -0.1321 eV⁻¹, U = 5.802 eV
V (atom 49 and its equivalents): n₀ = 3.0742, χ₀ = -0.5463 eV⁻¹, χ = -0.1308 eV⁻¹, U = 5.817 eV

Our DFT code, linear response in r²SCAN+U, polymorph F1, in the lowest state of the search below, with U in = V 5.66 eV, cell repeated 1×1×1
Crystal: 60 atoms, lattice volume = 648.178 Å³
V (atom 42 and its equivalents): n₀ = 3.0212, χ₀ = -0.5534 eV⁻¹, χ = -0.1306 eV⁻¹, U = 5.849 eV
V (atom 43 and its equivalents): n₀ = 3.0019, χ₀ = -0.5480 eV⁻¹, χ = -0.1305 eV⁻¹, U = 5.840 eV
V (atom 46 and its equivalents): n₀ = 3.0034, χ₀ = -0.3676 eV⁻¹, χ = -0.1255 eV⁻¹, U = 5.248 eV
V (atom 47 and its equivalents): n₀ = 3.0067, χ₀ = -0.3588 eV⁻¹, χ = -0.1231 eV⁻¹, U = 5.339 eV
V (atom 48 and its equivalents): n₀ = 3.0317, χ₀ = -0.5497 eV⁻¹, χ = -0.1316 eV⁻¹, U = 5.778 eV
V (atom 49 and its equivalents): n₀ = 3.0249, χ₀ = -0.5307 eV⁻¹, χ = -0.1302 eV⁻¹, U = 5.797 eV

U by element, polymorph F1. The U used comes from the state before the last search, as the mean over that element's sites, and the last column is how far it moves when recalculated in that search's lowest state
element  U used (eV)  from             change (eV)
V        5.66         linear response  -0.02

Occupation-matrix control in r²SCAN+U, polymorph F1, V with 0 electrons on eight of the cell's twelve V ions, over which the whole cell's energy is shared, while the others start as they last ended: 1 of 1 starts converged (the shell has 1 high-spin filling), and the lowest 1 are listed
start           above lowest (eV an ion)  gap (eV)  moments (μB)
↑ none, ↓ none  0.0000                    2.40      O |m| 0.00 to 0.14 V |m| 0.00 to 0.80

Occupation-matrix control in r²SCAN+U, polymorph F1, V with 1 electrons on four of the cell's twelve V ions, over which the whole cell's energy is shared, while the others start as they last ended: 5 of 5 starts converged (the shell has 5 high-spin fillings), and the lowest 5 are listed
start            above lowest (eV an ion)  gap (eV)  moments (μB)
↑ yz, ↓ none     0.0000                    2.40      O |m| 0.00 to 0.14 V |m| 0.01 to 0.80
↑ x2-y2, ↓ none  0.0000                    2.40      O |m| 0.00 to 0.14 V |m| 0.01 to 0.80
↑ xz, ↓ none     0.2905                    1.89      O |m| 0.00 to 0.11 V |m| 0.01 to 0.81
↑ xy, ↓ none     0.2995                    1.99      O |m| 0.00 to 0.13 V |m| 0.02 to 0.79
↑ z2, ↓ none     0.2995                    2.00      O |m| 0.00 to 0.13 V |m| 0.02 to 0.79

Our DFT code, U-ramping in r²SCAN+U, polymorph F1 (some columns)
ramp step   1: up U = 0.0000 eV  F+E_penalty+E_count = -89258.13056133 eV  (n_scf = 21, accepted)
ramp step   2: up U = 0.2500 eV  F+E_penalty+E_count = -89255.11377264 eV  (n_scf = 13, accepted)
ramp step   3: up U = 0.5000 eV  F+E_penalty+E_count = -89252.10845287 eV  (n_scf = 14, accepted)
ramp step   4: up U = 1.0000 eV  F+E_penalty+E_count = -89246.12914294 eV  (n_scf = 16, accepted)
ramp step   5: up U = 1.5000 eV  F+E_penalty+E_count = -89240.18751249 eV  (n_scf = 16, accepted)
ramp step   6: up U = 2.2500 eV  F+E_penalty+E_count = -89231.33832048 eV  (n_scf = 18, accepted)
ramp step   7: up U = 3.0000 eV  F+E_penalty+E_count = -89222.55923295 eV  (n_scf = 18, accepted)
ramp step   8: up U = 3.7500 eV  F+E_penalty+E_count = -89213.84721978 eV  (n_scf = 19, accepted)
ramp step   9: up U = 4.5000 eV  F+E_penalty+E_count = -89205.20162356 eV  (n_scf = 20, accepted)
ramp step  10: up U = 5.2500 eV  F+E_penalty+E_count = -89196.62330881 eV  (n_scf = 20, accepted)
ramp step  11: up U = 5.6600 eV  F+E_penalty+E_count = -89191.96294481 eV  (n_scf = 19, accepted)

The routes to the ground state at that U, polymorph F1. Each is named for its start, which the run is free to leave. The fillings tried have the nominal charge's count of electrons, or one within an electron of it. Where none of them beat the state that the search began with, an element's lowest filling is that state's
route                          E (eV)        gap (eV)  moments (μB)
lowest of all                  -89191.96294  2.396     O |m| 0.00 to 0.14 V |m| 0.01 to 0.80
each element's lowest filling  -89191.96294  2.397     O |m| 0.00 to 0.14 V |m| 0.01 to 0.80
Our code's search              -89191.96294  2.396     O |m| 0.00 to 0.14 V |m| 0.01 to 0.80
U-ramping                      -89191.96294  2.396     O |m| 0.00 to 0.14 V |m| 0.01 to 0.80

Unlike fillings after relaxation of the cell and atoms in r²SCAN+U+D4, polymorph F1. The spin orders are calculated on filling 1
state      atoms  volume (Å³ an atom)  space group  E (eV)        gap (eV)  moments (μB)
filling 1  60     10.843               P-1          -89197.36076  2.234     O |m| 0.00 to 0.15 V |m| 0.01 to 0.85
filling 2  60     10.752               P-1          -89197.53151  2.138     O |m| 0.00 to 0.12 V |m| 0.02 to 0.88

The same in HSE06+D4, polymorph F1
state      E (eV)        gap (eV)  moments (μB)
filling 2  -89073.26696  2.664     V |m| 0.01 to 0.81
filling 1  -89073.58442  2.453     V |m| 0.00 to 0.77

The primitive cell to which the supercells and wavevectors below refer, and its spins, polymorph F1
a =   7.2236  -0.0135  -0.0042  (Å; length 7.224)
b =   1.5586   8.6917   0.0039  (Å; length 8.830)
c =   2.1617   2.4601  10.3588  (Å; length 10.864)
element  fractional position   moment (μB)
V        0.6953 0.0189 0.6641  +0.85
V        0.2019 0.9939 0.6621  +0.83
V        0.3053 0.9817 0.3356  +0.85
V        0.7987 0.0066 0.3376  +0.83

Collinear spin orders in r²SCAN+U, polymorph F1: the lowest 14 of 33, each against parallel spins in its own supercell (rows of the matrix on the primitive cell)
supercell    spins     above parallel (meV a primitive cell)  gap (eV)
100/010/002  uuuudddd  0.125                                  2.28
100/020/001  udduduud  0.543                                  2.29
100/011/002  udduduud  0.639                                  2.30
101/010/002  uuuudddd  4.278                                  2.39
110/020/001  udduduud  4.687                                  2.39
101/011/002  udduduud  4.705                                  2.38
200/010/001  udduduud  5.521                                  2.39
101/010/002  udduduud  5.525                                  2.40
101/011/002  uuuudddd  5.666                                  2.40
110/020/001  uuuudddd  5.666                                  2.41
100/010/002  udduduud  9.439                                  2.42
100/010/001  uddu      9.449                                  2.43
100/011/002  uuuudddd  9.507                                  2.42
100/020/001  uuuudddd  9.537                                  2.43

The order that is called the lowest from here on, polymorph F1
uuuu in 100/010/001

Heisenberg fit, E = −Σ J s·s′ over pairs of unit spins within 9.25 Å, polymorph F1: 33 orders, rms energy 13.344 meV, rms miss of an order that is left out 0.459 meV
pair  distance (Å)  pairs a cell  J (meV)         error (meV)
V–V   3.50–3.50     2             3.239           0.047
V–V   3.61–3.62     4             1.207           0.029
V–V   4.97–5.00     2             -0.044          0.065
V–V   5.07–5.11     2             -0.011          0.066
V–V   7.22–7.23     5             0.031           0.020
V–V   7.36–7.36     1             not determined
V–V   7.47–7.47     2             0.004           0.034
V–V   8.00–8.05     4             0.006           0.018
V–V   8.54–8.54     1             not determined
V–V   8.63–8.63     2             not determined
V–V   8.72–8.75     4             not determined
V–V   8.83–8.83     4             not determined
V–V   8.92–8.92     1             not determined
V–V   9.15–9.15     3             not determined

Our DFT code, HSE06, polymorph F1, the lowest order, run in supercell 100/010/002
Crystal: 120 atoms, lattice volume = 1301.172 Å³
Magnetization: 8.0000 μB (492.0000 up, 484.0000 down)
Absolute magnetization: 10.4915 μB (∫|ρ↑−ρ↓|, with the PAW one-centre terms)
E sigma→0 (E₀):  -178124.680359 eV

Our DFT code, HSE06, polymorph F1, a rival (uuuudddd in 100/010/002), run in supercell 100/010/002
Crystal: 120 atoms, lattice volume = 1301.172 Å³
Magnetization: 0.0000 μB (488.0000 up, 488.0000 down)
Absolute magnetization: 10.4742 μB (∫|ρ↑−ρ↓|, with the PAW one-centre terms)
E sigma→0 (E₀):  -178124.680335 eV

That rival above the lowest order, polymorph F1. It is the closest among the orders that fit one supercell with the lowest, kept their moments before the hybrid and differ from it in the fitted pairs' alignments. The hybrid's difference is rounded to a hundredth of a meV
functional  meV a primitive cell
r²SCAN+U    0.125
HSE06       0.010

Classical Monte Carlo on the fitted couplings, without anisotropy, polymorph F1. Those that aren't determined keep the damped fit's own values. The order parameter m is the root of the spins' share in their strongest wavevector, and the other columns are the largest cell's. χ is from the net moment's mean square with nothing subtracted, so in a cell with a net moment it grows with the cell
T (K)  m, 384 spins  m, 1152 spins  m, 3840 spins  C (k_B a spin)  χ (μB/T a spin)  net moment / saturation  wavevector
0.918  0.888         0.880          0.876          1.16            504              0.876                    0 0 0
1.22   0.847         0.840          0.813          1.07            327              0.813                    0 0 0
1.62   0.789         0.752          0.803          1.17            240              0.803                    0 0 0
2      0.732         0.684          0.724          0.86            157              0.722                    0 0 0
2.65   0.590         0.509          0.527          1.10            61.4             0.515                    0 0 0
3.52   0.434         0.373          0.368          1.10            23.3             0.367                    0 0 0
4.67   0.411         0.312          0.201          1.09            1.56             0.102                    0 0.1 0
5.78   0.377         0.250          0.158          1.04            1.16             0.100                    0 0 0.125

Peaks in that Monte Carlo, polymorph F1
spins  peak of m's variance (K)  maximum of smoothed C (K)  its height (k_B a spin)
384    2.33                      1.14                       1.17
1152   2.64                      6.2                        1.24
3840   2.99                      3.78                       1.18
peak of m's variance for 8 sets of couplings drawn from the fit's errors, each cooled through half as many temperatures, 384 spins (K): 1.49, 2.19, 2.71, 4.58, 1.51, 0.84, 4.61, 3.05
their standard deviation (K): 1.41
m at the lowest temperature (0.453 K), from the smallest cell to the largest: 0.939, 0.947, 0.937
the largest cell's strongest wavevector at the 28 temperatures below the peak: 0 0 0 at 28
its highest m there: 0.943

The lowest order after its own relaxation in r²SCAN+U+D4, polymorph F1
state         atoms  volume (Å³ an atom)  space group  E (eV)        gap (eV)  moments (μB)
lowest order  60     10.843               P-1          -89197.36076  2.235     O |m| 0.00 to 0.15 V |m| 0.01 to 0.85



Our DFT code, the lowest of the runs with spin–orbit coupling, polymorph F1. Fully relativistic potentials give this energy a zero of its own.
r²SCAN+U gives a shell that isn't half full too little orbital moment, in an f shell by several times, so its orbital and total moments here are unreliable
Magnetization: |M| = 3.9984 μB,  M = (+0.0616, -2.2230, +3.3229) μB
E sigma→0 (E₀):  -89138.452790 eV
--- Hubbard shell moments (per corrected site; Tr N in electrons; μ in μ_B) ---
  shell 0 (V): Tr N=3.0142  μ_S=(+0.0015, -0.0503, +0.0753)  μ_L=(-0.0001, +0.0004, -0.0011)  μ=(+0.0014, -0.0499, +0.0742)
  shell 1 (V): Tr N=2.9949  μ_S=(+0.0004, -0.0153, +0.0231)  μ_L=(-0.0001, +0.0001, -0.0003)  μ=(+0.0003, -0.0152, +0.0228)
  shell 2 (V): Tr N=2.9948  μ_S=(+0.0004, -0.0154, +0.0231)  μ_L=(-0.0001, +0.0001, -0.0003)  μ=(+0.0003, -0.0153, +0.0228)
  shell 3 (V): Tr N=3.0141  μ_S=(+0.0015, -0.0503, +0.0754)  μ_L=(-0.0001, +0.0004, -0.0011)  μ=(+0.0014, -0.0499, +0.0743)
  shell 4 (V): Tr N=2.9643  μ_S=(+0.0181, -0.6532, +0.9765)  μ_L=(-0.0019, +0.0113, -0.0162)  μ=(+0.0162, -0.6419, +0.9602)
  (the other shells' lines are left out)

Our DFT code, high-frequency dielectric tensor by linear response in HSE06, polymorph F1, and the hybrid's share of exact exchange
  5.540    0.361    0.045
  0.361    5.908   -0.355
  0.045   -0.355    5.889
3 / trace = 3 / 17.337 = 0.173
Our DFT code warned that the k-mesh looks too coarse for this response.

On the structure relaxed in r2SCAN+EpsX+D4, polymorph F1 (60 atoms, P-1, 10.693 Å³ an atom). The gaps are between the points of a coarse k-mesh, and so are upper limits
method and order              E (eV)        gap (eV)  net moment (μB)  moments (μB)
r2SCAN+EpsX+D4, lowest order  -89230.21531  2.814     4.0              O |m| 0.00 to 0.10 V |m| 0.00 to 0.73
HSE06+D4, lowest order        -89074.36105  2.539     4.0              V |m| 0.00 to 0.72

The lowest order's own cell after that relaxation, and its moments over 0.3 μB, polymorph F1
a =   7.2324  -0.0208  -0.0153  (Å; length 7.232)
b =   1.5516   8.6332   0.0060  (Å; length 8.772)
c =   2.1460   2.4473  10.2685  (Å; length 10.772)
element  fractional position   moment (μB)
V        0.7025 0.0233 0.6642  +0.73
V        0.2088 0.9908 0.6612  +0.72
V        0.2982 0.9772 0.3355  +0.73
V        0.7919 0.0097 0.3385  +0.72

### Limits

An order is the lowest only among the collinear ones that were tried, and on the one state of the open shells that they started from. Any temperature is for classical spins with fitted couplings. For an open f shell that isn't half filled, those leave out the shell's large anisotropy, and the temperature is no prediction.

## Charges and bonding of Nb2V6SnO21 in polymorph F1

Values are for ordering F1-193 (P1) alone. It stands for 95% of this polymorph's weight at 300 K, which includes any orderings that have no DFT of their own.

Bader's analysis divides space at the surfaces across which the electron density has no gradient, so that each nucleus has a basin. The basins were found in the density of all electrons, rebuilt from the projector-augmented waves, with the weights of Yu and Trinkle in critic2. The smooth valence density was then added up in them, since a grid can't resolve the cusps at the nuclei.

The cell has 60 atoms, and these vectors in Å, which fix the axes x, y and z and all fractional coordinates: a₁ = (7.1785, -0.0151, -0.0018); a₂ = (1.5161, 8.6583, 0.0056); a₃ = (2.1273, 2.4002, 10.3344). The density is that of r²SCAN+rVV10 in VASP at 600 eV, on a 3×2×2 mesh of k-points, and is tabulated on a grid of 108×128×160 points. A Hubbard U − J of 2.6 eV on the d shell of V is added, as calculated in VASP for this composition, chosen within the range tried to match HSE06's moment, and the structure is kept as it was relaxed, without a U and with the relaxation's own spins. The spins are parallel, as in the relaxation, which need not be the lowest order.

```
       N       E                     dE             d eps       ncg     rms          rms(c)
DAV:   1     0.147999771376E+05    0.14800E+05   -0.21149E+05 15464   0.568E+03
DAV:   2     0.413934374070E+04   -0.10661E+05   -0.96899E+04 15424   0.178E+03
DAV:   3     0.414010677659E+03   -0.37253E+04   -0.34775E+04 18184   0.920E+02
DAV:   4    -0.689186936738E+03   -0.11032E+04   -0.99537E+03 18744   0.580E+02
DAV:   5    -0.100430994174E+04   -0.31512E+03   -0.29975E+03 18800   0.392E+02
DAV:   6    -0.109689845894E+04   -0.92589E+02   -0.90205E+02 19168   0.231E+02    0.143E+02
DAV:   7    -0.739958316541E+03    0.35694E+03   -0.34966E+02 18496   0.169E+02    0.934E+01
DAV:   8    -0.754267405519E+03   -0.14309E+02   -0.63064E+02 18608   0.199E+02    0.888E+01
DAV:   9    -0.723849760718E+03    0.30418E+02   -0.11801E+02 16576   0.130E+02    0.623E+01
DAV:  10    -0.746914439270E+03   -0.23065E+02   -0.62383E+01 18880   0.676E+01    0.776E+01
DAV:  11    -0.727633877980E+03    0.19281E+02   -0.14224E+01 17600   0.517E+01    0.846E+01
DAV:  12    -0.712941041053E+03    0.14693E+02   -0.52048E+01 18616   0.761E+01    0.254E+01
DAV:  13    -0.713209178305E+03   -0.26814E+00   -0.12492E+01 19136   0.276E+01    0.233E+01
DAV:  14    -0.713029822751E+03    0.17936E+00   -0.22057E+00 19200   0.111E+01    0.222E+01
DAV:  15    -0.712848806068E+03    0.18102E+00   -0.13349E+00 18856   0.106E+01    0.166E+01
DAV:  16    -0.712916298276E+03   -0.67492E-01   -0.96273E-01 18952   0.777E+00    0.776E+00
DAV:  17    -0.712919594819E+03   -0.32965E-02   -0.29882E-01 19168   0.452E+00    0.628E+00
DAV:  18    -0.712896801101E+03    0.22794E-01   -0.12888E-01 19008   0.357E+00    0.467E+00
DAV:  19    -0.712895794315E+03    0.10068E-02   -0.66084E-02 19096   0.204E+00    0.200E+00
DAV:  20    -0.712897436509E+03   -0.16422E-02   -0.22515E-02 19200   0.114E+00    0.139E+00
DAV:  21    -0.712897023546E+03    0.41296E-03   -0.14921E-02 19192   0.943E-01    0.799E-01
DAV:  22    -0.712897744500E+03   -0.72095E-03   -0.75372E-03 19128   0.581E-01    0.268E-01
DAV:  23    -0.712898079373E+03   -0.33487E-03   -0.27654E-03 17640   0.390E-01    0.235E-01
DAV:  24    -0.712898394644E+03   -0.31527E-03   -0.14655E-03 15848   0.264E-01    0.189E-01
DAV:  25    -0.712898551228E+03   -0.15658E-03   -0.79722E-04 16504   0.189E-01    0.851E-02
DAV:  26    -0.712898662848E+03   -0.11162E-03   -0.33874E-04 12784   0.148E-01    0.667E-02
DAV:  27    -0.712898789865E+03   -0.12702E-03   -0.30762E-04 10704   0.126E-01    0.621E-02
DAV:  28    -0.712898835529E+03   -0.45663E-04   -0.17977E-04 10128   0.103E-01    0.467E-02
DAV:  29    -0.712898889832E+03   -0.54303E-04   -0.18310E-04  9632   0.931E-02    0.289E-02
DAV:  30    -0.712898934550E+03   -0.44718E-04   -0.27218E-04 11136   0.869E-02    0.365E-02
DAV:  31    -0.712898953451E+03   -0.18901E-04   -0.92830E-05  9384   0.661E-02    0.365E-02
DAV:  32    -0.712898967065E+03   -0.13614E-04   -0.74085E-05  8336   0.683E-02
   1 F= -.71289897E+03 E0= -.71289897E+03  d E =-.136811E-43  mag=     4.0001
```

This is critic2's table, with the atoms in order of atomic number. Volumes are in bohr³, each of 0.14818 Å³. The last column has the valence electrons in each basin, and the columns cp, ncp and mult, which label the sites, aren't used. Nor are Pop and Lap, the sums of the whole density and its Laplacian, which the cusps spoil.

```
* Integrated atomic properties
# Integrable properties 1 to 4
# Id   cp   ncp   Name  Z   mult     Volume            Pop             Lap          electrons
  1    1    1      O    8   --   8.36904372E+01  8.98800681E+00 -5.25787495E-01  7.02274077E+00
  2    2    2      O    8   --   7.90207515E+01  9.02882557E+00  3.57027862E-01  7.06539074E+00
  3    3    3      O    8   --   8.13495167E+01  9.21115372E+00  2.48495025E+00  7.23988571E+00
  4    4    4      O    8   --   8.32538299E+01  8.87492279E+00 -2.03333222E-01  6.87932430E+00
  5    5    5      O    8   --   7.73419080E+01  9.15391437E+00  3.91520549E-01  7.17317374E+00
  6    6    6      O    8   --   8.17490054E+01  9.14288552E+00 -6.99976733E-02  7.16219939E+00
  7    7    7      O    8   --   8.38364383E+01  8.96945846E+00 -9.11896084E-01  6.94134070E+00
  8    8    8      O    8   --   7.83605238E+01  9.11988521E+00 -1.34194306E-01  7.12823161E+00
  9    9    9      O    8   --   8.72959109E+01  9.08627441E+00 -3.97012948E-01  7.10379056E+00
  10   10   10     O    8   --   8.58736708E+01  8.93232498E+00 -8.09289580E+00  6.95247656E+00
  11   11   11     O    8   --   7.77983508E+01  9.13302517E+00 -2.76483272E+00  7.17956718E+00
  12   12   12     O    8   --   7.82813167E+01  9.01596851E+00  6.94590387E+00  7.06568831E+00
  13   13   13     O    8   --   8.08190661E+01  9.22549988E+00 -1.02212749E+00  7.22211013E+00
  14   14   14     O    8   --   8.35971039E+01  9.00175067E+00  3.02146054E-01  7.01775485E+00
  15   15   15     O    8   --   8.27272455E+01  8.81663078E+00  1.94167189E-01  6.85970646E+00
  16   16   16     O    8   --   7.63662496E+01  9.09087493E+00  1.00846144E-01  7.08872345E+00
  17   17   17     O    8   --   7.75266419E+01  9.06027428E+00 -1.36661687E+00  7.07776317E+00
  18   18   18     O    8   --   8.22235164E+01  8.84636905E+00  3.12651531E-01  6.85219614E+00
  19   19   19     O    8   --   7.58628212E+01  9.11602924E+00  4.51619671E-01  7.15734830E+00
  20   20   20     O    8   --   8.04431525E+01  9.15016064E+00 -4.03881476E-02  7.14960555E+00
  21   21   21     O    8   --   8.52387725E+01  8.90571391E+00  7.48414096E-01  6.92269790E+00
  22   22   22     O    8   --   7.95753777E+01  9.11432429E+00 -6.37037561E+00  6.99449784E+00
  23   23   23     O    8   --   8.73877631E+01  9.01995214E+00 -2.50091167E-02  7.03160169E+00
  24   24   24     O    8   --   8.67860766E+01  8.90538406E+00 -1.01411006E+00  6.95288981E+00
  25   25   25     O    8   --   7.82121618E+01  9.18589447E+00  5.94178129E-01  7.20842981E+00
  26   26   26     O    8   --   7.98714884E+01  9.08343581E+00  5.16995046E-01  7.11318611E+00
  27   27   27     O    8   --   8.00270429E+01  9.25627148E+00 -1.27777887E+00  7.21671493E+00
  28   28   28     O    8   --   8.35875497E+01  8.99804643E+00  3.92858474E+00  7.02005359E+00
  29   29   29     O    8   --   8.15489934E+01  8.84280798E+00  1.14555528E+00  6.85430437E+00
  30   30   30     O    8   --   7.85657913E+01  9.13216510E+00  2.59321125E-01  7.16716545E+00
  31   31   31     O    8   --   7.93531738E+01  9.17650854E+00  5.22152718E-01  7.17798654E+00
  32   32   32     O    8   --   8.19079288E+01  8.79984433E+00  3.23164352E-01  6.81996101E+00
  33   33   33     O    8   --   7.44464918E+01  9.10550338E+00 -4.68613772E-01  7.11278835E+00
  34   34   34     O    8   --   8.08259922E+01  9.19430398E+00 -3.12056053E-01  7.16137422E+00
  35   35   35     O    8   --   8.38427772E+01  8.94016894E+00 -4.42648181E-01  6.93544908E+00
  36   36   36     O    8   --   7.95222183E+01  9.08446456E+00  1.84528465E-01  7.11310515E+00
  37   37   37     O    8   --   8.75106371E+01  9.19018822E+00 -6.20699263E-02  7.04401187E+00
  38   38   38     O    8   --   8.53453411E+01  8.91061022E+00 -7.81918691E-01  6.94298065E+00
  39   39   39     O    8   --   7.93573023E+01  9.21460475E+00 -3.04196193E-02  7.22329629E+00
  40   40   40     O    8   --   8.03984901E+01  9.12591449E+00  7.92116208E-01  7.17811072E+00
  41   41   41     O    8   --   8.10198244E+01  9.15503924E+00 -4.57697809E+00  7.18349619E+00
  42   42   42     O    8   --   8.38810900E+01  9.04286453E+00 -3.71001895E-01  7.01375328E+00
  43   43   43     V    23  --   4.65831155E+01  2.04029439E+01  4.02483627E-01  1.07120517E+01
  44   44   44     V    23  --   4.37345295E+01  2.03355233E+01  3.24015951E-01  1.06113383E+01
  45   45   45     V    23  --   4.39733697E+01  1.99549933E+01 -3.30622172E-01  1.06125736E+01
  46   46   46     V    23  --   4.73296930E+01  1.96398412E+01 -3.17590049E-01  1.07421168E+01
  47   47   47     V    23  --   4.69065783E+01  2.44646358E+01  8.86572119E-01  1.07462056E+01
  48   48   48     V    23  --   4.46990196E+01  2.71665964E+01  1.01613916E+01  1.06247732E+01
  49   49   49     V    23  --   4.41938491E+01  2.00956246E+01  1.19292952E+00  1.06301242E+01
  50   50   50     V    23  --   4.36120745E+01  2.09735921E+01 -1.16367359E+00  1.06072776E+01
  51   51   51     V    23  --   4.69006377E+01  2.13787341E+01 -5.58551576E-01  1.07211738E+01
  52   52   52     V    23  --   4.43348213E+01  2.01541527E+01  1.18127904E+00  1.06111693E+01
  53   53   53     V    23  --   4.37465460E+01  2.01384374E+01 -5.21536976E-01  1.06232949E+01
  54   54   54     V    23  --   4.36610116E+01  2.00761850E+01  2.96572751E-01  1.06064939E+01
  55   55   55     Nb   41  --   6.27138244E+01  3.65077202E+01  6.46981174E-01  1.01553346E+01
  56   56   56     Nb   41  --   6.23872320E+01  3.65525888E+01 -2.79609258E-02  1.01666216E+01
  57   57   57     Nb   41  --   6.15720432E+01  3.76387565E+01  1.12882616E+00  1.01439958E+01
  58   58   58     Nb   41  --   6.29971074E+01  3.66096936E+01 -1.09360130E+00  1.01645977E+01
  59   59   59     Sn   50  --   6.50689799E+01  4.56603881E+01 -2.21433400E-01  1.13967032E+01
  60   60   60     Sn   50  --   6.56910263E+01  4.55851542E+01 -1.27986261E+00  1.13972815E+01
------------------------------------------------------------------------------------------------
  Sum                            4.33573520E+03  8.73683807E+02  7.04258873E-12  4.88000000E+02
```

critic2 took 6.7 s, reading the grids included, with 16 threads (Intel(R) Xeon(R) Processor).

The basins hold 488.000 of the cell's 488 valence electrons, and fill 642.49 of its 642.49 Å³. An atom's charge is the valence count that the calculation gives it, less the electrons N in its basin. Its radius is that of a sphere of the basin's volume.

The moments are sums of VASP's spin density in soft-edged spheres round the atoms, as large as can be without overlapping (radii V 0.73 Å). They miss the spin between the spheres, so they can lie below VASP's projected moments.

| Site | Atoms | Fractional position | Valence | N | Charge (e) | Volume (Å³) | Radius (Å) | Moment in a sphere (μB) |
| --- | --- | --- | --- | --- | --- | --- | --- | --- |
| Nb1 | 1 | 0.607 0.691 0.278 | 13 | 10.155 | +2.845 | 9.29 | 1.30 | 0.00 |
| Nb2 | 1 | 0.219 0.302 0.067 | 13 | 10.167 | +2.833 | 9.24 | 1.30 | 0.00 |
| Nb3 | 1 | 0.271 0.705 0.938 | 13 | 10.144 | +2.856 | 9.12 | 1.30 | 0.00 |
| Nb4 | 1 | 0.943 0.701 0.610 | 13 | 10.165 | +2.835 | 9.34 | 1.31 | +0.01 |
| V1 | 1 | 0.990 0.997 0.995 | 13 | 10.712 | +2.288 | 6.90 | 1.18 | +0.71 |
| V2 | 1 | 0.766 0.682 0.938 | 13 | 10.611 | +2.389 | 6.48 | 1.16 | +0.02 |
| V3 | 1 | 0.392 0.292 0.725 | 13 | 10.613 | +2.387 | 6.52 | 1.16 | +0.05 |
| V4 | 1 | 0.699 0.011 0.672 | 13 | 10.742 | +2.258 | 7.01 | 1.19 | +0.71 |
| V5 | 1 | 0.203 0.999 0.662 | 13 | 10.746 | +2.254 | 6.95 | 1.18 | +0.70 |
| V6 | 1 | 0.435 0.679 0.606 | 13 | 10.625 | +2.375 | 6.62 | 1.17 | +0.02 |
| V7 | 1 | 0.893 0.304 0.733 | 13 | 10.630 | +2.370 | 6.55 | 1.16 | +0.02 |
| V8 | 1 | 0.056 0.287 0.402 | 13 | 10.607 | +2.393 | 6.46 | 1.16 | +0.03 |
| V9 | 1 | 0.318 0.993 0.338 | 13 | 10.721 | +2.279 | 6.95 | 1.18 | +0.71 |
| V10 | 1 | 0.100 0.679 0.272 | 13 | 10.611 | +2.389 | 6.57 | 1.16 | +0.02 |
| V11 | 1 | 0.549 0.292 0.406 | 13 | 10.623 | +2.377 | 6.48 | 1.16 | +0.01 |
| V12 | 1 | 0.722 0.300 0.066 | 13 | 10.607 | +2.393 | 6.47 | 1.16 | +0.01 |
| Sn1 | 1 | 0.501 0.003 0.002 | 14 | 11.397 | +2.603 | 9.64 | 1.32 | 0.00 |
| Sn2 | 1 | 0.828 0.003 0.332 | 14 | 11.397 | +2.603 | 9.73 | 1.32 | 0.00 |
| O1 | 1 | 0.966 0.353 0.071 | 6 | 7.023 | -1.023 | 12.40 | 1.44 | 0.00 |
| O2 | 1 | 0.911 0.207 0.893 | 6 | 7.065 | -1.065 | 11.71 | 1.41 | -0.01 |
| O3 | 1 | 0.216 0.087 0.028 | 6 | 7.240 | -1.240 | 12.05 | 1.42 | -0.01 |
| O4 | 1 | 0.289 0.349 0.858 | 6 | 6.879 | -0.879 | 12.34 | 1.43 | -0.01 |
| O5 | 1 | 0.837 0.092 0.136 | 6 | 7.173 | -1.173 | 11.46 | 1.40 | -0.01 |
| O6 | 1 | 0.092 0.793 0.102 | 6 | 7.162 | -1.162 | 12.11 | 1.42 | 0.00 |
| O7 | 1 | 0.003 0.650 0.925 | 6 | 6.941 | -0.941 | 12.42 | 1.44 | 0.00 |
| O8 | 1 | 0.789 0.923 0.971 | 6 | 7.128 | -1.128 | 11.61 | 1.40 | -0.05 |
| O9 | 1 | 0.299 0.502 0.051 | 6 | 7.104 | -1.104 | 12.94 | 1.46 | 0.00 |
| O10 | 1 | 0.374 0.497 0.613 | 6 | 6.952 | -0.952 | 12.73 | 1.45 | 0.00 |
| O11 | 1 | 0.153 0.924 0.853 | 6 | 7.180 | -1.180 | 11.53 | 1.40 | 0.00 |
| O12 | 1 | 0.208 0.208 0.690 | 6 | 7.066 | -1.066 | 11.60 | 1.40 | -0.02 |
| O13 | 1 | 0.816 0.784 0.306 | 6 | 7.222 | -1.222 | 11.98 | 1.42 | 0.00 |
| O14 | 1 | 0.716 0.655 0.121 | 6 | 7.018 | -1.018 | 12.39 | 1.44 | 0.00 |
| O15 | 1 | 0.663 0.347 0.736 | 6 | 6.860 | -0.860 | 12.26 | 1.43 | 0.00 |
| O16 | 1 | 0.578 0.210 0.568 | 6 | 7.089 | -1.089 | 11.32 | 1.39 | -0.01 |
| O17 | 1 | 0.895 0.084 0.693 | 6 | 7.078 | -1.078 | 11.49 | 1.40 | -0.07 |
| O18 | 1 | 0.956 0.342 0.536 | 6 | 6.852 | -0.852 | 12.18 | 1.43 | -0.01 |
| O19 | 1 | 0.515 0.091 0.804 | 6 | 7.157 | -1.157 | 11.24 | 1.39 | -0.01 |
| O20 | 1 | 0.756 0.795 0.769 | 6 | 7.150 | -1.150 | 11.92 | 1.42 | -0.01 |
| O21 | 1 | 0.670 0.650 0.595 | 6 | 6.923 | -0.923 | 12.63 | 1.44 | 0.00 |
| O22 | 1 | 0.435 0.937 0.639 | 6 | 6.995 | -0.995 | 11.79 | 1.41 | -0.09 |
| O23 | 1 | 0.966 0.489 0.719 | 6 | 7.032 | -1.032 | 12.95 | 1.46 | 0.00 |
| O24 | 1 | 0.042 0.495 0.285 | 6 | 6.953 | -0.953 | 12.86 | 1.45 | 0.00 |
| O25 | 1 | 0.816 0.919 0.528 | 6 | 7.208 | -1.208 | 11.59 | 1.40 | 0.00 |
| O26 | 1 | 0.866 0.220 0.359 | 6 | 7.113 | -1.113 | 11.84 | 1.41 | 0.00 |
| O27 | 1 | 0.480 0.790 0.970 | 6 | 7.217 | -1.217 | 11.86 | 1.41 | 0.00 |
| O28 | 1 | 0.386 0.656 0.785 | 6 | 7.020 | -1.020 | 12.39 | 1.44 | 0.00 |
| O29 | 1 | 0.320 0.346 0.413 | 6 | 6.854 | -0.854 | 12.08 | 1.42 | 0.00 |
| O30 | 1 | 0.237 0.208 0.243 | 6 | 7.167 | -1.167 | 11.64 | 1.41 | 0.00 |
| O31 | 1 | 0.547 0.095 0.366 | 6 | 7.178 | -1.178 | 11.76 | 1.41 | -0.01 |
| O32 | 1 | 0.612 0.347 0.198 | 6 | 6.820 | -0.820 | 12.14 | 1.43 | 0.00 |
| O33 | 1 | 0.172 0.088 0.481 | 6 | 7.113 | -1.113 | 11.03 | 1.38 | -0.02 |
| O34 | 1 | 0.427 0.791 0.437 | 6 | 7.161 | -1.161 | 11.98 | 1.42 | -0.01 |
| O35 | 1 | 0.337 0.650 0.262 | 6 | 6.935 | -0.935 | 12.42 | 1.44 | 0.00 |
| O36 | 1 | 0.119 0.925 0.308 | 6 | 7.113 | -1.113 | 11.78 | 1.41 | -0.06 |
| O37 | 1 | 0.630 0.484 0.382 | 6 | 7.044 | -1.044 | 12.97 | 1.46 | 0.00 |
| O38 | 1 | 0.700 0.502 0.948 | 6 | 6.943 | -0.943 | 12.65 | 1.45 | 0.00 |
| O39 | 1 | 0.490 0.920 0.198 | 6 | 7.223 | -1.223 | 11.76 | 1.41 | 0.00 |
| O40 | 1 | 0.532 0.223 0.022 | 6 | 7.178 | -1.178 | 11.91 | 1.42 | 0.00 |
| O41 | 1 | 0.143 0.797 0.640 | 6 | 7.184 | -1.184 | 12.01 | 1.42 | 0.00 |
| O42 | 1 | 0.053 0.656 0.456 | 6 | 7.014 | -1.014 | 12.43 | 1.44 | 0.00 |

For an error bar the charges were found again in r²SCAN+U with lighter settings: 500 eV, a 1×1×1 mesh, a grid of 90×108×128 points and no rVV10.

```
* Integrated atomic properties
# Integrable properties 1 to 4
# Id   cp   ncp   Name  Z   mult     Volume            Pop             Lap          electrons
  1    1    1      O    8   --   8.37306640E+01  9.23188455E+00  5.80397979E-01  7.02306059E+00
  2    2    2      O    8   --   7.87031265E+01  9.02973920E+00  2.53685918E-02  7.05540908E+00
  3    3    3      O    8   --   8.13633088E+01  9.13982409E+00 -3.35656240E-01  7.23751238E+00
  4    4    4      O    8   --   8.30130290E+01  8.86619810E+00  8.01890179E-02  6.87452777E+00
  5    5    5      O    8   --   7.71304225E+01  9.12670753E+00  1.67356325E-01  7.16739828E+00
  6    6    6      O    8   --   8.14839989E+01  9.15458511E+00  4.52509248E-01  7.15512624E+00
  7    7    7      O    8   --   8.38697699E+01  8.89173995E+00  3.45647605E-01  6.93853270E+00
  8    8    8      O    8   --   7.83709083E+01  9.10461487E+00  3.59075532E-01  7.12504728E+00
  9    9    9      O    8   --   8.73061279E+01  9.05948672E+00 -1.16409871E-01  7.09838370E+00
  10   10   10     O    8   --   8.58469086E+01  8.86418938E+00 -8.58678895E-01  6.94621021E+00
  11   11   11     O    8   --   7.76595985E+01  9.23115790E+00  8.18088634E-01  7.17859088E+00
  12   12   12     O    8   --   7.82911072E+01  8.98787224E+00  2.33523448E+00  7.06234560E+00
  13   13   13     O    8   --   8.08682661E+01  9.17662707E+00 -2.25560002E-01  7.22152465E+00
  14   14   14     O    8   --   8.33565958E+01  8.93365116E+00 -6.92233457E-01  7.01229741E+00
  15   15   15     O    8   --   8.28018377E+01  8.79581874E+00  3.79448696E-01  6.85645784E+00
  16   16   16     O    8   --   7.61060193E+01  9.04747557E+00 -3.65916557E-01  7.08047440E+00
  17   17   17     O    8   --   7.77128583E+01  9.05060359E+00 -1.06793745E-01  7.08752404E+00
  18   18   18     O    8   --   8.19920751E+01  8.83878588E+00 -3.15704722E-02  6.84572081E+00
  19   19   19     O    8   --   7.56671385E+01  9.19712589E+00 -7.77165126E-01  7.15208596E+00
  20   20   20     O    8   --   8.01129693E+01  9.14129846E+00 -1.45319657E-01  7.14027562E+00
  21   21   21     O    8   --   8.52209016E+01  8.90595355E+00  2.06223308E+00  6.91724406E+00
  22   22   22     O    8   --   7.97335520E+01  9.07166460E+00  1.63792196E+00  7.00254771E+00
  23   23   23     O    8   --   8.73968142E+01  9.26278649E+00 -1.05316721E-01  7.02517908E+00
  24   24   24     O    8   --   8.68107909E+01  8.86166173E+00 -1.02538839E+00  6.94768115E+00
  25   25   25     O    8   --   7.80179299E+01  9.12890732E+00 -6.29595797E-01  7.20411798E+00
  26   26   26     O    8   --   7.99332564E+01  9.21229920E+00  1.05540554E-02  7.11226104E+00
  27   27   27     O    8   --   8.01401820E+01  9.17862158E+00 -5.08198698E-01  7.21922488E+00
  28   28   28     O    8   --   8.33381169E+01  8.95249654E+00 -3.69737191E-01  7.01323574E+00
  29   29   29     O    8   --   8.16533731E+01  8.87519466E+00 -1.80688017E-01  6.85324112E+00
  30   30   30     O    8   --   7.83239673E+01  9.11068446E+00  2.93883684E-01  7.16075051E+00
  31   31   31     O    8   --   7.93530034E+01  9.21020927E+00 -2.86394298E-01  7.17310126E+00
  32   32   32     O    8   --   8.16852988E+01  8.76189796E+00 -1.74416286E-01  6.81459061E+00
  33   33   33     O    8   --   7.42416041E+01  9.00139684E+00  3.43326190E-01  7.10430133E+00
  34   34   34     O    8   --   8.04921540E+01  9.09676639E+00  2.48728054E-02  7.15337461E+00
  35   35   35     O    8   --   8.38131872E+01  8.86905630E+00  4.74103746E-01  6.93077707E+00
  36   36   36     O    8   --   7.95277826E+01  9.06164856E+00  2.13584993E+00  7.10994973E+00
  37   37   37     O    8   --   8.75303707E+01  9.07809110E+00 -2.39838229E-02  7.03789837E+00
  38   38   38     O    8   --   8.53315975E+01  8.94894249E+00 -3.34671716E-01  6.93668005E+00
  39   39   39     O    8   --   7.92310557E+01  9.17458152E+00 -7.54651422E-01  7.22498903E+00
  40   40   40     O    8   --   8.04535046E+01  9.31449686E+00 -1.66019800E+00  7.17883783E+00
  41   41   41     O    8   --   8.10341737E+01  9.48961588E+00  1.08287702E+00  7.17993163E+00
  42   42   42     O    8   --   8.36131933E+01  9.00624057E+00 -1.09614523E+00  7.00812290E+00
  43   43   43     V    23  --   4.68217285E+01  2.00355771E+01 -1.23250861E+00  1.07246886E+01
  44   44   44     V    23  --   4.39080817E+01  2.14074048E+01  1.29772334E+00  1.06210063E+01
  45   45   45     V    23  --   4.41840790E+01  1.96131009E+01  4.49496509E-01  1.06249213E+01
  46   46   46     V    23  --   4.74893153E+01  2.32913064E+01 -1.25679224E+00  1.07461363E+01
  47   47   47     V    23  --   4.69720849E+01  2.15728633E+01 -3.14594152E+00  1.07485605E+01
  48   48   48     V    23  --   4.49087391E+01  2.00079346E+01  1.64459291E-01  1.06374332E+01
  49   49   49     V    23  --   4.43791951E+01  2.04067953E+01  9.91709524E-01  1.06421638E+01
  50   50   50     V    23  --   4.37834255E+01  1.99981737E+01  3.87523606E-01  1.06191991E+01
  51   51   51     V    23  --   4.71555877E+01  1.98996496E+01 -3.20549703E-01  1.07338643E+01
  52   52   52     V    23  --   4.45372099E+01  2.14841311E+01 -4.14347882E-01  1.06236725E+01
  53   53   53     V    23  --   4.39235101E+01  1.96101914E+01  1.32009367E-01  1.06363290E+01
  54   54   54     V    23  --   4.38713230E+01  1.95373371E+01 -2.08726861E-01  1.06184526E+01
  55   55   55     Nb   41  --   6.29085364E+01  3.62698061E+01 -6.31991804E-01  1.01618561E+01
  56   56   56     Nb   41  --   6.25133855E+01  3.63293296E+01  8.66521865E-02  1.01709267E+01
  57   57   57     Nb   41  --   6.17150886E+01  3.69724721E+01 -7.83540916E-01  1.01480908E+01
  58   58   58     Nb   41  --   6.32447835E+01  3.82802323E+01 -2.21476031E+00  1.01739310E+01
  59   59   59     Sn   50  --   6.52576318E+01  4.56908769E+01  2.67088450E+00  1.14005735E+01
  60   60   60     Sn   50  --   6.58989549E+01  4.41496716E+01  1.22445256E+00  1.14016497E+01
------------------------------------------------------------------------------------------------
  Sum                            4.33573520E+03  8.64999454E+02 -1.36999301E-11  4.87999999E+02
```

critic2 took 5.1 s, reading the grids included, with 16 threads (AMD EPYC).

Then they were found with those settings in the hybrid HSE06, with no U.

```
       N       E                     dE             d eps       ncg     rms          rms(c)
DAV:   1    -0.651464384995E+03   -0.65146E+03   -0.10608E+01  2064   0.216E+01    0.250E+01
DAV:   2    -0.651586537320E+03   -0.12215E+00   -0.96064E-01  2416   0.708E+00    0.197E+01
DAV:   3    -0.651560175179E+03    0.26362E-01   -0.14258E-01  2400   0.256E+00    0.138E+01
DAV:   4    -0.651551433939E+03    0.87412E-02   -0.43109E-02  2416   0.134E+00    0.963E+00
DAV:   5    -0.651549026924E+03    0.24070E-02   -0.12643E-02  1776   0.794E-01    0.661E+00
DAV:   6    -0.651548619115E+03    0.40781E-03   -0.38177E-03  1136   0.539E-01    0.466E+00
DAV:   7    -0.651548886230E+03   -0.26712E-03   -0.47019E-03  1248   0.458E-01    0.322E+00
DAV:   8    -0.651549254635E+03   -0.36840E-03   -0.18505E-03   928   0.489E-01    0.238E+00
DAV:   9    -0.651549610658E+03   -0.35602E-03   -0.22071E-03   992   0.402E-01    0.152E+00
DAV:  10    -0.651549915235E+03   -0.30458E-03   -0.14709E-03   848   0.434E-01    0.112E+00
DAV:  11    -0.651550159008E+03   -0.24377E-03   -0.13793E-03   848   0.369E-01    0.803E-01
DAV:  12    -0.651550352525E+03   -0.19352E-03   -0.11748E-03   848   0.393E-01    0.584E-01
DAV:  13    -0.651550502567E+03   -0.15004E-03   -0.10131E-03   848   0.339E-01    0.412E-01
DAV:  14    -0.651550622504E+03   -0.11994E-03   -0.86225E-04   800   0.336E-01
   1 F= -.65155062E+03 E0= -.65155062E+03  d E =-.829967E-21  mag=     4.0000
```

```
* Integrated atomic properties
# Integrable properties 1 to 4
# Id   cp   ncp   Name  Z   mult     Volume            Pop             Lap          electrons
  1    1    1      O    8   --   8.39014211E+01  9.24689501E+00  5.99427596E-01  7.03881726E+00
  2    2    2      O    8   --   7.86031126E+01  9.03015174E+00 -5.24110395E-03  7.05628128E+00
  3    3    3      O    8   --   8.14908897E+01  9.15389084E+00 -4.00294732E-01  7.25147069E+00
  4    4    4      O    8   --   8.28378421E+01  8.86177909E+00  8.17308343E-02  6.87057901E+00
  5    5    5      O    8   --   7.70806655E+01  9.13055578E+00  1.56792818E-01  7.17141408E+00
  6    6    6      O    8   --   8.14927712E+01  9.16414231E+00  4.84038167E-01  7.16455376E+00
  7    7    7      O    8   --   8.37161371E+01  8.88973650E+00  3.36469890E-01  6.93688537E+00
  8    8    8      O    8   --   7.82972597E+01  9.10459929E+00  3.47212517E-01  7.12481928E+00
  9    9    9      O    8   --   8.76814669E+01  9.08763722E+00 -1.21382591E-01  7.12631324E+00
  10   10   10     O    8   --   8.57264277E+01  8.86373251E+00 -8.11992235E-01  6.94618042E+00
  11   11   11     O    8   --   7.76917153E+01  9.24133532E+00  7.40304295E-01  7.18928920E+00
  12   12   12     O    8   --   7.81446298E+01  8.98328529E+00  2.37050222E+00  7.05900206E+00
  13   13   13     O    8   --   8.09828601E+01  9.18993172E+00 -3.02559163E-01  7.23433296E+00
  14   14   14     O    8   --   8.35841757E+01  8.95301971E+00 -7.10697990E-01  7.03175102E+00
  15   15   15     O    8   --   8.25685668E+01  8.78553264E+00  5.00504538E-01  6.84656677E+00
  16   16   16     O    8   --   7.60296560E+01  9.05013907E+00 -3.94596338E-01  7.08356431E+00
  17   17   17     O    8   --   7.75686768E+01  9.04763815E+00 -1.86947615E-01  7.08458708E+00
  18   18   18     O    8   --   8.17747039E+01  8.83015126E+00  5.60892889E-03  6.83767706E+00
  19   19   19     O    8   --   7.56109701E+01  9.20045995E+00 -7.05720569E-01  7.15561683E+00
  20   20   20     O    8   --   8.01244527E+01  9.15064040E+00 -1.32514256E-01  7.14959792E+00
  21   21   21     O    8   --   8.50929188E+01  8.90403143E+00  2.19394315E+00  6.91542631E+00
  22   22   22     O    8   --   7.95515958E+01  9.06555823E+00  1.44787975E+00  6.99654348E+00
  23   23   23     O    8   --   8.75579585E+01  9.27686447E+00 -1.54104448E-01  7.03960404E+00
  24   24   24     O    8   --   8.66692909E+01  8.86116597E+00 -9.27941096E-01  6.94728845E+00
  25   25   25     O    8   --   7.80901562E+01  9.14085447E+00 -6.18469414E-01  7.21563797E+00
  26   26   26     O    8   --   7.98393768E+01  9.21085383E+00  7.91470421E-04  7.11105733E+00
  27   27   27     O    8   --   8.02478556E+01  9.19202930E+00 -4.61641655E-01  7.23228331E+00
  28   28   28     O    8   --   8.35717820E+01  8.97173476E+00 -3.26884502E-01  7.03301625E+00
  29   29   29     O    8   --   8.13936168E+01  8.86388609E+00 -1.51712674E-01  6.84244961E+00
  30   30   30     O    8   --   7.84658972E+01  9.12762679E+00  2.92845201E-01  7.17702262E+00
  31   31   31     O    8   --   7.93687918E+01  9.21654588E+00 -2.64894651E-01  7.17933830E+00
  32   32   32     O    8   --   8.13904384E+01  8.74952707E+00 -1.78860152E-01  6.80301490E+00
  33   33   33     O    8   --   7.41168731E+01  9.00130079E+00  3.22135582E-01  7.10535566E+00
  34   34   34     O    8   --   8.04987740E+01  9.10561795E+00  3.72175561E-02  7.16203215E+00
  35   35   35     O    8   --   8.36813682E+01  8.86778117E+00  5.38752866E-01  6.92954611E+00
  36   36   36     O    8   --   7.94352875E+01  9.06103202E+00  2.07566356E+00  7.10832359E+00
  37   37   37     O    8   --   8.77641373E+01  9.09567228E+00 -1.85650406E-03  7.05587698E+00
  38   38   38     O    8   --   8.52140305E+01  8.94828246E+00 -3.95859795E-01  6.93648462E+00
  39   39   39     O    8   --   7.92868098E+01  9.18562153E+00 -7.50938871E-01  7.23515824E+00
  40   40   40     O    8   --   8.04726470E+01  9.32034120E+00 -1.63155814E+00  7.18471941E+00
  41   41   41     O    8   --   8.11213689E+01  9.50173565E+00  9.58660599E-01  7.19329089E+00
  42   42   42     O    8   --   8.38675068E+01  9.02715906E+00 -9.73839860E-01  7.02857934E+00
  43   43   43     V    23  --   4.70629877E+01  2.00368010E+01 -1.15500095E+00  1.07269542E+01
  44   44   44     V    23  --   4.41566421E+01  2.14092376E+01  1.30847817E+00  1.06221932E+01
  45   45   45     V    23  --   4.44792251E+01  1.96162635E+01  4.28846107E-01  1.06275199E+01
  46   46   46     V    23  --   4.77409486E+01  2.32956800E+01 -1.07176799E+00  1.07498435E+01
  47   47   47     V    23  --   4.72566283E+01  2.15775860E+01 -3.11527959E+00  1.07566838E+01
  48   48   48     V    23  --   4.51565233E+01  2.00094000E+01  1.38395976E-01  1.06382604E+01
  49   49   49     V    23  --   4.46754458E+01  2.04122473E+01  9.73939796E-01  1.06468411E+01
  50   50   50     V    23  --   4.40769943E+01  2.00018957E+01  3.56424284E-01  1.06223338E+01
  51   51   51     V    23  --   4.73931452E+01  1.99030859E+01 -3.05425980E-01  1.07360333E+01
  52   52   52     V    23  --   4.47841101E+01  2.14863009E+01 -4.59103128E-01  1.06249524E+01
  53   53   53     V    23  --   4.41994599E+01  1.96139820E+01  1.22685859E-01  1.06392530E+01
  54   54   54     V    23  --   4.41396783E+01  1.95394573E+01 -1.89450700E-01  1.06198348E+01
  55   55   55     Nb   41  --   6.23885377E+01  3.62110497E+01 -6.95207228E-01  1.01020468E+01
  56   56   56     Nb   41  --   6.20014715E+01  3.62714673E+01  8.41956825E-02  1.01122373E+01
  57   57   57     Nb   41  --   6.12009913E+01  3.69126040E+01 -7.74940376E-01  1.00870871E+01
  58   58   58     Nb   41  --   6.27254375E+01  3.82222937E+01 -2.39494023E+00  1.01141134E+01
  59   59   59     Sn   50  --   6.50286106E+01  4.56807204E+01  2.65788431E+00  1.13909851E+01
  60   60   60     Sn   50  --   6.56614802E+01  4.41392436E+01  1.21029281E+00  1.13914761E+01
------------------------------------------------------------------------------------------------
  Sum                            4.33573520E+03  8.64999792E+02  5.33839639E-12  4.87999999E+02
```

The error bar is the root of the sum of the squares of the two changes in each element's mean. It covers the settings and the choice between these two functionals, and not the choice of how to divide space.

| Element | First run (e) | Lighter settings (e) | HSE06 (e) | ± |
| --- | --- | --- | --- | --- |
| Nb | +2.842 | +2.836 | +2.896 | 0.060 |
| V | +2.346 | +2.335 | +2.332 | 0.011 |
| Sn | +2.603 | +2.599 | +2.609 | 0.011 |
| O | -1.065 | -1.061 | -1.066 | 0.007 |

Hirshfeld's rule divides space otherwise. It shares the density at each point among the atoms in proportion to their free, neutral densities, and usually gives smaller charges. Here it was applied to the smooth valence density of the first run.

```
* Integrated atomic properties
# Integrable properties 1 to 4
# Id   cp   ncp   Name  Z   mult     Volume            Pop             Lap          electrons
  1    1    1      O    8   --   5.60628232E+01  8.25653349E+00 -2.09192356E+00  6.29062401E+00
  2    2    2      O    8   --   5.21775791E+01  8.23995291E+00 -2.17650969E+00  6.27962512E+00
  3    3    3      O    8   --   5.17484649E+01  8.30106013E+00 -2.49750522E+00  6.32799359E+00
  4    4    4      O    8   --   5.80105733E+01  8.23997192E+00 -1.79900304E+00  6.24625691E+00
  5    5    5      O    8   --   5.02048809E+01  8.27729054E+00 -2.38865457E+00  6.29634157E+00
  6    6    6      O    8   --   5.29378222E+01  8.30292464E+00 -2.33113155E+00  6.32457612E+00
  7    7    7      O    8   --   5.72156525E+01  8.29641518E+00 -1.89995564E+00  6.27006467E+00
  8    8    8      O    8   --   5.09156347E+01  8.26820388E+00 -2.32578611E+00  6.27618228E+00
  9    9    9      O    8   --   5.75370108E+01  8.31968282E+00 -2.23479751E+00  6.33539832E+00
  10   10   10     O    8   --   5.76719414E+01  8.23234396E+00 -1.88774286E+00  6.25541077E+00
  11   11   11     O    8   --   5.08822913E+01  8.27758998E+00 -2.37644607E+00  6.32601083E+00
  12   12   12     O    8   --   5.14267675E+01  8.21433892E+00 -2.19956759E+00  6.26722875E+00
  13   13   13     O    8   --   5.12005629E+01  8.32447937E+00 -2.48992348E+00  6.31857079E+00
  14   14   14     O    8   --   5.62349177E+01  8.27568447E+00 -2.09075352E+00  6.29126755E+00
  15   15   15     O    8   --   5.72521569E+01  8.17646172E+00 -1.77199321E+00  6.22222986E+00
  16   16   16     O    8   --   5.05980278E+01  8.27790959E+00 -2.24574504E+00  6.27900863E+00
  17   17   17     O    8   --   5.08251808E+01  8.24429154E+00 -2.25789191E+00  6.26483731E+00
  18   18   18     O    8   --   5.72039990E+01  8.20797442E+00 -1.77156991E+00  6.21658642E+00
  19   19   19     O    8   --   4.95569150E+01  8.24658289E+00 -2.37800211E+00  6.28794530E+00
  20   20   20     O    8   --   5.23489872E+01  8.31679432E+00 -2.31258553E+00  6.31869240E+00
  21   21   21     O    8   --   5.80537747E+01  8.24682936E+00 -1.81630161E+00  6.26561483E+00
  22   22   22     O    8   --   5.33682812E+01  8.36206808E+00 -2.08353517E+00  6.24495337E+00
  23   23   23     O    8   --   5.77963232E+01  8.28741912E+00 -2.06423898E+00  6.29996231E+00
  24   24   24     O    8   --   5.82440694E+01  8.20944059E+00 -1.90705641E+00  6.25979270E+00
  25   25   25     O    8   --   5.05316264E+01  8.30038294E+00 -2.45087281E+00  6.32141397E+00
  26   26   26     O    8   --   5.18058181E+01  8.24255999E+00 -2.28449216E+00  6.27212401E+00
  27   27   27     O    8   --   5.08490544E+01  8.35643819E+00 -2.49623790E+00  6.31412978E+00
  28   28   28     O    8   --   5.62549453E+01  8.26907318E+00 -2.07935455E+00  6.29084947E+00
  29   29   29     O    8   --   5.66558692E+01  8.20326188E+00 -1.76787164E+00  6.21751760E+00
  30   30   30     O    8   --   5.12385777E+01  8.28409520E+00 -2.39528682E+00  6.31988204E+00
  31   31   31     O    8   --   5.12256303E+01  8.29166844E+00 -2.39730989E+00  6.29261401E+00
  32   32   32     O    8   --   5.76918526E+01  8.18499075E+00 -1.71168096E+00  6.20771876E+00
  33   33   33     O    8   --   4.96270834E+01  8.27537677E+00 -2.28349271E+00  6.28597548E+00
  34   34   34     O    8   --   5.22706532E+01  8.35224595E+00 -2.32257909E+00  6.32178170E+00
  35   35   35     O    8   --   5.72075767E+01  8.27019417E+00 -1.88959780E+00  6.26716917E+00
  36   36   36     O    8   --   5.17095152E+01  8.24598871E+00 -2.28604669E+00  6.27434638E+00
  37   37   37     O    8   --   5.78608960E+01  8.45341823E+00 -2.10604441E+00  6.30765659E+00
  38   38   38     O    8   --   5.77905862E+01  8.21914607E+00 -1.89704951E+00  6.25442355E+00
  39   39   39     O    8   --   5.09783845E+01  8.32314619E+00 -2.45762315E+00  6.33037654E+00
  40   40   40     O    8   --   5.16828393E+01  8.25762345E+00 -2.36006530E+00  6.30886643E+00
  41   41   41     O    8   --   5.17519824E+01  8.28954188E+00 -2.41877864E+00  6.31882175E+00
  42   42   42     O    8   --   5.65976885E+01  8.32102989E+00 -2.08660771E+00  6.29142918E+00
  43   43   43     V    23  --   1.04491023E+02  2.21658723E+01  4.86479658E+00  1.24656526E+01
  44   44   44     V    23  --   1.09697536E+02  2.21401974E+01  4.92775507E+00  1.24065309E+01
  45   45   45     V    23  --   1.07760689E+02  2.17380979E+01  4.92390837E+00  1.23874604E+01
  46   46   46     V    23  --   1.04195371E+02  2.13668374E+01  4.79554888E+00  1.24606783E+01
  47   47   47     V    23  --   1.03358337E+02  2.61900440E+01  4.71869664E+00  1.24645508E+01
  48   48   48     V    23  --   1.12491690E+02  2.89508719E+01  4.72052264E+00  1.24009831E+01
  49   49   49     V    23  --   1.09998274E+02  2.18705556E+01  4.86660518E+00  1.23973946E+01
  50   50   50     V    23  --   1.07646197E+02  2.27655272E+01  4.92388033E+00  1.23908465E+01
  51   51   51     V    23  --   1.04253715E+02  2.31339879E+01  4.82879718E+00  1.24672029E+01
  52   52   52     V    23  --   1.12006605E+02  2.19556833E+01  4.92125356E+00  1.24033882E+01
  53   53   53     V    23  --   1.07668765E+02  2.19272636E+01  4.92606983E+00  1.24026099E+01
  54   54   54     V    23  --   1.08557660E+02  2.18735467E+01  4.92493544E+00  1.23945430E+01
  55   55   55     Nb   41  --   1.33240437E+02  3.84341237E+01  5.70014996E+00  1.20856358E+01
  56   56   56     Nb   41  --   1.31587708E+02  3.84823580E+01  5.69557708E+00  1.20996835E+01
  57   57   57     Nb   41  --   1.30840541E+02  3.95796254E+01  5.71774309E+00  1.20895289E+01
  58   58   58     Nb   41  --   1.32594581E+02  3.85249647E+01  5.66428426E+00  1.20845136E+01
  59   59   59     Sn   50  --   1.25698294E+02  4.75662670E+01  4.98760710E+00  1.33256371E+01
  60   60   60     Sn   50  --   1.26442562E+02  4.74755572E+01  4.98148083E+00  1.33108888E+01
------------------------------------------------------------------------------------------------
  Sum                            4.33573520E+03  8.73683807E+02  9.13233933E-11  4.88000000E+02
```

critic2 took 17.2 s, reading the grids included, with 16 threads (Intel(R) Xeon(R) Processor).

| Element | Valence | Mean N | Hirshfeld charge (e) | Bader charge (e) |
| --- | --- | --- | --- | --- |
| Nb | 13 | 12.090 | +0.910 | +2.842 |
| V | 13 | 12.420 | +0.580 | +2.346 |
| Sn | 14 | 13.318 | +0.682 | +2.603 |
| O | 6 | 6.285 | -0.285 | -1.065 |

The nominal charges are oxidation states that were assumed with the composition, and not calculated, so they need not be this structure's. Against them the mean Bader charges are Nb +2.84 for +5 (57%), V +2.35 for +5 (47%), Sn +2.60 for +2 (130%) and O -1.06 for -2 (53%).

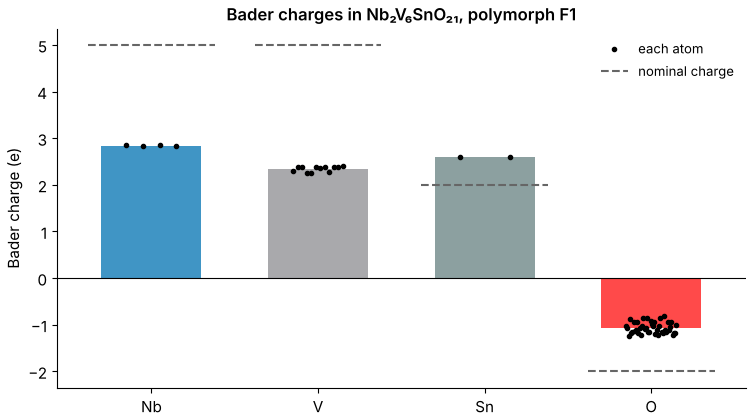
The Bader charge of each atom (dots) and each element's mean (bars), with the assumed nominal charges (dashed).

Neighbours are pairs with no third atom in the sphere that they span, and within 1.2 times either atom's nearest distance, with each distance scaled by the two covalent radii. A contact with under a fifth of the density of the densest one between the same elements is left out, as is one whose line dips twice. Along each pair's straight line the density of all electrons was interpolated, and its least value found. That lies close to the bond critical point of an unbent bond. It is low where closed shells touch, and higher where electrons are shared. Its place divides the distance into two radii.

| Pair | Distance (Å) | In the cell | Least density (e/Å³) | First radius (Å) | Second radius (Å) |
| --- | --- | --- | --- | --- | --- |
| V12–O32 | 1.608 | 1 | 1.781 | 0.84 | 0.77 |
| V11–O29 | 1.622 | 1 | 1.708 | 0.84 | 0.78 |
| V7–O15 | 1.629 | 1 | 1.675 | 0.85 | 0.78 |
| V8–O18 | 1.632 | 1 | 1.656 | 0.83 | 0.80 |
| V3–O4 | 1.634 | 1 | 1.649 | 0.83 | 0.80 |
| V6–O21 | 1.653 | 1 | 1.566 | 0.84 | 0.81 |
| V5–O22 | 1.654 | 1 | 1.578 | 0.84 | 0.81 |
| V2–O7 | 1.660 | 1 | 1.536 | 0.85 | 0.81 |
| V10–O35 | 1.660 | 1 | 1.529 | 0.85 | 0.81 |
| V10–O24 | 1.700 | 1 | 1.383 | 0.87 | 0.83 |
| V2–O38 | 1.704 | 1 | 1.368 | 0.87 | 0.83 |
| V6–O10 | 1.705 | 1 | 1.362 | 0.87 | 0.84 |
| V4–O17 | 1.712 | 1 | 1.331 | 0.87 | 0.84 |
| V7–O2 | 1.741 | 1 | 1.241 | 0.89 | 0.85 |
| V9–O36 | 1.749 | 1 | 1.200 | 0.89 | 0.86 |
| V7–O23 | 1.756 | 1 | 1.178 | 0.90 | 0.86 |
| V8–O26 | 1.759 | 1 | 1.178 | 0.90 | 0.86 |
| V3–O12 | 1.760 | 1 | 1.178 | 0.90 | 0.86 |
| V11–O16 | 1.761 | 1 | 1.179 | 0.90 | 0.86 |
| V1–O8 | 1.767 | 1 | 1.145 | 0.90 | 0.87 |
| V12–O40 | 1.812 | 1 | 1.016 | 0.92 | 0.89 |
| V11–O37 | 1.818 | 1 | 0.997 | 0.91 | 0.91 |
| V6–O34 | 1.855 | 1 | 0.915 | 0.93 | 0.93 |
| V2–O20 | 1.858 | 1 | 0.910 | 0.93 | 0.93 |
| V6–O28 | 1.863 | 1 | 0.884 | 0.93 | 0.93 |
| V10–O6 | 1.869 | 1 | 0.881 | 0.93 | 0.93 |
| V8–O33 | 1.876 | 1 | 0.892 | 0.94 | 0.94 |
| V11–O31 | 1.895 | 1 | 0.839 | 0.95 | 0.95 |
| V2–O14 | 1.897 | 1 | 0.806 | 0.95 | 0.95 |
| V3–O19 | 1.903 | 1 | 0.828 | 0.95 | 0.95 |
| V12–O5 | 1.903 | 1 | 0.827 | 0.95 | 0.95 |
| V3–O10 | 1.904 | 1 | 0.780 | 0.95 | 0.95 |
| V12–O1 | 1.905 | 1 | 0.785 | 0.95 | 0.95 |
| V12–O38 | 1.911 | 1 | 0.770 | 0.96 | 0.96 |
| V10–O42 | 1.913 | 1 | 0.775 | 0.96 | 0.96 |
| V1–O11 | 1.918 | 1 | 0.748 | 0.96 | 0.96 |
| V4–O25 | 1.919 | 1 | 0.738 | 0.96 | 0.96 |
| V9–O39 | 1.926 | 1 | 0.731 | 0.96 | 0.96 |
| V4–O19 | 1.929 | 1 | 0.724 | 0.96 | 0.96 |
| V4–O20 | 1.941 | 1 | 0.694 | 0.95 | 0.99 |
| V8–O24 | 1.941 | 1 | 0.708 | 0.97 | 0.97 |
| V5–O12 | 1.942 | 1 | 0.681 | 0.95 | 0.99 |
| V9–O34 | 1.947 | 1 | 0.682 | 0.95 | 0.99 |
| V1–O2 | 1.956 | 1 | 0.657 | 0.96 | 1.00 |
| V5–O33 | 1.960 | 1 | 0.655 | 0.96 | 1.00 |
| V9–O30 | 1.962 | 1 | 0.655 | 0.96 | 1.00 |
| V9–O33 | 1.974 | 1 | 0.649 | 0.97 | 1.01 |
| V1–O5 | 1.975 | 1 | 0.638 | 0.97 | 1.01 |
| V1–O6 | 1.980 | 1 | 0.627 | 0.97 | 1.01 |
| V5–O41 | 1.980 | 1 | 0.620 | 0.97 | 1.01 |
| V5–O11 | 1.983 | 1 | 0.616 | 0.97 | 1.01 |
| V4–O16 | 1.986 | 1 | 0.608 | 0.97 | 1.01 |
| V1–O3 | 2.050 | 1 | 0.533 | 1.00 | 1.05 |
| V10–O13 | 2.097 | 1 | 0.479 | 1.03 | 1.07 |
| V2–O27 | 2.106 | 1 | 0.465 | 1.03 | 1.07 |
| V9–O31 | 2.107 | 1 | 0.460 | 1.03 | 1.07 |
| V8–O30 | 2.138 | 1 | 0.431 | 1.05 | 1.09 |
| Nb2–O1 | 1.792 | 1 | 1.375 | 0.95 | 0.84 |
| Nb4–O42 | 1.810 | 1 | 1.303 | 0.96 | 0.85 |
| Nb1–O14 | 1.812 | 1 | 1.293 | 0.96 | 0.85 |
| Nb3–O28 | 1.819 | 1 | 1.272 | 0.96 | 0.85 |
| Nb1–O37 | 1.881 | 1 | 1.100 | 1.00 | 0.88 |
| Nb2–O30 | 1.889 | 1 | 1.093 | 1.00 | 0.89 |
| Nb3–O9 | 1.889 | 1 | 1.081 | 1.00 | 0.89 |
| Nb4–O41 | 1.901 | 1 | 1.055 | 1.01 | 0.89 |
| Nb2–O9 | 1.903 | 1 | 1.043 | 1.01 | 0.89 |
| Nb3–O27 | 1.917 | 1 | 1.008 | 1.02 | 0.90 |
| Nb4–O23 | 1.932 | 1 | 0.965 | 1.02 | 0.91 |
| Nb1–O13 | 1.937 | 1 | 0.961 | 1.01 | 0.93 |
| Nb3–O11 | 2.035 | 1 | 0.779 | 1.06 | 0.98 |
| Nb2–O3 | 2.040 | 1 | 0.767 | 1.06 | 0.98 |
| Nb4–O25 | 2.042 | 1 | 0.764 | 1.06 | 0.98 |
| Nb1–O35 | 2.079 | 1 | 0.657 | 1.08 | 1.00 |
| Nb1–O39 | 2.083 | 1 | 0.689 | 1.08 | 1.00 |
| Nb3–O7 | 2.102 | 1 | 0.620 | 1.09 | 1.01 |
| Nb4–O21 | 2.128 | 1 | 0.579 | 1.11 | 1.02 |
| Nb3–O6 | 2.201 | 1 | 0.511 | 1.14 | 1.06 |
| Nb4–O20 | 2.214 | 1 | 0.495 | 1.15 | 1.06 |
| Nb1–O34 | 2.216 | 1 | 0.492 | 1.15 | 1.06 |
| Nb2–O40 | 2.229 | 1 | 0.472 | 1.16 | 1.07 |
| Sn1–O27 | 2.021 | 1 | 0.729 | 1.03 | 0.99 |
| Sn2–O13 | 2.031 | 1 | 0.715 | 1.04 | 1.00 |
| Sn2–O31 | 2.035 | 1 | 0.723 | 1.04 | 1.00 |
| Sn1–O3 | 2.044 | 1 | 0.705 | 1.04 | 1.00 |
| Sn1–O40 | 2.048 | 1 | 0.685 | 1.04 | 1.00 |
| Sn1–O39 | 2.052 | 1 | 0.685 | 1.05 | 1.01 |
| Sn1–O8 | 2.055 | 1 | 0.677 | 1.05 | 1.01 |
| Sn2–O25 | 2.057 | 1 | 0.672 | 1.05 | 1.01 |
| Sn2–O5 | 2.058 | 1 | 0.675 | 1.05 | 1.01 |
| Sn2–O26 | 2.067 | 1 | 0.653 | 1.05 | 1.01 |
| Sn1–O19 | 2.071 | 1 | 0.652 | 1.06 | 1.01 |
| Sn2–O36 | 2.071 | 1 | 0.651 | 1.06 | 1.01 |

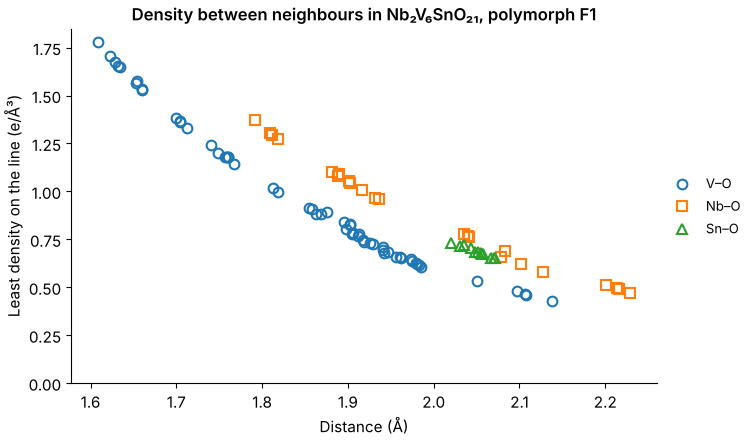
The least electron density on the straight line between each pair of neighbours, against their distance.

This is the density in e/Å³ along the densest contact of each pair of elements, against the share of the way from the first atom to the second.

| Share | V–O, 1.61 Å | Nb–O, 1.79 Å | Sn–O, 2.02 Å |
| --- | --- | --- | --- |
| 0.15 | 25.8 | 66.6 | 33.7 |
| 0.20 | 13.4 | 17.2 | 21.9 |
| 0.25 | 10.2 | 7.72 | 12.2 |
| 0.30 | 7.04 | 5.21 | 5.86 |
| 0.35 | 4.52 | 3.61 | 2.77 |
| 0.40 | 2.94 | 2.45 | 1.43 |
| 0.45 | 2.11 | 1.75 | 0.893 |
| 0.50 | 1.8 | 1.42 | 0.734 |
| 0.55 | 1.85 | 1.4 | 0.777 |
| 0.60 | 2.18 | 1.64 | 0.978 |
| 0.65 | 2.77 | 2.14 | 1.37 |
| 0.70 | 3.66 | 2.94 | 2.01 |
| 0.75 | 4.84 | 4.09 | 3.02 |
| 0.80 | 6.24 | 5.58 | 4.46 |
| 0.85 | 8.57 | 7.47 | 6.29 |

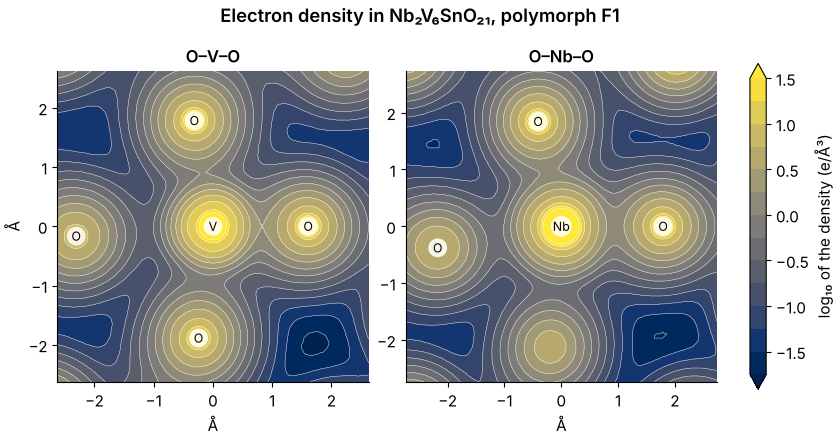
The density of all electrons in planes through O–V–O and O–Nb–O, with contours a quarter of a decade apart. Atoms within 0.35 Å of a plane are labelled.

The electron localisation function, ELF, is near 1 where electrons pair, 0.5 in a uniform gas, and near 0 between closed shells. It was found from the smooth valence orbitals, as the mean of the two spins', on a grid of 48×54×70 points, so it is only qualitative near a nucleus, and means nothing inside the cores. These are its values along the same lines.

| Share | V–O | Nb–O | Sn–O |
| --- | --- | --- | --- |
| 0.25 | 0.72 | 0.80 | 0.04 |
| 0.30 | 0.71 | 0.80 | 0.10 |
| 0.35 | 0.62 | 0.73 | 0.18 |
| 0.40 | 0.46 | 0.58 | 0.23 |
| 0.45 | 0.33 | 0.40 | 0.24 |
| 0.50 | 0.33 | 0.30 | 0.28 |
| 0.55 | 0.46 | 0.37 | 0.41 |
| 0.60 | 0.64 | 0.57 | 0.63 |
| 0.65 | 0.75 | 0.73 | 0.79 |
| 0.70 | 0.78 | 0.80 | 0.83 |
| 0.75 | 0.74 | 0.79 | 0.82 |

| Pair | Mean ELF where the density is least |
| --- | --- |
| V–O | 0.24 |
| Nb–O | 0.26 |
| Sn–O | 0.29 |

Its maxima above 0.6 that lie over 0.45 Å from every nucleus mark bonding pairs, lone pairs, or the closed outer shell of an anion or a cation. One this close to a heavy atom can lie inside its core. In a void with almost no density the function is unreliable. Those over 0.5 Å beyond the nearest atom's covalent radius aren't listed. This is the highest beside each site.

| Nearest site | ELF | Fractional position | Distance (Å) | Next nearest | Its distance (Å) |
| --- | --- | --- | --- | --- | --- |
| Nb2 | 0.88 | 0.208 0.333 0.014 | 0.58 | O4 | 1.66 |
| Nb3 | 0.88 | 0.250 0.722 0.986 | 0.56 | O6 | 1.69 |
| Nb1 | 0.88 | 0.583 0.704 0.329 | 0.57 | O34 | 1.70 |
| Nb4 | 0.88 | 0.896 0.667 0.600 | 0.53 | O21 | 1.66 |
| O32 | 0.87 | 0.583 0.333 0.257 | 0.62 | V11 | 1.53 |
| O22 | 0.87 | 0.521 0.944 0.643 | 0.64 | V4 | 1.61 |
| O18 | 0.87 | 0.917 0.352 0.586 | 0.58 | V7 | 1.52 |
| O15 | 0.87 | 0.583 0.333 0.743 | 0.59 | V3 | 1.54 |
| O4 | 0.86 | 0.271 0.352 0.914 | 0.61 | Nb2 | 1.59 |
| O26 | 0.86 | 0.792 0.241 0.386 | 0.58 | V11 | 1.71 |
| O17 | 0.86 | 0.979 0.056 0.686 | 0.61 | V5 | 1.59 |
| O29 | 0.86 | 0.250 0.333 0.400 | 0.58 | V8 | 1.51 |
| O31 | 0.86 | 0.500 0.093 0.329 | 0.58 | V9 | 1.67 |
| O36 | 0.86 | 0.125 0.870 0.286 | 0.58 | V10 | 1.77 |
| O8 | 0.86 | 0.792 0.870 0.943 | 0.61 | V2 | 1.71 |
| O13 | 0.86 | 0.792 0.741 0.357 | 0.60 | Nb1 | 1.88 |
| O19 | 0.86 | 0.458 0.056 0.800 | 0.57 | V3 | 2.04 |
| O5 | 0.86 | 0.771 0.056 0.143 | 0.60 | Sn2 | 2.08 |
| O3 | 0.86 | 0.188 0.074 0.086 | 0.61 | Nb2 | 2.01 |
| O12 | 0.86 | 0.125 0.241 0.700 | 0.62 | V7 | 1.66 |
| O38 | 0.86 | 0.625 0.500 0.929 | 0.62 | V2 | 2.07 |
| O39 | 0.86 | 0.562 0.944 0.200 | 0.60 | V9 | 2.13 |
| O21 | 0.86 | 0.750 0.648 0.600 | 0.58 | Nb4 | 1.57 |
| O37 | 0.86 | 0.708 0.500 0.357 | 0.60 | Nb1 | 1.78 |
| O40 | 0.86 | 0.562 0.259 0.971 | 0.58 | V12 | 1.81 |
| O2 | 0.86 | 0.854 0.241 0.929 | 0.60 | V12 | 1.75 |
| O27 | 0.86 | 0.458 0.759 0.029 | 0.62 | Nb3 | 1.99 |
| O23 | 0.86 | 0.042 0.500 0.729 | 0.60 | Nb4 | 2.01 |
| O24 | 0.86 | 0.958 0.500 0.286 | 0.59 | V10 | 1.98 |
| O10 | 0.86 | 0.312 0.500 0.586 | 0.57 | V6 | 2.00 |
| O9 | 0.86 | 0.271 0.463 0.100 | 0.58 | Nb2 | 1.66 |
| O16 | 0.86 | 0.521 0.222 0.614 | 0.60 | V3 | 1.55 |
| O6 | 0.86 | 0.021 0.833 0.086 | 0.60 | V1 | 1.53 |
| O33 | 0.86 | 0.229 0.056 0.443 | 0.61 | V9 | 1.38 |
| O7 | 0.86 | 0.083 0.648 0.929 | 0.59 | Nb3 | 1.54 |
| O34 | 0.86 | 0.354 0.833 0.429 | 0.59 | V9 | 1.51 |
| O1 | 0.85 | 0.896 0.389 0.057 | 0.57 | V12 | 1.56 |
| O20 | 0.85 | 0.688 0.778 0.757 | 0.58 | V4 | 2.04 |
| O35 | 0.85 | 0.417 0.648 0.257 | 0.56 | Nb1 | 1.55 |
| O41 | 0.85 | 0.146 0.852 0.657 | 0.56 | V5 | 1.44 |
| O11 | 0.85 | 0.146 0.963 0.800 | 0.59 | V5 | 1.44 |
| O25 | 0.85 | 0.729 0.926 0.543 | 0.61 | V4 | 1.71 |
| O30 | 0.85 | 0.188 0.241 0.286 | 0.63 | V8 | 1.52 |
| O28 | 0.85 | 0.438 0.593 0.800 | 0.62 | V6 | 2.04 |
| O42 | 0.85 | 0.083 0.667 0.400 | 0.59 | V10 | 1.34 |
| O14 | 0.85 | 0.750 0.648 0.071 | 0.55 | V2 | 1.38 |
| V4 | 0.84 | 0.646 0.981 0.671 | 0.50 | O22 | 1.75 |
| V5 | 0.84 | 0.125 0.019 0.671 | 0.55 | O17 | 1.64 |
| V9 | 0.83 | 0.375 0.019 0.343 | 0.52 | O31 | 1.59 |
| V1 | 0.82 | 0.042 0.019 0.000 | 0.46 | O3 | 1.59 |
| V11 | 0.82 | 0.542 0.315 0.357 | 0.52 | O29 | 1.59 |
| V12 | 0.82 | 0.750 0.278 0.029 | 0.49 | O40 | 1.74 |
| V8 | 0.82 | 0.083 0.278 0.357 | 0.51 | O30 | 1.66 |
| V6 | 0.82 | 0.438 0.741 0.600 | 0.53 | O34 | 1.72 |
| V2 | 0.82 | 0.771 0.741 0.929 | 0.51 | O20 | 1.69 |
| V3 | 0.82 | 0.417 0.278 0.686 | 0.47 | O12 | 1.70 |
| V10 | 0.82 | 0.104 0.741 0.271 | 0.55 | O35 | 1.72 |
| V7 | 0.82 | 0.958 0.296 0.729 | 0.46 | O23 | 1.68 |

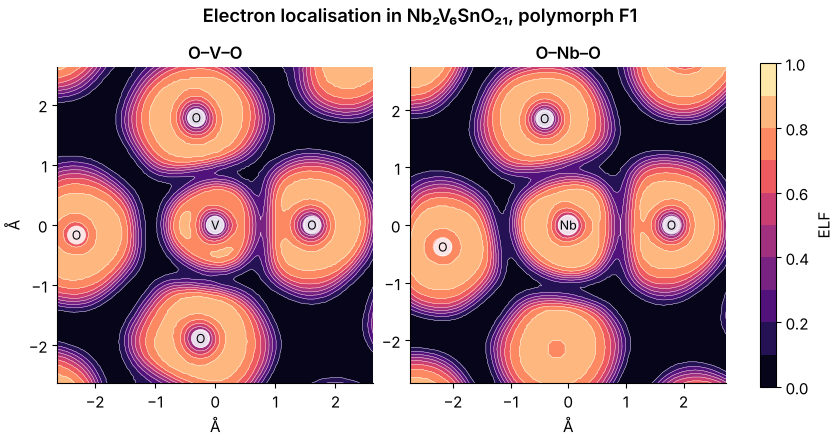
The electron localisation function of the valence electrons in planes through O–V–O and O–Nb–O. Atoms within 0.35 Å of a plane are labelled, and values inside their cores mean nothing. Any specks or ragged edges where the density is low are numerical noise.

VASP averages an electron's electrostatic energy in the smooth density over a small sphere round each nucleus. Between atoms of one element, a lower energy tends to bind the core electrons more tightly. It isn't a core level, which also feels exchange and correlation, and the true shape of the atom's own shells inside its sphere. So calculated core levels can split by more or less. These are VASP's values in eV, with the atoms in order of atomic number.

```
 average (electrostatic) potential at core
       1-118.2558       2-118.2732       3-117.8947       4-118.8497       5-118.2563
       6-118.0764       7-118.5487       8-118.2764       9-118.1479      10-118.6226
      11-117.9448      12-118.4620      13-118.3479      14-118.2865      15-118.6275
      16-118.3625      17-118.5068      18-118.9024      19-118.2744      20-118.1529
      21-118.5427      22-118.4399      23-118.3280      24-118.6116      25-118.1001
      26-118.4769      27-118.3605      28-118.3083      29-118.7450      30-118.1891
      31-118.0344      32-119.0158      33-118.2595      34-118.1489      35-118.5900
      36-118.3539      37-118.1302      38-118.5523      39-117.9987      40-118.3279
      41-118.1084      42-118.2779      43-102.3786      44-103.3940      45-103.5601
      46-102.2268      47-102.0546      48-103.3680      49-103.2558      50-103.5739
      51-102.3138      52-103.4640      53-103.2809      54-103.5245      55-110.2240
      56-110.0860      57-110.2201      58-110.2180      59 -80.0819      60 -80.1621
```

| Site | Energy at the core (eV) | Below the element's mean (eV) | Madelung potential of the Bader charges (V) | Of the nominal charges (V) |
| --- | --- | --- | --- | --- |
| Nb1 | -110.224 | +0.04 | -29.22 | -54.80 |
| Nb2 | -110.086 | -0.10 | -29.07 | -54.97 |
| Nb3 | -110.220 | +0.03 | -29.29 | -51.67 |
| Nb4 | -110.218 | +0.03 | -29.03 | -50.33 |
| V1 | -102.379 | -0.65 | -25.94 | -52.17 |
| V2 | -103.394 | +0.36 | -27.72 | -56.79 |
| V3 | -103.560 | +0.53 | -27.14 | -53.86 |
| V4 | -102.227 | -0.81 | -25.56 | -48.46 |
| V5 | -102.055 | -0.98 | -25.58 | -46.11 |
| V6 | -103.368 | +0.34 | -27.31 | -53.35 |
| V7 | -103.256 | +0.22 | -27.31 | -53.86 |
| V8 | -103.574 | +0.54 | -27.35 | -55.22 |
| V9 | -102.314 | -0.72 | -25.70 | -51.84 |
| V10 | -103.464 | +0.43 | -27.65 | -58.21 |
| V11 | -103.281 | +0.25 | -27.45 | -56.75 |
| V12 | -103.525 | +0.49 | -27.45 | -58.93 |
| Sn1 | -80.082 | -0.04 | -26.02 | -30.71 |
| Sn2 | -80.162 | +0.04 | -25.97 | -30.64 |
| O1 | -118.256 | -0.10 | +13.32 | +23.59 |
| O2 | -118.273 | -0.08 | +13.99 | +30.42 |
| O3 | -117.895 | -0.46 | +16.36 | +22.75 |
| O4 | -118.850 | +0.49 | +11.73 | +24.67 |
| O5 | -118.256 | -0.10 | +15.97 | +22.81 |
| O6 | -118.076 | -0.28 | +15.24 | +27.59 |
| O7 | -118.549 | +0.19 | +12.39 | +26.56 |
| O8 | -118.276 | -0.08 | +14.90 | +24.87 |
| O9 | -118.148 | -0.21 | +14.42 | +23.07 |
| O10 | -118.623 | +0.27 | +12.26 | +28.00 |
| O11 | -117.945 | -0.41 | +15.77 | +33.76 |
| O12 | -118.462 | +0.11 | +14.11 | +33.75 |
| O13 | -118.348 | -0.01 | +16.61 | +21.79 |
| O14 | -118.287 | -0.07 | +13.10 | +22.44 |
| O15 | -118.627 | +0.27 | +10.91 | +26.41 |
| O16 | -118.362 | +0.01 | +14.51 | +32.64 |
| O17 | -118.507 | +0.15 | +14.24 | +35.22 |
| O18 | -118.902 | +0.55 | +11.03 | +27.56 |
| O19 | -118.274 | -0.08 | +15.79 | +27.95 |
| O20 | -118.153 | -0.20 | +15.07 | +31.68 |
| O21 | -118.543 | +0.19 | +11.91 | +26.11 |
| O22 | -118.440 | +0.08 | +12.68 | +33.49 |
| O23 | -118.328 | -0.03 | +13.37 | +27.11 |
| O24 | -118.612 | +0.26 | +12.03 | +24.54 |
| O25 | -118.100 | -0.26 | +16.38 | +26.96 |
| O26 | -118.477 | +0.12 | +15.05 | +23.74 |
| O27 | -118.361 | 0.00 | +16.62 | +23.30 |
| O28 | -118.308 | -0.05 | +13.33 | +27.56 |
| O29 | -118.745 | +0.39 | +10.87 | +26.35 |
| O30 | -118.189 | -0.17 | +15.86 | +27.95 |
| O31 | -118.034 | -0.32 | +15.22 | +23.98 |
| O32 | -119.016 | +0.66 | +10.68 | +22.21 |
| O33 | -118.260 | -0.10 | +15.03 | +34.73 |
| O34 | -118.149 | -0.21 | +15.44 | +30.70 |
| O35 | -118.590 | +0.23 | +12.26 | +23.79 |
| O36 | -118.354 | 0.00 | +14.86 | +24.07 |
| O37 | -118.130 | -0.23 | +13.20 | +24.11 |
| O38 | -118.552 | +0.20 | +11.83 | +24.90 |
| O39 | -117.999 | -0.36 | +16.60 | +22.04 |
| O40 | -118.328 | -0.03 | +16.08 | +21.67 |
| O41 | -118.108 | -0.25 | +15.80 | +33.85 |
| O42 | -118.278 | -0.08 | +13.03 | +24.56 |

The Madelung potentials are Ewald sums over point charges at the other nuclei. A higher one binds electrons more tightly, but it leaves out the atom's own charge and the shapes of its neighbours, so it need not follow small shifts. Their energy, E = ½ Σ qV, is -15.50 eV per atom with the Bader charges and -55.50 with the nominal ones.

## Vibrations at the zone centre, in DFT: polymorph F1 of Nb2V6SnO21

Polymorph F1 of Nb2V6SnO21 has several orderings, and each that is calculated stands for those nearest to it. At 300 K, ordering F1-193 (P1) stands for 95% of the polymorph. Orderings that stand for the other 5% weren't taken further.

### The relaxed cell

A calculation with spin can converge on a state that isn't the lowest. With a U, here 5.66 eV on V, several fillings of a partly filled shell can each be self-consistent too. So a single point in r²SCAN+rVV10+U came before the relaxation, on a coarse k-mesh and with scf.lower_state_search set to standard. At that setting our DFT code can try other magnetic orders of the same cell and keep a lower one. It doesn't always try any, and no setting proves that a state is the lowest.

That run ended at an energy of -89162.3629 eV, with a net moment of 4.00 μB in its cell. The relaxed cell has a net moment of 4.00 μB, with parallel moments on 4 V.

Frequencies are curvatures of the energy at its minimum, and a low one moves a lot with a small error in the structure. So the cell and the atoms were relaxed again with the settings that give the forces: r²SCAN+rVV10 with a Hubbard U of 5.66 eV on V in our DFT code, with projector-augmented waves up to 500 eV and a mesh of 4×3×3 k-points through Γ. All the runs here are without spin–orbit coupling. Our DFT code's steps follow, between which the energy can also shift slightly as the basis follows the cell. The aim was forces under 0.004 eV/Å and stresses under 0.01 GPa.

| Step | Energy above the lowest (meV/atom) | Largest force component (eV/Å) | Pressure (GPa) |
| --- | --- | --- | --- |
| 1 | 4.265 | 0.9892 | 1.934 |
| 2 | 1.770 | 0.6592 | 0.739 |
| 3 | 0.830 | 0.3553 | -0.138 |
| 4 | 0.190 | 0.0951 | -0.172 |
| 5 | 0.064 | 0.0835 | 0.105 |
| 6 | 0.031 | 0.0442 | -0.065 |
| 7 | 0.015 | 0.0302 | 0.033 |
| 8 | 0.010 | 0.0156 | -0.002 |
| 9 | 0.008 | 0.0095 | -0.005 |
| 10 | 0.007 | 0.0124 | 0.000 |
| 11 | 0.007 | 0.0061 | 0.000 |
| 12 | 0.007 | 0.0015 | -0.001 |
| 13 | 0.000 | 0.0015 | -0.004 |

The volume went from 10.708 to 10.719 Å³ per atom. The total energy at rest is -1486.0436 eV per atom, which compares only with runs of the same build and settings and the same U. The space group is P1 and the point group 1. The gap on this mesh is 2.07 eV. The primitive cell that it returned, averaged over that symmetry, has these vectors, as rows in Å. They fix the Cartesian axes x, y and z of every tensor below:

```
 7.1494  -0.0090  -0.0007
 1.4810   8.6672  -0.0030
 2.1070   2.4078  10.3755
```

| Atom | Fractional coordinates in the primitive cell | Moment (μB) |
| --- | --- | --- |
| V1 | 0.99326 0.99903 0.99800 | 0.85 |
| V2 | 0.76926 0.68555 0.93823 | 0.03 |
| V3 | 0.38958 0.29442 0.72650 | 0.06 |
| V4 | 0.68864 0.00830 0.67017 | 0.86 |
| V5 | 0.19339 0.99845 0.66412 | 0.84 |
| V6 | 0.43477 0.68155 0.60628 | 0.03 |
| V7 | 0.89084 0.29933 0.73378 | 0.03 |
| V8 | 0.05624 0.29100 0.40186 | 0.05 |
| V9 | 0.32161 0.99425 0.33810 | 0.85 |
| V10 | 0.10165 0.68141 0.27221 | 0.02 |
| V11 | 0.55037 0.29411 0.40427 | 0.03 |
| V12 | 0.72342 0.30389 0.06570 | 0.02 |
| Sn1 | 0.50483 0.00368 0.00190 | 0.00 |
| Sn2 | 0.83165 0.00310 0.33227 | 0.00 |
| Nb1 | 0.60793 0.69099 0.27701 | 0.00 |
| Nb2 | 0.22280 0.30359 0.06714 | 0.00 |
| Nb3 | 0.27375 0.70453 0.93747 | 0.00 |
| Nb4 | 0.94379 0.69589 0.61014 | 0.00 |
| O1 | 0.96710 0.35375 0.07145 | 0.00 |
| O2 | 0.90319 0.21069 0.89636 | -0.02 |
| O3 | 0.21626 0.08635 0.02726 | -0.03 |
| O4 | 0.28707 0.35131 0.85886 | -0.02 |
| O5 | 0.83430 0.09168 0.13706 | -0.02 |
| O6 | 0.09530 0.79055 0.10073 | -0.02 |
| O7 | 0.00673 0.64754 0.92323 | -0.01 |
| O8 | 0.78990 0.91935 0.96907 | -0.07 |
| O9 | 0.29997 0.50278 0.05314 | 0.00 |
| O10 | 0.37106 0.49856 0.61435 | -0.01 |
| O11 | 0.15540 0.92117 0.85501 | -0.02 |
| O12 | 0.20200 0.21340 0.69105 | -0.03 |
| O13 | 0.81764 0.78481 0.30576 | 0.00 |
| O14 | 0.72056 0.65363 0.12141 | -0.01 |
| O15 | 0.65971 0.34755 0.73493 | -0.02 |
| O16 | 0.57333 0.21233 0.56806 | -0.02 |
| O17 | 0.89511 0.08364 0.69352 | -0.10 |
| O18 | 0.95293 0.34496 0.53422 | -0.03 |
| O19 | 0.51038 0.09301 0.80500 | -0.03 |
| O20 | 0.75949 0.79218 0.76711 | -0.02 |
| O21 | 0.67209 0.64838 0.59402 | -0.01 |
| O22 | 0.43620 0.93523 0.63896 | -0.15 |
| O23 | 0.96512 0.48706 0.71867 | -0.01 |
| O24 | 0.03926 0.49679 0.28515 | -0.01 |
| O25 | 0.81836 0.91719 0.52809 | -0.02 |
| O26 | 0.86185 0.22009 0.36022 | -0.01 |
| O27 | 0.48383 0.79081 0.96978 | 0.00 |
| O28 | 0.38951 0.65494 0.78598 | -0.01 |
| O29 | 0.31900 0.34687 0.41054 | -0.02 |
| O30 | 0.23414 0.20841 0.24230 | -0.01 |
| O31 | 0.54766 0.09226 0.36543 | -0.03 |
| O32 | 0.61166 0.34841 0.19885 | -0.02 |
| O33 | 0.16844 0.08838 0.47876 | -0.04 |
| O34 | 0.43025 0.78919 0.43614 | -0.02 |
| O35 | 0.33970 0.64780 0.26065 | -0.01 |
| O36 | 0.11973 0.92084 0.30588 | -0.07 |
| O37 | 0.62996 0.48471 0.38370 | -0.01 |
| O38 | 0.69784 0.50356 0.94873 | -0.01 |
| O39 | 0.49143 0.91783 0.19705 | -0.01 |
| O40 | 0.52831 0.22286 0.02320 | -0.01 |
| O41 | 0.14634 0.79308 0.63920 | -0.01 |
| O42 | 0.05448 0.65308 0.45607 | -0.01 |

The spins are collinear and parallel, with 4.0 μB in the cell: parallel moments on 4 V; the magnetic calculations found this polymorph's lowest order in another arrangement of its atoms, so it isn't used here.

The U is the same as in the magnetic calculations, where it is calculated by linear response. A U belongs to its program's projectors, so this one is our DFT code's alone.

### Displaced cells and force constants

Each atom that symmetry doesn't relate to an earlier one was moved by 0.015 Å, in as many directions as its site's symmetry needs, and in both senses unless symmetry turns one into the other. That takes 360 cells, where there would be 360 without symmetry. Our DFT code returned these energies in eV (at zero smearing) and forces along x, y and z in eV/Å, with the shifts in Å:

```
at rest; energy -89162.618484
V1 -0.00066 -0.00146 -0.00054
V2 -0.00022 0.00047 -0.00031
V3 -0.00039 0.00055 0.00086
V4 0.00024 -0.00066 -0.00028
V5 -0.00088 -0.00012 0.00078
V6 -0.00052 -0.00047 -0.00007
V7 0.00016 -0.00007 0.00142
V8 0.00043 0.00027 -0.00060
V9 0.00049 0.00065 -0.00001
V10 -0.00081 -0.00068 -0.00085
V11 -0.00004 0.00049 -0.00031
V12 -0.00051 -0.00022 -0.00009
Sn1 0.00032 -0.00048 -0.00024
Sn2 0.00037 0.00029 0.00013
Nb1 0.00040 0.00001 0.00001
Nb2 -0.00016 0.00062 0.00072
Nb3 0.00059 -0.00011 -0.00036
Nb4 0.00020 0.00006 0.00006
O1 -0.00010 0.00027 -0.00011
O2 -0.00007 0.00018 -0.00066
O3 0.00036 -0.00037 -0.00012
O4 0.00032 -0.00039 -0.00100
O5 0.00032 -0.00032 -0.00016
O6 -0.00017 0.00031 -0.00070
O7 0.00040 0.00028 0.00009
O8 0.00074 0.00025 -0.00004
O9 -0.00005 0.00064 -0.00016
O10 0.00049 0.00111 -0.00020
O11 -0.00024 0.00030 0.00028
O12 -0.00018 -0.00015 -0.00022
O13 -0.00078 -0.00003 0.00011
O14 -0.00011 -0.00025 -0.00007
O15 0.00023 0.00013 0.00005
O16 0.00011 -0.00041 0.00031
O17 -0.00033 -0.00019 -0.00007
O18 -0.00014 0.00035 0.00013
O19 0.00049 -0.00039 -0.00027
O20 0.00000 0.00037 -0.00039
O21 -0.00049 0.00014 0.00005
O22 0.00079 -0.00021 -0.00022
O23 -0.00020 -0.00015 -0.00023
O24 0.00029 -0.00052 0.00021
O25 -0.00035 0.00049 0.00082
O26 -0.00054 -0.00026 -0.00026
O27 -0.00019 -0.00002 0.00014
O28 -0.00015 -0.00003 -0.00024
O29 0.00026 0.00020 0.00001
O30 0.00008 -0.00040 0.00009
O31 -0.00041 -0.00004 0.00026
O32 0.00007 0.00013 0.00021
O33 0.00007 -0.00028 0.00005
O34 0.00001 0.00019 0.00057
O35 0.00111 -0.00050 -0.00020
O36 -0.00026 0.00027 -0.00014
O37 -0.00049 -0.00069 0.00009
O38 0.00009 0.00046 -0.00023
O39 -0.00030 0.00029 0.00053
O40 0.00003 -0.00030 -0.00023
O41 0.00052 0.00020 0.00007
O42 -0.00020 0.00016 0.00151

V1 moved by 0.01500 -0.00002 0.00000; energy -89162.616117
V1 -0.31369 0.02055 0.01081
V2 0.02845 0.06752 0.00225
V3 0.01042 -0.00350 -0.00969
V4 0.01257 -0.00286 0.00867
V5 -0.00656 0.00450 -0.02198
V6 0.00216 -0.00178 -0.00586
V7 0.00004 -0.01228 0.03227
V8 -0.00510 0.00152 0.00910
V9 0.01235 -0.00535 0.00391
V10 -0.00231 -0.00906 0.03052
V11 0.00265 -0.00003 -0.00449
V12 -0.00268 -0.03370 -0.00121
Sn1 0.14586 -0.03474 -0.01354
Sn2 -0.00857 0.00301 -0.01567
Nb1 0.01183 0.00077 -0.01773
Nb2 0.02594 0.08102 0.00976
Nb3 0.01033 -0.04602 -0.00637
Nb4 -0.00424 -0.00114 0.01282
O1 0.02548 -0.00359 -0.00130
O2 0.01821 -0.00788 -0.01594
O3 0.00226 -0.02283 -0.00386
O4 -0.00448 -0.00074 0.01487
O5 0.02260 -0.00667 -0.00765
O6 0.02394 -0.00560 -0.01488
O7 0.01667 -0.00319 -0.00170
O8 0.08817 0.03838 0.01571
O9 -0.00874 -0.01049 0.00423
O10 0.00005 -0.00018 0.00075
O11 0.02735 -0.00985 -0.01147
O12 0.00134 -0.00296 0.00089
O13 0.00357 -0.00412 0.00167
O14 -0.00612 -0.00535 0.01912
O15 -0.00838 0.00201 -0.00081
O16 -0.00121 0.00013 0.00101
O17 0.00227 -0.00351 -0.00505
O18 0.00176 -0.00156 -0.00761
O19 -0.01651 0.00690 -0.00123
O20 -0.00330 -0.00439 -0.01337
O21 -0.00461 0.00039 -0.00021
O22 -0.00534 0.00003 0.00291
O23 0.00289 0.01021 -0.00627
O24 0.00267 0.00650 -0.00347
O25 -0.00075 0.00057 -0.00071
O26 0.00452 0.00358 0.00226
O27 -0.03190 -0.00309 0.00026
O28 -0.00203 0.00500 0.00784
O29 -0.00331 0.00072 -0.00046
O30 -0.00378 -0.00315 -0.01671
O31 -0.00528 0.00085 0.00333
O32 -0.00112 0.00340 0.00468
O33 0.00080 -0.00115 0.00291
O34 -0.00137 0.00145 0.00310
O35 -0.00863 0.00057 -0.00173
O36 0.00062 -0.00239 -0.00448
O37 -0.00162 -0.00348 0.00243
O38 -0.00677 -0.01210 0.00532
O39 -0.01730 0.00606 0.00785
O40 -0.02881 0.00279 0.00141
O41 0.00462 0.00301 0.00144
O42 0.00211 -0.00272 -0.00863

V1 moved by -0.01500 0.00002 0.00000; energy -89162.616093
V1 0.32100 -0.01863 -0.00987
V2 -0.02898 -0.06696 -0.00300
V3 -0.01111 0.00473 0.01099
V4 -0.01203 0.00142 -0.00941
V5 0.00479 -0.00471 0.02326
V6 -0.00321 0.00084 0.00571
V7 0.00040 0.01208 -0.02903
V8 0.00592 -0.00086 -0.01040
V9 -0.01139 0.00673 -0.00368
V10 0.00058 0.00772 -0.03231
V11 -0.00269 0.00105 0.00380
V12 0.00202 0.03323 0.00107
Sn1 -0.14533 0.03386 0.01312
Sn2 0.00930 -0.00240 0.01582
Nb1 -0.01104 -0.00098 0.01795
Nb2 -0.02599 -0.07859 -0.00825
Nb3 -0.00961 0.04561 0.00552
Nb4 0.00466 0.00116 -0.01261
O1 -0.02557 0.00410 0.00105
O2 -0.01848 0.00819 0.01446
O3 0.00392 0.02429 0.00452
O4 0.00502 -0.00012 -0.01651
O5 -0.02221 0.00640 0.00763
O6 -0.02434 0.00613 0.01368
O7 -0.01576 0.00381 0.00191
O8 -0.09975 -0.04501 -0.01879
O9 0.00860 0.01153 -0.00445
O10 0.00091 0.00235 -0.00112
O11 -0.02806 0.00993 0.01152
O12 -0.00164 0.00267 -0.00134
O13 -0.00520 0.00406 -0.00146
O14 0.00592 0.00498 -0.01926
O15 0.00860 -0.00173 0.00087
O16 0.00143 -0.00099 -0.00032
O17 -0.00299 0.00300 0.00496
O18 -0.00205 0.00227 0.00790
O19 0.01749 -0.00775 0.00102
O20 0.00332 0.00524 0.01253
O21 0.00358 -0.00010 0.00033
O22 0.00693 -0.00044 -0.00315
O23 -0.00325 -0.01038 0.00576
O24 -0.00209 -0.00761 0.00390
O25 0.00001 0.00048 0.00235
O26 -0.00561 -0.00410 -0.00276
O27 0.03159 0.00330 0.00011
O28 0.00176 -0.00508 -0.00829
O29 0.00380 -0.00032 0.00049
O30 0.00393 0.00225 0.01680
O31 0.00438 -0.00095 -0.00280
O32 0.00119 -0.00306 -0.00414
O33 -0.00065 0.00051 -0.00274
O34 0.00139 -0.00105 -0.00200
O35 0.01098 -0.00157 0.00131
O36 -0.00102 0.00293 0.00411
O37 0.00062 0.00212 -0.00226
O38 0.00684 0.01299 -0.00576
O39 0.01663 -0.00542 -0.00711
O40 0.02865 -0.00359 -0.00196
O41 -0.00357 -0.00260 -0.00135
O42 -0.00251 0.00305 0.01166

V1 moved by 0.00253 0.01479 -0.00001; energy -89162.616011
V1 -0.03326 -0.32716 -0.03586
V2 0.03584 0.05793 0.00593
V3 -0.00539 -0.00719 -0.01350
V4 -0.00330 -0.01341 0.00488
V5 0.00047 -0.01509 0.03048
V6 0.00122 0.00892 0.00661
V7 -0.01259 0.01946 -0.07691
V8 0.00486 0.01026 -0.00682
V9 0.00164 -0.01018 0.00486
V10 -0.00488 0.01753 -0.06667
V11 0.00208 0.01036 0.00387
V12 -0.03253 0.06651 -0.00073
Sn1 0.06061 -0.05003 -0.00976
Sn2 0.00218 -0.01490 0.02582
Nb1 -0.00157 -0.00293 -0.01710
Nb2 0.03677 0.06892 0.01188
Nb3 -0.03746 0.07500 0.01163
Nb4 0.00264 0.01460 -0.01095
O1 -0.00492 -0.00963 -0.00104
O2 -0.00411 0.04367 0.02568
O3 -0.00404 0.00716 -0.00064
O4 -0.00242 -0.00003 0.01127
O5 -0.00893 0.03659 0.01067
O6 -0.00169 0.03024 0.01978
O7 -0.00976 -0.00789 -0.00156
O8 0.05249 0.05058 0.01170
O9 -0.00844 -0.03305 0.01152
O10 -0.00108 -0.00919 0.00326
O11 -0.00927 0.03624 0.00628
O12 -0.00146 0.00766 0.00434
O13 -0.00360 0.00977 0.00508
O14 -0.00431 -0.00433 0.01190
O15 0.01934 -0.00387 0.00549
O16 -0.00039 0.00247 0.00210
O17 0.00136 0.01354 0.00160
O18 -0.00283 0.00339 0.01378
O19 -0.00696 0.01229 -0.00212
O20 -0.00170 -0.00133 -0.01108
O21 0.00087 -0.00153 -0.00050
O22 0.00707 0.00052 -0.00468
O23 -0.00592 -0.02773 0.01149
O24 -0.00417 -0.02208 0.00793
O25 0.00026 0.00177 0.00064
O26 -0.00516 -0.00593 -0.00486
O27 -0.00270 -0.00151 0.00057
O28 0.00287 -0.00795 -0.01563
O29 0.00059 -0.00149 -0.00029
O30 -0.00216 -0.00199 -0.01312
O31 0.00435 -0.00092 -0.00500
O32 0.00402 -0.00731 -0.00963
O33 -0.00165 0.00295 -0.00626
O34 -0.00123 0.00366 0.00207
O35 0.01551 -0.00322 0.00531
O36 -0.00197 0.00845 -0.00075
O37 -0.00214 -0.01130 0.00449
O38 -0.00894 -0.03198 0.01101
O39 -0.00765 0.01128 0.00315
O40 -0.00181 0.00050 0.00225
O41 -0.00216 -0.00246 -0.00252
O42 -0.00246 0.00538 0.01863

V1 moved by -0.00253 -0.01479 0.00001; energy -89162.616051
V1 0.03537 0.32485 0.03551
V2 -0.03646 -0.05689 -0.00656
V3 0.00469 0.00819 0.01502
V4 0.00369 0.01204 -0.00543
V5 -0.00216 0.01482 -0.02882
V6 -0.00228 -0.00979 -0.00678
V7 0.01279 -0.01944 0.07890
V8 -0.00397 -0.00967 0.00555
V9 -0.00062 0.01144 -0.00483
V10 0.00333 -0.01893 0.06507
V11 -0.00215 -0.00936 -0.00449
V12 0.03098 -0.06659 0.00100
Sn1 -0.05963 0.04890 0.00924
Sn2 -0.00147 0.01545 -0.02546
Nb1 0.00226 0.00293 0.01712
Nb2 -0.03659 -0.06722 -0.01035
Nb3 0.03914 -0.07541 -0.01291
Nb4 -0.00222 -0.01439 0.01099
O1 0.00471 0.01015 0.00074
O2 0.00228 -0.03957 -0.02933
O3 0.00604 -0.00758 0.00063
O4 0.00299 -0.00071 -0.01309
O5 0.00828 -0.03593 -0.00951
O6 0.00302 -0.03346 -0.01837
O7 0.01068 0.00834 0.00177
O8 -0.05582 -0.05120 -0.01269
O9 0.00830 0.03413 -0.01176
O10 0.00205 0.01137 -0.00363
O11 0.00983 -0.03666 -0.00740
O12 0.00104 -0.00791 -0.00472
O13 0.00204 -0.00981 -0.00490
O14 0.00408 0.00377 -0.01200
O15 -0.01891 0.00410 -0.00533
O16 0.00061 -0.00328 -0.00144
O17 -0.00201 -0.01382 -0.00167
O18 0.00253 -0.00264 -0.01348
O19 0.00789 -0.01299 0.00152
O20 0.00171 0.00205 0.01029
O21 -0.00184 0.00180 0.00062
O22 -0.00543 -0.00101 0.00424
O23 0.00552 0.02729 -0.01184
O24 0.00471 0.02092 -0.00751
O25 -0.00095 -0.00078 0.00098
O26 0.00405 0.00539 0.00430
O27 0.00227 0.00138 -0.00026
O28 -0.00315 0.00783 0.01519
O29 -0.00009 0.00190 0.00031
O30 0.00231 0.00117 0.01323
O31 -0.00518 0.00085 0.00554
O32 -0.00389 0.00764 0.01003
O33 0.00177 -0.00348 0.00634
O34 0.00124 -0.00327 -0.00092
O35 -0.01316 0.00223 -0.00572
O36 0.00143 -0.00791 0.00041
O37 0.00115 0.00989 -0.00430
O38 0.00907 0.03282 -0.01147
O39 0.00702 -0.01068 -0.00203
O40 0.00189 -0.00102 -0.00275
O41 0.00318 0.00281 0.00263
O42 0.00206 -0.00503 -0.01548

V1 moved by 0.00291 0.00333 0.01433; energy -89162.616154
V1 -0.04740 -0.10789 -0.28934
V2 0.02503 0.04344 -0.01290
V3 -0.00250 -0.00958 -0.00238
V4 0.00687 -0.00011 0.01151
V5 -0.00528 -0.00269 0.05340
V6 -0.00048 0.00264 0.01329
V7 0.00675 -0.02491 0.05018
V8 0.00566 0.00101 0.01663
V9 0.01002 0.00117 0.01312
V10 0.00427 -0.02165 0.04081
V11 0.00241 0.00350 0.01532
V12 -0.02213 0.06191 -0.05777
Sn1 0.04686 -0.03091 -0.02730
Sn2 -0.00148 0.00039 0.05297
Nb1 -0.00198 -0.00795 -0.00386
Nb2 0.02520 0.04828 -0.00726
Nb3 -0.01946 0.06194 -0.07189
Nb4 0.00230 0.00117 0.01856
O1 -0.00836 -0.00873 0.00628
O2 0.00008 -0.00033 0.02385
O3 -0.00379 -0.00349 0.01808
O4 -0.00217 0.00211 0.01441
O5 -0.00287 0.00324 0.06922
O6 -0.00097 0.00744 0.03868
O7 -0.00799 -0.00679 0.00652
O8 0.04342 0.02774 0.03049
O9 -0.00823 -0.02604 0.01865
O10 0.00036 0.00194 -0.00182
O11 -0.00584 0.00064 0.06969
O12 0.00797 0.00617 -0.00348
O13 0.00664 0.00782 -0.00628
O14 -0.00256 -0.00160 0.01702
O15 -0.00763 0.00230 -0.00355
O16 -0.00258 0.00314 -0.01132
O17 -0.00966 -0.00024 -0.00874
O18 0.00115 -0.00270 -0.01252
O19 -0.00485 0.00515 0.00149
O20 -0.00070 -0.00532 -0.00288
O21 -0.00155 0.00012 -0.00224
O22 0.00794 -0.00268 -0.00856
O23 0.00274 0.01192 -0.00725
O24 0.00198 0.00810 -0.00462
O25 -0.00011 -0.00035 -0.00873
O26 -0.00639 -0.00621 -0.00734
O27 -0.00146 -0.00143 0.00793
O28 0.00204 -0.00503 0.00025
O29 -0.00134 -0.00005 -0.00191
O30 -0.00156 -0.00363 -0.00830
O31 0.00200 -0.00395 -0.00723
O32 0.00300 -0.00609 -0.00141
O33 -0.00138 0.00150 -0.01294
O34 -0.00161 0.00322 -0.00931
O35 -0.00562 0.00086 -0.00410
O36 -0.01161 -0.00040 -0.01035
O37 -0.00081 0.00008 -0.00179
O38 -0.00852 -0.02697 0.01702
O39 -0.00458 0.00573 0.00366
O40 0.00145 0.00115 0.00983
O41 -0.00197 -0.00493 -0.00464
O42 0.00130 -0.00318 -0.01486

V1 moved by -0.00291 -0.00333 -0.01433; energy -89162.616179
V1 0.04718 0.10570 0.28866
V2 -0.02550 -0.04225 0.01239
V3 0.00188 0.01072 0.00404
V4 -0.00651 -0.00124 -0.01206
V5 0.00374 0.00237 -0.05258
V6 -0.00058 -0.00362 -0.01341
V7 -0.00647 0.02499 -0.04719
V8 -0.00473 -0.00033 -0.01795
V9 -0.00883 0.00017 -0.01306
V10 -0.00583 0.02003 -0.04253
V11 -0.00247 -0.00244 -0.01599
V12 0.02094 -0.06197 0.05717
Sn1 -0.04590 0.02983 0.02678
Sn2 0.00204 0.00030 -0.05179
Nb1 0.00266 0.00784 0.00377
Nb2 -0.02537 -0.04692 0.00858
Nb3 0.02072 -0.06242 0.07156
Nb4 -0.00192 -0.00117 -0.01834
O1 0.00809 0.00920 -0.00646
O2 -0.00052 0.00164 -0.02595
O3 0.00480 0.00281 -0.01832
O4 0.00280 -0.00288 -0.01633
O5 0.00104 -0.00051 -0.06516
O6 0.00089 -0.00779 -0.03929
O7 0.00897 0.00738 -0.00639
O8 -0.04402 -0.02791 -0.03018
O9 0.00813 0.02728 -0.01900
O10 0.00061 0.00029 0.00141
O11 0.00844 -0.00368 -0.07478
O12 -0.00844 -0.00654 0.00303
O13 -0.00811 -0.00771 0.00643
O14 0.00230 0.00107 -0.01703
O15 0.00795 -0.00204 0.00364
O16 0.00281 -0.00401 0.01195
O17 0.00911 -0.00025 0.00867
O18 -0.00144 0.00340 0.01275
O19 0.00580 -0.00592 -0.00213
O20 0.00072 0.00611 0.00203
O21 0.00056 0.00017 0.00234
O22 -0.00636 0.00225 0.00833
O23 -0.00310 -0.01209 0.00674
O24 -0.00141 -0.00920 0.00506
O25 -0.00061 0.00138 0.01031
O26 0.00525 0.00561 0.00676
O27 0.00093 0.00134 -0.00769
O28 -0.00232 0.00493 -0.00075
O29 0.00183 0.00045 0.00195
O30 0.00172 0.00276 0.00856
O31 -0.00285 0.00383 0.00775
O32 -0.00290 0.00645 0.00201
O33 0.00149 -0.00211 0.01314
O34 0.00161 -0.00281 0.01045
O35 0.00790 -0.00185 0.00370
O36 0.01089 0.00096 0.00988
O37 -0.00019 -0.00148 0.00200
O38 0.00865 0.02779 -0.01743
O39 0.00394 -0.00509 -0.00247
O40 -0.00128 -0.00173 -0.01024
O41 0.00301 0.00538 0.00475
O42 -0.00170 0.00352 0.01791

V2 moved by 0.01500 -0.00002 0.00000; energy -89162.613700
V1 0.02799 0.03047 0.01275
V2 -0.64410 0.04717 0.04580
V3 0.00352 -0.00413 -0.00048
V4 -0.00235 -0.00441 0.00456
V5 0.00268 0.00389 -0.00692
V6 0.00524 -0.00129 -0.00224
V7 -0.00605 -0.00070 0.00333
V8 0.00009 -0.00214 -0.00119
V9 0.00331 0.00167 -0.00269
V10 0.00480 -0.00285 0.00872
V11 -0.00135 -0.00078 -0.00851
V12 -0.01907 0.05987 -0.04535
Sn1 -0.01857 -0.03308 -0.00453
Sn2 -0.00081 0.00217 -0.00202
Nb1 -0.00634 -0.00009 -0.00421
Nb2 0.00361 -0.01275 0.00675
Nb3 0.23250 0.06118 0.02403
Nb4 -0.01231 0.00235 -0.00534
O1 0.02152 0.00111 0.00202
O2 0.00154 -0.00897 -0.00031
O3 -0.01004 -0.00047 -0.00153
O4 -0.00262 0.00372 0.00109
O5 0.00744 -0.01442 -0.00182
O6 -0.01274 -0.00581 -0.01327
O7 0.36516 -0.11231 -0.04544
O8 0.01432 -0.03252 -0.00928
O9 -0.01880 0.00760 -0.00699
O10 -0.00005 0.00116 0.00014
O11 -0.01732 -0.01261 0.00112
O12 -0.00097 -0.00096 -0.00017
O13 -0.00084 -0.00183 -0.00010
O14 0.03134 -0.00239 -0.01020
O15 0.00276 -0.00152 -0.00114
O16 0.00061 -0.00044 0.00223
O17 0.00235 -0.00010 0.00060
O18 -0.00014 0.00098 0.00092
O19 0.00061 0.00462 -0.00501
O20 0.04392 -0.01299 0.02057
O21 -0.00222 0.00021 0.00013
O22 -0.00242 0.00030 0.00021
O23 0.00557 0.00632 0.00086
O24 0.00051 0.00173 -0.00121
O25 -0.00024 0.00027 -0.00046
O26 0.00164 0.00039 0.00073
O27 -0.05241 -0.00916 -0.00595
O28 -0.01697 -0.00140 0.00261
O29 -0.00068 0.00040 0.00071
O30 -0.00052 -0.00005 0.00147
O31 -0.00116 -0.00149 0.00210
O32 -0.00112 0.00262 0.01354
O33 -0.00005 -0.00060 0.00169
O34 0.00077 -0.00099 0.00166
O35 -0.00419 0.00065 0.00122
O36 -0.00101 -0.00105 -0.00047
O37 0.00023 0.00196 0.00008
O38 0.07836 0.05189 0.01791
O39 0.00189 0.00081 0.00507
O40 -0.00853 -0.01051 -0.00131
O41 0.00157 -0.00030 0.00525
O42 0.00017 -0.00038 -0.00175

V2 moved by -0.01500 0.00002 0.00000; energy -89162.613897
V1 -0.02928 -0.03295 -0.01369
V2 0.60568 -0.03133 -0.04185
V3 -0.00426 0.00522 0.00196
V4 0.00298 0.00296 -0.00517
V5 -0.00444 -0.00403 0.00820
V6 -0.00625 0.00037 0.00189
V7 0.00633 0.00046 -0.00047
V8 0.00076 0.00271 -0.00010
V9 -0.00233 -0.00034 0.00274
V10 -0.00647 0.00149 -0.01016
V11 0.00131 0.00186 0.00765
V12 0.01807 -0.06007 0.04471
Sn1 0.01951 0.03307 0.00425
Sn2 0.00150 -0.00159 0.00227
Nb1 0.00736 -0.00022 0.00381
Nb2 -0.00369 0.01376 -0.00512
Nb3 -0.23238 -0.06149 -0.02462
Nb4 0.01247 -0.00202 0.00553
O1 -0.02159 -0.00019 -0.00239
O2 -0.00164 0.00924 -0.00103
O3 0.01080 -0.00037 0.00126
O4 0.00321 -0.00439 -0.00298
O5 -0.00668 0.01357 0.00150
O6 0.01235 0.00638 0.01174
O7 -0.32582 0.10197 0.04111
O8 -0.01236 0.03252 0.00903
O9 0.01875 -0.00629 0.00673
O10 0.00101 0.00102 -0.00048
O11 0.01688 0.01315 -0.00057
O12 0.00062 0.00065 -0.00026
O13 -0.00065 0.00181 0.00034
O14 -0.03085 0.00161 0.00919
O15 -0.00237 0.00180 0.00125
O16 -0.00040 -0.00037 -0.00150
O17 -0.00285 -0.00026 -0.00073
O18 -0.00015 -0.00024 -0.00058
O19 0.00034 -0.00556 0.00468
O20 -0.04261 0.01292 -0.02090
O21 0.00118 0.00006 -0.00001
O22 0.00395 -0.00075 -0.00054
O23 -0.00588 -0.00653 -0.00119
O24 0.00009 -0.00277 0.00160
O25 -0.00045 0.00074 0.00203
O26 -0.00267 -0.00091 -0.00125
O27 0.04917 0.01006 0.00678
O28 0.01686 0.00130 -0.00319
O29 0.00113 0.00001 -0.00066
O30 0.00065 -0.00074 -0.00136
O31 0.00028 0.00134 -0.00154
O32 0.00116 -0.00222 -0.01273
O33 0.00021 0.00000 -0.00151
O34 -0.00076 0.00139 -0.00043
O35 0.00635 -0.00164 -0.00167
O36 0.00055 0.00159 0.00016
O37 -0.00125 -0.00342 0.00020
O38 -0.07831 -0.05530 -0.01806
O39 -0.00256 -0.00022 -0.00425
O40 0.00840 0.00983 0.00076
O41 -0.00041 0.00070 -0.00507
O42 -0.00055 0.00067 0.00465

V2 moved by 0.00253 0.01479 -0.00001; energy -89162.615076
V1 0.07137 0.05031 0.02190
V2 -0.05893 -0.44650 0.02531
V3 0.00018 0.01054 0.00377
V4 -0.00541 0.01886 -0.02406
V5 0.00164 0.00359 -0.00834
V6 -0.00105 -0.00342 0.00018
V7 -0.00142 0.01932 0.00374
V8 -0.00074 -0.00209 -0.00534
V9 0.00104 0.00826 -0.00076
V10 0.00020 -0.00539 0.00590
V11 -0.00267 0.00026 -0.01962
V12 -0.00952 0.13486 -0.08605
Sn1 -0.03395 0.04924 0.01515
Sn2 -0.00136 0.00491 -0.00777
Nb1 -0.00161 -0.00859 0.01134
Nb2 -0.00999 0.01309 -0.00051
Nb3 0.00907 -0.03966 0.00405
Nb4 0.00290 -0.02018 -0.00641
O1 0.02920 -0.00738 0.00418
O2 0.00322 -0.02167 0.00457
O3 -0.01510 -0.01560 -0.00498
O4 0.00085 -0.00406 -0.00857
O5 0.01376 -0.03534 -0.00311
O6 -0.00569 0.00696 -0.01040
O7 -0.01959 0.05379 0.00121
O8 -0.03897 -0.04491 -0.01713
O9 -0.00593 0.01446 -0.00523
O10 0.00064 0.00232 -0.00043
O11 -0.00819 0.00463 0.00464
O12 -0.00110 -0.00353 -0.00035
O13 0.00009 -0.00143 -0.00007
O14 0.00420 0.02665 0.02221
O15 0.00062 -0.00381 -0.00253
O16 0.00267 -0.00448 0.00750
O17 -0.00445 -0.00856 0.00255
O18 -0.00050 0.00025 0.00188
O19 0.00539 -0.00975 0.00455
O20 -0.00291 0.04176 -0.01541
O21 0.00289 0.00220 0.00139
O22 0.00195 -0.00041 0.00216
O23 0.00060 -0.00071 -0.00803
O24 0.00142 0.00447 -0.00016
O25 -0.00079 0.00096 0.00591
O26 0.00269 -0.00027 0.00258
O27 0.00038 0.04157 0.00446
O28 -0.00381 0.00512 0.00035
O29 -0.00032 0.00033 0.00169
O30 0.00008 -0.00318 0.00812
O31 -0.00182 -0.00403 0.00366
O32 -0.00322 0.00422 0.02669
O33 0.00074 -0.00250 0.00361
O34 -0.00033 0.00063 0.00279
O35 -0.00231 0.00101 -0.00075
O36 -0.00019 -0.00152 0.00041
O37 0.00093 0.00330 0.00032
O38 0.10346 0.19854 0.02831
O39 0.00216 -0.00396 -0.00693
O40 -0.01986 -0.02728 -0.00324
O41 -0.00219 0.00222 0.00196
O42 -0.00043 0.00158 0.00713

V2 moved by -0.00253 -0.01479 0.00001; energy -89162.614914
V1 -0.07108 -0.05255 -0.02264
V2 0.07592 0.47462 -0.02801
V3 -0.00106 -0.00932 -0.00222
V4 0.00573 -0.02059 0.02329
V5 -0.00334 -0.00392 0.00981
V6 0.00001 0.00256 -0.00036
V7 0.00175 -0.01966 -0.00127
V8 0.00162 0.00266 0.00404
V9 -0.00010 -0.00694 0.00085
V10 -0.00182 0.00400 -0.00751
V11 0.00262 0.00087 0.01879
V12 0.00842 -0.13621 0.08626
Sn1 0.03357 -0.04930 -0.01526
Sn2 0.00210 -0.00438 0.00820
Nb1 0.00256 0.00815 -0.01179
Nb2 0.00979 -0.01164 0.00200
Nb3 -0.00945 0.03888 -0.00484
Nb4 -0.00262 0.02079 0.00677
O1 -0.02952 0.00809 -0.00445
O2 -0.00341 0.02199 -0.00575
O3 0.01566 0.01479 0.00471
O4 -0.00018 0.00324 0.00659
O5 -0.01309 0.03442 0.00264
O6 0.00525 -0.00612 0.00898
O7 0.01840 -0.05319 -0.00091
O8 0.04072 0.04739 0.01716
O9 0.00607 -0.01333 0.00500
O10 0.00031 -0.00023 0.00009
O11 0.00765 -0.00373 -0.00405
O12 0.00073 0.00327 -0.00005
O13 -0.00156 0.00149 0.00029
O14 -0.00495 -0.02794 -0.02267
O15 -0.00013 0.00412 0.00271
O16 -0.00242 0.00363 -0.00674
O17 0.00389 0.00832 -0.00257
O18 0.00020 0.00050 -0.00150
O19 -0.00428 0.00886 -0.00483
O20 0.00254 -0.04197 0.01390
O21 -0.00392 -0.00197 -0.00131
O22 -0.00043 0.00003 -0.00259
O23 -0.00111 0.00034 0.00793
O24 -0.00083 -0.00555 0.00059
O25 0.00012 0.00008 -0.00434
O26 -0.00375 -0.00026 -0.00311
O27 -0.00091 -0.04219 -0.00417
O28 0.00377 -0.00523 -0.00088
O29 0.00079 0.00007 -0.00165
O30 0.00007 0.00237 -0.00798
O31 0.00099 0.00391 -0.00316
O32 0.00323 -0.00379 -0.02587
O33 -0.00060 0.00194 -0.00351
O34 0.00030 -0.00017 -0.00159
O35 0.00443 -0.00199 0.00035
O36 -0.00031 0.00209 -0.00071
O37 -0.00196 -0.00480 -0.00006
O38 -0.11675 -0.22453 -0.02688
O39 -0.00270 0.00461 0.00769
O40 0.01978 0.02653 0.00264
O41 0.00329 -0.00180 -0.00188
O42 0.00004 -0.00128 -0.00419

V2 moved by 0.00291 0.00333 0.01433; energy -89162.615981
V1 0.02252 0.02081 -0.00798
V2 -0.06842 -0.08099 -0.31604
V3 0.00117 -0.00271 0.00276
V4 0.01612 -0.07178 0.04488
V5 -0.00487 -0.00452 0.00115
V6 0.00835 -0.00006 0.01777
V7 -0.00072 0.00518 -0.00318
V8 -0.00028 -0.00636 0.01146
V9 -0.00510 0.00970 0.01137
V10 -0.00352 -0.00163 0.01960
V11 -0.00966 -0.02595 0.01781
V12 -0.00808 0.01938 -0.03624
Sn1 -0.01481 0.01764 -0.02169
Sn2 0.00482 0.01135 0.01287
Nb1 -0.03540 0.04796 0.14204
Nb2 0.00221 -0.00040 -0.00578
Nb3 0.01998 -0.00592 -0.02664
Nb4 -0.02307 0.04008 0.08257
O1 0.00607 0.00081 0.00423
O2 0.00212 -0.00927 0.01405
O3 -0.00331 -0.00405 0.00216
O4 -0.00060 0.00112 0.00350
O5 0.00350 -0.00954 0.00315
O6 -0.00686 0.00080 0.00530
O7 0.02416 0.00590 0.02357
O8 -0.00691 -0.00744 0.01539
O9 -0.00397 0.00131 0.00267
O10 0.00051 0.00067 -0.00174
O11 -0.00143 -0.00112 0.01108
O12 0.00159 0.00126 -0.00056
O13 -0.02595 -0.01891 -0.01081
O14 0.03039 -0.02542 0.02450
O15 -0.00148 -0.00026 -0.00106
O16 -0.00891 0.01437 -0.02311
O17 0.01654 0.01434 -0.00146
O18 0.00086 -0.00139 -0.00878
O19 -0.00313 0.00563 0.00712
O20 0.01724 0.00895 0.05593
O21 -0.01419 -0.00222 -0.00611
O22 -0.00938 0.00201 -0.00355
O23 -0.00055 -0.01305 -0.00242
O24 -0.00143 0.00779 -0.00692
O25 -0.00021 -0.00072 -0.02184
O26 -0.00116 0.00316 -0.00185
O27 -0.00411 0.01279 0.01981
O28 -0.00501 0.00275 0.00780
O29 0.00368 0.00098 -0.00117
O30 0.00073 -0.00144 0.00073
O31 -0.00283 -0.00004 -0.00150
O32 -0.00090 0.00770 0.01052
O33 0.00087 0.00042 -0.00844
O34 0.00564 -0.00657 -0.02571
O35 0.02745 -0.00217 -0.00464
O36 0.00115 -0.00175 -0.00307
O37 0.00979 0.03966 -0.02418
O38 0.02668 0.03721 0.04104
O39 0.00989 -0.01906 -0.00135
O40 -0.00303 -0.00659 0.00232
O41 0.01192 -0.00078 -0.00493
O42 0.00334 -0.00963 -0.03641

V2 moved by -0.00291 -0.00333 -0.01433; energy -89162.615974
V1 -0.02350 -0.02350 0.00677
V2 0.07328 0.07678 0.31842
V3 -0.00194 0.00389 -0.00085
V4 -0.01577 0.07077 -0.04591
V5 0.00312 0.00435 0.00051
V6 -0.00963 -0.00090 -0.01749
V7 0.00092 -0.00551 0.00623
V8 0.00117 0.00672 -0.01278
V9 0.00596 -0.00814 -0.01132
V10 0.00181 0.00037 -0.02138
V11 0.00935 0.02639 -0.01852
V12 0.00696 -0.01827 0.03472
Sn1 0.01529 -0.01823 0.02085
Sn2 -0.00403 -0.01043 -0.01272
Nb1 0.03503 -0.04651 -0.13804
Nb2 -0.00257 0.00193 0.00701
Nb3 -0.02026 0.00501 0.02574
Nb4 0.02375 -0.04011 -0.08284
O1 -0.00598 -0.00036 -0.00431
O2 -0.00224 0.00953 -0.01544
O3 0.00401 0.00321 -0.00239
O4 0.00125 -0.00196 -0.00561
O5 -0.00273 0.00852 -0.00328
O6 0.00654 -0.00009 -0.00621
O7 -0.02612 -0.00431 -0.02391
O8 0.00814 0.00793 -0.01558
O9 0.00390 -0.00011 -0.00287
O10 0.00048 0.00159 0.00126
O11 0.00099 0.00197 -0.01056
O12 -0.00201 -0.00158 0.00008
O13 0.02393 0.01844 0.01080
O14 -0.02991 0.02444 -0.01578
O15 0.00195 0.00048 0.00111
O16 0.00913 -0.01514 0.02359
O17 -0.01711 -0.01469 0.00139
O18 -0.00116 0.00214 0.00910
O19 0.00416 -0.00645 -0.00766
O20 -0.01907 -0.00480 -0.06923
O21 0.01337 0.00254 0.00622
O22 0.01106 -0.00251 0.00312
O23 0.00018 0.01305 0.00196
O24 0.00193 -0.00870 0.00726
O25 -0.00050 0.00167 0.02331
O26 0.00008 -0.00361 0.00137
O27 0.00479 -0.01331 -0.01984
O28 0.00500 -0.00286 -0.00864
O29 -0.00314 -0.00054 0.00122
O30 -0.00055 0.00056 -0.00029
O31 0.00196 -0.00009 0.00209
O32 0.00093 -0.00723 -0.00949
O33 -0.00072 -0.00100 0.00851
O34 -0.00556 0.00687 0.02667
O35 -0.02455 0.00110 0.00417
O36 -0.00165 0.00222 0.00280
O37 -0.01054 -0.04029 0.02387
O38 -0.02715 -0.03718 -0.04103
O39 -0.01025 0.01917 0.00241
O40 0.00287 0.00568 -0.00277
O41 -0.01094 0.00118 0.00491
O42 -0.00372 0.00993 0.03925

V3 moved by 0.01500 -0.00002 0.00000; energy -89162.615557
V1 0.01023 -0.00852 -0.00328
V2 0.00367 0.00043 0.00059
V3 -0.38730 0.01635 0.07313
V4 0.00589 -0.03851 -0.01893
V5 0.02467 0.07598 0.01150
V6 -0.01058 0.00312 -0.00296
V7 0.18941 -0.02686 0.00381
V8 0.00480 -0.00450 0.00632
V9 -0.00265 0.00288 0.00489
V10 -0.00111 -0.00134 -0.00006
V11 -0.01358 0.00432 -0.02094
V12 0.00357 0.00434 0.00594
Sn1 -0.00208 -0.00626 0.02060
Sn2 0.00225 0.00049 0.00014
Nb1 -0.00100 0.00349 0.00078
Nb2 -0.00390 0.00384 -0.01883
Nb3 -0.00303 0.00067 -0.00666
Nb4 0.00921 0.00544 -0.00435
O1 -0.00568 -0.00010 0.00052
O2 -0.01417 0.00883 -0.01857
O3 0.00241 -0.00415 -0.00020
O4 0.06367 -0.05083 -0.08540
O5 -0.00029 0.00021 -0.00183
O6 -0.00129 0.00163 -0.00073
O7 -0.00386 0.00089 0.00058
O8 -0.00314 0.00242 -0.00154
O9 0.00095 0.00187 0.00147
O10 0.02682 0.01506 -0.00695
O11 -0.00210 -0.00596 0.01123
O12 0.14512 0.04458 0.02162
O13 -0.00124 0.00014 -0.00004
O14 -0.00005 -0.00041 -0.00090
O15 -0.07047 0.02333 -0.00127
O16 0.01803 -0.00561 0.00861
O17 -0.02077 0.00531 0.00300
O18 -0.00794 0.00274 0.00059
O19 0.03974 -0.03002 0.01845
O20 -0.00023 0.00320 -0.00026
O21 0.00364 -0.00281 0.00078
O22 0.01729 -0.00560 -0.00017
O23 -0.01844 -0.02102 0.00805
O24 0.00073 0.00117 -0.00069
O25 -0.00075 0.00398 0.00359
O26 -0.00424 -0.00127 -0.00050
O27 0.00415 0.00556 -0.00066
O28 0.00072 0.00030 0.00391
O29 0.01095 -0.00218 -0.00095
O30 0.00173 -0.00185 0.00158
O31 0.00218 0.00370 0.00158
O32 -0.00052 0.00002 0.00028
O33 -0.00287 -0.00096 -0.00923
O34 0.00041 0.00007 -0.00331
O35 0.00220 -0.00076 -0.00044
O36 -0.00174 -0.00042 -0.00080
O37 -0.00110 -0.00516 0.00258
O38 -0.00115 -0.00205 -0.00100
O39 0.00065 -0.00033 -0.00139
O40 0.00343 -0.00451 -0.00291
O41 -0.01043 -0.01486 -0.00215
O42 -0.00083 0.00050 0.00179

V3 moved by -0.01500 0.00002 0.00000; energy -89162.615489
V1 -0.01132 0.00536 0.00245
V2 -0.00410 0.00053 -0.00112
V3 0.40250 -0.00276 -0.06762
V4 -0.00576 0.03649 0.01848
V5 -0.02651 -0.07660 -0.01010
V6 0.00849 -0.00531 0.00304
V7 -0.18556 0.02587 -0.00075
V8 -0.00389 0.00485 -0.00803
V9 0.00366 -0.00172 -0.00489
V10 -0.00048 0.00003 -0.00171
V11 0.01343 -0.00316 0.01977
V12 -0.00459 -0.00465 -0.00595
Sn1 0.00253 0.00528 -0.02101
Sn2 -0.00152 0.00003 0.00006
Nb1 0.00174 -0.00332 -0.00067
Nb2 0.00347 -0.00250 0.01901
Nb3 0.00434 -0.00115 0.00581
Nb4 -0.00884 -0.00479 0.00396
O1 0.00523 0.00064 -0.00064
O2 0.01373 -0.00829 0.01663
O3 -0.00186 0.00316 -0.00002
O4 -0.06233 0.04977 0.08409
O5 0.00094 -0.00088 0.00149
O6 0.00090 -0.00095 -0.00062
O7 0.00454 -0.00031 -0.00041
O8 0.00465 -0.00183 0.00139
O9 -0.00102 -0.00049 -0.00174
O10 -0.02607 -0.01215 0.00621
O11 0.00160 0.00667 -0.01067
O12 -0.16471 -0.05532 -0.02637
O13 -0.00031 -0.00019 0.00026
O14 -0.00017 -0.00010 0.00072
O15 0.07256 -0.02149 0.00156
O16 -0.01828 0.00494 -0.00746
O17 0.02007 -0.00530 -0.00303
O18 0.00754 -0.00185 0.00013
O19 -0.03894 0.02792 -0.01875
O20 0.00026 -0.00243 -0.00059
O21 -0.00399 0.00299 -0.00067
O22 -0.01562 0.00532 -0.00019
O23 0.01800 0.01977 -0.00812
O24 -0.00015 -0.00227 0.00116
O25 0.00010 -0.00296 -0.00190
O26 0.00312 0.00077 0.00005
O27 -0.00448 -0.00562 0.00099
O28 -0.00101 -0.00019 -0.00415
O29 -0.01046 0.00258 0.00110
O30 -0.00152 0.00099 -0.00114
O31 -0.00295 -0.00369 -0.00100
O32 0.00063 0.00028 0.00020
O33 0.00297 0.00052 0.00939
O34 -0.00040 0.00046 0.00412
O35 -0.00002 -0.00026 0.00005
O36 0.00117 0.00095 0.00053
O37 0.00009 0.00361 -0.00234
O38 0.00130 0.00291 0.00047
O39 -0.00124 0.00091 0.00243
O40 -0.00305 0.00385 0.00250
O41 0.01121 0.01522 0.00226
O42 0.00039 -0.00013 0.00136

V3 moved by 0.00253 0.01479 -0.00001; energy -89162.615277
V1 -0.00284 -0.00951 -0.00902
V2 -0.00416 0.01113 -0.00507
V3 -0.05375 -0.42501 -0.14460
V4 -0.04745 0.06218 0.04271
V5 0.02425 0.06656 0.01496
V6 0.05470 0.12641 -0.02055
V7 0.08200 -0.05103 0.00240
V8 0.00594 -0.00350 0.01072
V9 -0.00153 0.01623 -0.00029
V10 -0.00345 -0.00372 -0.00552
V11 0.00707 -0.01864 0.04252
V12 -0.00642 -0.00218 0.00765
Sn1 -0.00410 0.00274 -0.05111
Sn2 -0.00090 0.00580 0.00504
Nb1 0.00418 -0.01019 -0.00910
Nb2 -0.00097 -0.01501 0.05600
Nb3 0.00080 0.03586 0.01417
Nb4 0.00863 0.02808 -0.00340
O1 0.00879 0.00102 -0.00452
O2 -0.00604 0.01020 -0.00893
O3 -0.00282 0.01537 0.00190
O4 -0.04069 0.13159 0.15250
O5 -0.00092 0.00261 -0.00109
O6 0.00173 -0.00266 -0.00069
O7 0.00615 -0.00365 -0.00051
O8 0.01181 -0.00271 0.00524
O9 -0.00142 -0.00415 -0.00390
O10 -0.02801 0.00170 -0.03008
O11 -0.00081 -0.01312 0.01216
O12 0.08409 0.07308 0.02495
O13 -0.00122 -0.00114 0.00138
O14 -0.00014 -0.00027 0.00198
O15 -0.05992 0.02289 0.00180
O16 0.00026 0.01113 -0.03424
O17 0.01051 0.00617 -0.00078
O18 -0.00482 0.00343 -0.00148
O19 0.00441 0.04303 -0.01992
O20 0.00354 -0.01407 0.00487
O21 -0.03580 -0.00403 0.00195
O22 -0.00011 -0.02571 -0.00790
O23 0.00150 0.00263 0.00167
O24 0.00140 0.00561 -0.00283
O25 0.00450 -0.01910 -0.00866
O26 0.00161 -0.00128 -0.00384
O27 -0.00842 -0.01546 0.00218
O28 0.00220 -0.01708 -0.02786
O29 -0.00915 0.00359 -0.00248
O30 -0.00214 0.00231 -0.01116
O31 -0.00413 -0.00827 -0.00403
O32 0.00249 -0.00137 -0.00723
O33 -0.00134 -0.00353 -0.01001
O34 0.00172 -0.01282 0.02866
O35 0.00181 0.00012 0.00081
O36 0.00191 -0.00148 -0.00043
O37 0.00283 0.01686 -0.00243
O38 -0.00136 -0.00245 -0.00140
O39 -0.00041 -0.00069 0.00325
O40 -0.00496 0.01159 -0.00080
O41 -0.00147 -0.02512 -0.00323
O42 0.00085 -0.00098 0.00762

V3 moved by -0.00253 -0.01479 0.00001; energy -89162.615256
V1 0.00164 0.00683 0.00801
V2 0.00373 -0.01029 0.00455
V3 0.06115 0.42599 0.14414
V4 0.04867 -0.06419 -0.04358
V5 -0.02648 -0.06711 -0.01343
V6 -0.05558 -0.12577 0.02013
V7 -0.08121 0.05068 0.00052
V8 -0.00506 0.00412 -0.01206
V9 0.00243 -0.01486 0.00016
V10 0.00178 0.00235 0.00374
V11 -0.00720 0.01974 -0.04366
V12 0.00549 0.00168 -0.00794
Sn1 0.00482 -0.00366 0.05133
Sn2 0.00166 -0.00517 -0.00496
Nb1 -0.00337 0.01023 0.00897
Nb2 0.00059 0.01616 -0.05568
Nb3 0.00033 -0.03617 -0.01462
Nb4 -0.00837 -0.02813 0.00363
O1 -0.00922 -0.00046 0.00438
O2 0.00585 -0.00991 0.00771
O3 0.00346 -0.01651 -0.00206
O4 0.03894 -0.13127 -0.14800
O5 0.00157 -0.00331 0.00083
O6 -0.00206 0.00325 -0.00065
O7 -0.00536 0.00422 0.00067
O8 -0.01038 0.00318 -0.00538
O9 0.00139 0.00568 0.00349
O10 0.02805 0.00618 0.02481
O11 0.00040 0.01368 -0.01171
O12 -0.09221 -0.07535 -0.02729
O13 -0.00036 0.00109 -0.00113
O14 -0.00009 -0.00022 -0.00209
O15 0.06000 -0.02217 -0.00159
O16 -0.00020 -0.01194 0.03526
O17 -0.01123 -0.00665 0.00064
O18 0.00451 -0.00272 0.00171
O19 -0.00125 -0.04899 0.02221
O20 -0.00356 0.01489 -0.00578
O21 0.03495 0.00425 -0.00190
O22 0.00185 0.02515 0.00748
O23 -0.00173 -0.00273 -0.00223
O24 -0.00080 -0.00662 0.00326
O25 -0.00527 0.02020 0.01039
O26 -0.00278 0.00072 0.00336
O27 0.00806 0.01544 -0.00194
O28 -0.00239 0.01702 0.02729
O29 0.00965 -0.00316 0.00256
O30 0.00237 -0.00323 0.01158
O31 0.00332 0.00819 0.00464
O32 -0.00242 0.00169 0.00780
O33 0.00151 0.00295 0.01026
O34 -0.00170 0.01318 -0.02743
O35 0.00045 -0.00112 -0.00118
O36 -0.00243 0.00200 0.00018
O37 -0.00383 -0.01827 0.00272
O38 0.00153 0.00348 0.00090
O39 -0.00018 0.00124 -0.00217
O40 0.00521 -0.01228 0.00037
O41 0.00257 0.02551 0.00334
O42 -0.00122 0.00130 -0.00457

V3 moved by 0.00291 0.00333 0.01433; energy -89162.613927
V1 -0.00945 -0.01652 -0.00134
V2 -0.00169 0.00603 0.00000
V3 -0.00021 -0.25395 -0.58268
V4 -0.00747 0.00947 -0.05533
V5 0.01770 0.03944 -0.00345
V6 -0.02713 -0.03875 -0.01548
V7 0.07346 -0.01766 -0.01805
V8 0.00903 0.00481 0.01649
V9 0.00980 -0.00286 0.01524
V10 -0.00067 -0.00484 0.01047
V11 0.00693 -0.00678 0.07933
V12 0.00248 0.00673 0.01520
Sn1 0.01151 -0.02573 0.02963
Sn2 -0.00374 0.00388 0.01031
Nb1 -0.00069 -0.01023 0.02336
Nb2 -0.00184 0.00242 0.12007
Nb3 -0.00004 0.01924 -0.01655
Nb4 0.00072 0.00478 -0.01368
O1 0.01523 -0.00085 -0.00788
O2 -0.00301 0.00484 0.00100
O3 0.00953 0.01712 -0.01108
O4 -0.09641 0.21023 0.33617
O5 -0.00023 0.00352 -0.00795
O6 -0.00043 0.00418 -0.00862
O7 0.00490 -0.00348 -0.00050
O8 0.00022 0.00422 -0.00131
O9 -0.00435 -0.02024 -0.00270
O10 0.01665 0.00881 0.04852
O11 0.00051 -0.00287 0.01252
O12 0.06634 0.04762 0.05750
O13 0.00108 0.00145 -0.00185
O14 0.00149 -0.00325 -0.01287
O15 -0.05152 0.01148 0.01695
O16 0.00935 -0.01382 -0.03260
O17 -0.00864 0.00081 0.00661
O18 -0.00385 0.00058 0.00024
O19 -0.00405 0.01381 0.05982
O20 0.00080 -0.00255 0.01081
O21 0.01628 -0.00024 0.00225
O22 0.00562 -0.00359 0.00521
O23 -0.00388 -0.01481 0.01259
O24 0.00090 0.00423 -0.00445
O25 0.00135 0.00279 0.00783
O26 0.00378 -0.00307 -0.00716
O27 0.00086 0.00330 -0.00053
O28 -0.00207 0.00274 0.02742
O29 -0.01374 0.00078 -0.00676
O30 -0.00600 0.00924 -0.03099
O31 -0.00398 -0.01087 -0.00883
O32 0.00395 -0.00590 -0.01846
O33 -0.00223 -0.00358 -0.00580
O34 -0.00142 0.00341 -0.00915
O35 -0.00160 -0.00004 -0.00293
O36 -0.00245 0.00056 -0.00323
O37 0.00464 0.01855 -0.01373
O38 -0.00198 -0.00626 0.00034
O39 -0.00189 0.00357 -0.00943
O40 -0.02018 0.00029 -0.01293
O41 -0.00701 -0.00387 0.00137
O42 -0.00125 0.00170 0.00102

V3 moved by -0.00291 -0.00333 -0.01433; energy -89162.614037
V1 0.00803 0.01361 0.00014
V2 0.00119 -0.00499 -0.00073
V3 0.01447 0.23839 0.55658
V4 0.00790 -0.01081 0.05543
V5 -0.01954 -0.03956 0.00535
V6 0.02610 0.03822 0.01540
V7 -0.07279 0.01726 0.02084
V8 -0.00821 -0.00425 -0.01775
V9 -0.00890 0.00401 -0.01519
V10 -0.00100 0.00353 -0.01212
V11 -0.00672 0.00765 -0.08115
V12 -0.00330 -0.00720 -0.01556
Sn1 -0.01073 0.02432 -0.03013
Sn2 0.00453 -0.00336 -0.01000
Nb1 0.00149 0.01040 -0.02340
Nb2 0.00144 -0.00114 -0.11804
Nb3 0.00122 -0.01917 0.01599
Nb4 -0.00042 -0.00470 0.01389
O1 -0.01554 0.00141 0.00766
O2 0.00288 -0.00449 -0.00200
O3 -0.00884 -0.01787 0.01073
O4 0.08634 -0.19233 -0.31116
O5 0.00086 -0.00414 0.00769
O6 0.00011 -0.00357 0.00727
O7 -0.00402 0.00398 0.00068
O8 0.00129 -0.00372 0.00125
O9 0.00429 0.02155 0.00235
O10 -0.01620 -0.00569 -0.04889
O11 -0.00096 0.00335 -0.01189
O12 -0.07115 -0.04937 -0.05761
O13 -0.00268 -0.00151 0.00205
O14 -0.00172 0.00274 0.01276
O15 0.05150 -0.01095 -0.01636
O16 -0.00863 0.01220 0.03196
O17 0.00800 -0.00121 -0.00680
O18 0.00356 0.00014 -0.00001
O19 0.00514 -0.01518 -0.05965
O20 -0.00078 0.00326 -0.01152
O21 -0.01706 0.00048 -0.00216
O22 -0.00399 0.00318 -0.00569
O23 0.00363 0.01467 -0.01305
O24 -0.00031 -0.00530 0.00487
O25 -0.00205 -0.00181 -0.00636
O26 -0.00498 0.00256 0.00666
O27 -0.00130 -0.00344 0.00084
O28 0.00175 -0.00314 -0.02795
O29 0.01412 -0.00031 0.00691
O30 0.00617 -0.00999 0.03114
O31 0.00315 0.01093 0.00944
O32 -0.00389 0.00625 0.01913
O33 0.00240 0.00308 0.00586
O34 0.00141 -0.00301 0.01014
O35 0.00387 -0.00097 0.00253
O36 0.00198 0.00000 0.00292
O37 -0.00567 -0.02014 0.01406
O38 0.00213 0.00713 -0.00078
O39 0.00130 -0.00297 0.01046
O40 0.02022 -0.00086 0.01233
O41 0.00805 0.00427 -0.00124
O42 0.00088 -0.00142 0.00186

V4 moved by 0.01500 -0.00002 0.00000; energy -89162.616270
V1 0.01162 -0.00704 0.00537
V2 -0.00294 -0.00468 0.01777
V3 0.00553 -0.04907 0.00319
V4 -0.29810 0.03876 0.02172
V5 0.16732 -0.04733 -0.01939
V6 0.00153 0.01883 0.00235
V7 0.02961 0.08162 0.00900
V8 0.01174 -0.00385 -0.01333
V9 0.00950 0.00225 0.00198
V10 0.00218 -0.00027 -0.00518
V11 0.00414 -0.00930 0.03529
V12 -0.00585 -0.00017 0.00895
Sn1 -0.00773 0.00306 -0.01938
Sn2 -0.00650 0.00308 -0.01271
Nb1 -0.00224 -0.00402 0.00762
Nb2 0.00253 -0.00132 -0.00528
Nb3 0.00820 0.00362 -0.00719
Nb4 0.00729 -0.02566 -0.00532
O1 -0.00268 0.00051 -0.00079
O2 -0.00476 -0.00280 -0.01748
O3 -0.00540 0.00038 0.00270
O4 -0.00141 0.00508 0.00585
O5 0.00018 -0.00039 -0.00115
O6 -0.00137 0.00087 0.00094
O7 -0.00420 0.00069 -0.00007
O8 0.00254 -0.00139 -0.00363
O9 -0.00048 0.00037 0.00067
O10 0.00023 0.00465 -0.00115
O11 -0.01219 0.00334 0.00850
O12 -0.02062 0.00518 0.00007
O13 0.00234 0.00332 0.00250
O14 0.00179 -0.00171 -0.00636
O15 0.02069 -0.00495 -0.00214
O16 0.01941 -0.01466 -0.01469
O17 0.11743 0.03722 0.01955
O18 -0.00507 0.00027 0.01691
O19 0.03021 -0.01353 -0.02167
O20 0.02145 -0.00825 -0.00887
O21 0.00992 -0.00093 -0.00049
O22 -0.07334 0.01303 0.00488
O23 -0.00950 -0.01590 0.00667
O24 -0.00056 -0.00255 0.00140
O25 0.01945 -0.01022 -0.00949
O26 0.00283 -0.00245 0.00116
O27 0.00074 -0.00467 0.00193
O28 -0.00161 -0.00155 0.00413
O29 -0.00917 0.00240 -0.00100
O30 -0.00082 -0.00040 0.00205
O31 0.00083 -0.00670 -0.00433
O32 0.00190 -0.00110 -0.00588
O33 -0.01242 0.00571 -0.00386
O34 -0.00099 -0.00110 -0.00352
O35 -0.00204 -0.00006 -0.00016
O36 -0.00565 -0.00027 0.00116
O37 0.00220 0.00982 -0.00602
O38 0.00183 0.00528 -0.00363
O39 -0.00098 0.00021 0.00066
O40 0.00446 0.00395 0.00278
O41 -0.02135 -0.00823 -0.00054
O42 -0.00169 0.00303 0.00694

V4 moved by -0.01500 0.00002 0.00000; energy -89162.616340
V1 -0.01297 0.00420 -0.00625
V2 0.00254 0.00573 -0.01910
V3 -0.00602 0.05071 -0.00146
V4 0.28311 -0.04932 -0.02563
V5 -0.17148 0.04796 0.02109
V6 -0.00265 -0.02056 -0.00260
V7 -0.02876 -0.08111 -0.00614
V8 -0.01082 0.00448 0.01164
V9 -0.00863 -0.00100 -0.00217
V10 -0.00384 -0.00107 0.00356
V11 -0.00410 0.01033 -0.03601
V12 0.00483 -0.00017 -0.00925
Sn1 0.00846 -0.00406 0.01912
Sn2 0.00728 -0.00258 0.01334
Nb1 0.00312 0.00398 -0.00770
Nb2 -0.00288 0.00261 0.00678
Nb3 -0.00715 -0.00400 0.00678
Nb4 -0.00740 0.02629 0.00538
O1 0.00253 0.00002 0.00057
O2 0.00462 0.00305 0.01628
O3 0.00611 -0.00116 -0.00298
O4 0.00202 -0.00585 -0.00786
O5 0.00049 -0.00029 0.00084
O6 0.00104 -0.00021 -0.00239
O7 0.00525 -0.00016 0.00032
O8 -0.00099 0.00202 0.00343
O9 0.00039 0.00095 -0.00102
O10 0.00077 -0.00234 0.00074
O11 0.01183 -0.00274 -0.00812
O12 0.02019 -0.00562 -0.00056
O13 -0.00394 -0.00342 -0.00230
O14 -0.00205 0.00126 0.00637
O15 -0.02057 0.00507 0.00221
O16 -0.01895 0.01440 0.01521
O17 -0.10075 -0.02993 -0.01697
O18 0.00467 0.00035 -0.01635
O19 -0.02905 0.01355 0.02185
O20 -0.02114 0.00886 0.00863
O21 -0.01112 0.00123 0.00063
O22 0.07386 -0.01465 -0.00571
O23 0.00912 0.01545 -0.00707
O24 0.00114 0.00150 -0.00097
O25 -0.01981 0.01106 0.01088
O26 -0.00387 0.00200 -0.00166
O27 -0.00123 0.00470 -0.00165
O28 0.00137 0.00158 -0.00482
O29 0.00961 -0.00199 0.00110
O30 0.00099 -0.00041 -0.00184
O31 -0.00177 0.00660 0.00491
O32 -0.00179 0.00139 0.00637
O33 0.01266 -0.00636 0.00423
O34 0.00103 0.00158 0.00483
O35 0.00427 -0.00094 -0.00023
O36 0.00530 0.00080 -0.00151
O37 -0.00319 -0.01119 0.00621
O38 -0.00172 -0.00452 0.00322
O39 0.00036 0.00039 0.00038
O40 -0.00443 -0.00457 -0.00326
O41 0.02283 0.00888 0.00072
O42 0.00133 -0.00280 -0.00401

V4 moved by 0.00253 0.01479 -0.00001; energy -89162.615934
V1 -0.00067 -0.01476 0.00430
V2 -0.00421 0.01980 -0.07432
V3 -0.03642 0.06159 0.00334
V4 -0.00858 -0.34273 -0.04016
V5 0.07617 -0.05328 -0.01237
V6 0.02061 0.02747 0.00450
V7 0.04110 0.06602 0.01098
V8 -0.00323 -0.00791 -0.01603
V9 -0.00619 -0.00994 0.00121
V10 -0.00077 0.00692 0.00532
V11 -0.01447 0.01185 -0.06922
V12 0.00197 0.01438 -0.00733
Sn1 0.00200 -0.01546 0.02241
Sn2 0.00509 -0.01469 0.03059
Nb1 0.00536 0.01132 -0.01303
Nb2 -0.00020 0.00951 0.00646
Nb3 -0.00283 -0.00267 -0.00985
Nb4 -0.03232 0.08533 0.01183
O1 0.00122 -0.00218 -0.00005
O2 -0.00288 -0.00126 -0.01413
O3 0.00513 0.00001 -0.00460
O4 0.00348 -0.00856 -0.01192
O5 0.00056 0.00056 -0.00071
O6 -0.00104 0.00384 0.00009
O7 0.01642 -0.00309 0.00576
O8 0.00119 0.01073 0.00071
O9 -0.00090 -0.00739 0.00289
O10 -0.00501 -0.02446 0.00742
O11 -0.00484 0.00863 0.00314
O12 0.00435 0.00564 0.00258
O13 -0.00448 -0.00581 -0.00454
O14 -0.00311 0.00546 0.01843
O15 -0.00779 -0.00674 -0.00197
O16 -0.00275 0.03303 0.02571
O17 0.05934 0.05243 0.01268
O18 -0.00270 0.00138 0.01272
O19 -0.01227 0.03185 0.01005
O20 -0.00321 0.04806 0.01430
O21 -0.01445 -0.00718 -0.00107
O22 -0.05104 0.02329 0.00384
O23 -0.00946 -0.03696 0.01256
O24 -0.00077 -0.00975 0.00350
O25 -0.01233 0.05129 0.02172
O26 -0.00022 0.00899 0.00332
O27 -0.00474 0.00895 0.00521
O28 -0.00177 -0.00198 0.00249
O29 0.01550 -0.00306 0.00406
O30 -0.00042 0.00274 0.00111
O31 -0.00169 0.01703 0.00343
O32 -0.00210 0.00176 0.01090
O33 -0.00477 0.01018 -0.00299
O34 -0.00076 0.00062 -0.00371
O35 0.00206 -0.00170 -0.00050
O36 0.00863 0.00177 -0.00406
O37 -0.00500 -0.02362 0.01138
O38 -0.00513 -0.02305 0.00894
O39 0.00030 0.00152 0.00025
O40 -0.00375 -0.00603 -0.00480
O41 0.00614 -0.00234 0.00010
O42 0.00264 -0.00731 -0.01284

V4 moved by -0.00253 -0.01479 0.00001; energy -89162.615947
V1 -0.00055 0.01186 -0.00541
V2 0.00385 -0.01909 0.07446
V3 0.03529 -0.06065 -0.00118
V4 0.00291 0.34347 0.03876
V5 -0.07884 0.05369 0.01396
V6 -0.02211 -0.02865 -0.00475
V7 -0.04039 -0.06635 -0.00809
V8 0.00428 0.00843 0.01465
V9 0.00712 0.01132 -0.00122
V10 -0.00089 -0.00830 -0.00706
V11 0.01440 -0.01083 0.06854
V12 -0.00300 -0.01489 0.00713
Sn1 -0.00138 0.01459 -0.02297
Sn2 -0.00435 0.01534 -0.03052
Nb1 -0.00458 -0.01134 0.01306
Nb2 -0.00013 -0.00830 -0.00505
Nb3 0.00389 0.00254 0.00923
Nb4 0.03344 -0.08602 -0.01234
O1 -0.00144 0.00275 -0.00017
O2 0.00272 0.00166 0.01286
O3 -0.00446 -0.00076 0.00439
O4 -0.00289 0.00793 0.01002
O5 0.00009 -0.00122 0.00043
O6 0.00071 -0.00323 -0.00149
O7 -0.01556 0.00367 -0.00565
O8 0.00027 -0.01027 -0.00090
O9 0.00081 0.00871 -0.00321
O10 0.00604 0.02689 -0.00788
O11 0.00446 -0.00815 -0.00242
O12 -0.00481 -0.00589 -0.00308
O13 0.00292 0.00575 0.00479
O14 0.00289 -0.00599 -0.01859
O15 0.00801 0.00703 0.00202
O16 0.00113 -0.03035 -0.02757
O17 -0.05398 -0.05191 -0.01205
O18 0.00237 -0.00059 -0.01235
O19 0.01204 -0.03130 -0.00915
O20 0.00489 -0.05248 -0.01179
O21 0.01368 0.00753 0.00125
O22 0.05330 -0.02432 -0.00427
O23 0.00911 0.03675 -0.01303
O24 0.00137 0.00878 -0.00310
O25 0.01300 -0.05189 -0.02248
O26 -0.00092 -0.00954 -0.00381
O27 0.00443 -0.00905 -0.00501
O28 0.00155 0.00189 -0.00305
O29 -0.01514 0.00347 -0.00402
O30 0.00059 -0.00356 -0.00091
O31 0.00084 -0.01719 -0.00286
O32 0.00222 -0.00146 -0.01049
O33 0.00492 -0.01078 0.00308
O34 0.00080 -0.00026 0.00495
O35 0.00017 0.00070 0.00011
O36 -0.00911 -0.00127 0.00374
O37 0.00405 0.02233 -0.01121
O38 0.00529 0.02403 -0.00948
O39 -0.00090 -0.00095 0.00078
O40 0.00385 0.00547 0.00435
O41 -0.00518 0.00263 0.00004
O42 -0.00304 0.00761 0.01599

V4 moved by 0.00291 0.00333 0.01433; energy -89162.615960
V1 0.01002 -0.00177 0.01065
V2 0.00317 -0.01982 0.03567
V3 -0.02536 0.05142 -0.06051
V4 -0.02493 -0.11272 -0.32004
V5 0.05731 -0.03426 -0.02939
V6 0.01377 0.02021 -0.01217
V7 0.02456 0.04652 -0.00635
V8 -0.00437 -0.01049 -0.00391
V9 0.00204 0.00166 0.00803
V10 -0.00257 0.00047 0.01214
V11 0.00908 -0.02351 0.04517
V12 0.00304 0.00099 0.01366
Sn1 -0.00352 -0.00080 0.04710
Sn2 -0.00074 -0.00054 0.05627
Nb1 0.00430 -0.00072 0.01635
Nb2 -0.00038 0.00358 0.01595
Nb3 -0.00338 -0.00529 -0.00147
Nb4 -0.01621 0.06674 -0.06698
O1 -0.00074 -0.00002 -0.00213
O2 -0.00180 -0.00379 -0.00603
O3 0.00263 -0.00304 -0.00613
O4 0.00358 -0.00527 -0.00125
O5 0.00017 -0.00018 -0.00904
O6 -0.00146 0.00347 -0.01030
O7 -0.00403 0.00131 -0.00316
O8 -0.01042 0.00055 -0.01011
O9 0.00002 0.00142 -0.00208
O10 -0.00561 -0.01902 0.01245
O11 -0.00264 0.00288 0.00653
O12 0.00713 0.00624 0.00957
O13 -0.00371 -0.00712 -0.00668
O14 0.00113 -0.00258 -0.01428
O15 -0.00608 -0.00565 0.00403
O16 -0.00010 -0.00117 0.03151
O17 0.04273 0.02374 0.03599
O18 -0.00238 0.00258 0.01463
O19 -0.01004 0.00145 0.07561
O20 -0.00053 0.00069 0.04587
O21 -0.01237 -0.00616 0.00658
O22 -0.03500 0.01100 0.01970
O23 -0.00894 -0.02863 0.01655
O24 0.00067 0.00125 -0.00184
O25 -0.00689 0.01967 0.08994
O26 0.00929 0.00897 -0.00556
O27 0.00630 0.00662 -0.00495
O28 -0.00038 0.00096 0.01058
O29 -0.00766 0.00270 -0.00295
O30 -0.00163 0.00228 -0.01024
O31 -0.00850 0.00213 -0.00893
O32 0.00156 -0.00247 -0.01070
O33 -0.00220 0.00322 0.00120
O34 -0.00063 -0.00320 0.00088
O35 0.00038 -0.00041 -0.00228
O36 0.00593 -0.00105 -0.00594
O37 0.00201 0.01126 -0.00714
O38 0.00155 0.00749 -0.00492
O39 0.00000 0.00028 -0.00820
O40 -0.00353 -0.00600 -0.00678
O41 0.00414 -0.00270 0.00722
O42 0.00228 -0.00540 0.00261

V4 moved by -0.00291 -0.00333 -0.01433; energy -89162.615955
V1 -0.01108 -0.00103 -0.01177
V2 -0.00351 0.02051 -0.03660
V3 0.02460 -0.05027 0.06207
V4 0.02302 0.11266 0.32307
V5 -0.05990 0.03456 0.03087
V6 -0.01506 -0.02127 0.01211
V7 -0.02421 -0.04708 0.00905
V8 0.00547 0.01118 0.00267
V9 -0.00114 -0.00033 -0.00804
V10 0.00093 -0.00189 -0.01382
V11 -0.00918 0.02494 -0.04584
V12 -0.00400 -0.00134 -0.01402
Sn1 0.00395 -0.00005 -0.04688
Sn2 0.00157 0.00104 -0.05714
Nb1 -0.00355 0.00062 -0.01638
Nb2 0.00003 -0.00227 -0.01460
Nb3 0.00443 0.00503 0.00072
Nb4 0.01675 -0.06710 0.06777
O1 0.00055 0.00056 0.00193
O2 0.00167 0.00411 0.00493
O3 -0.00194 0.00225 0.00591
O4 -0.00298 0.00461 -0.00058
O5 0.00048 -0.00052 0.00880
O6 0.00111 -0.00281 0.00893
O7 0.00493 -0.00076 0.00337
O8 0.01168 0.00002 0.00980
O9 -0.00012 -0.00015 0.00179
O10 0.00661 0.02133 -0.01287
O11 0.00227 -0.00235 -0.00583
O12 -0.00746 -0.00655 -0.01006
O13 0.00216 0.00714 0.00696
O14 -0.00138 0.00213 0.01429
O15 0.00635 0.00591 -0.00394
O16 0.00001 0.00143 -0.03167
O17 -0.04069 -0.02346 -0.03661
O18 0.00209 -0.00188 -0.01440
O19 0.00800 0.00109 -0.07202
O20 0.00085 -0.00094 -0.04598
O21 0.01156 0.00658 -0.00656
O22 0.03726 -0.01160 -0.02023
O23 0.00863 0.02850 -0.01714
O24 -0.00009 -0.00224 0.00224
O25 0.00890 -0.02387 -0.09495
O26 -0.01056 -0.00969 0.00512
O27 -0.00661 -0.00654 0.00521
O28 0.00010 -0.00102 -0.01109
O29 0.00811 -0.00230 0.00299
O30 0.00181 -0.00312 0.01047
O31 0.00779 -0.00241 0.00958
O32 -0.00145 0.00275 0.01119
O33 0.00234 -0.00386 -0.00111
O34 0.00068 0.00362 0.00027
O35 0.00186 -0.00059 0.00188
O36 -0.00643 0.00159 0.00565
O37 -0.00299 -0.01262 0.00731
O38 -0.00141 -0.00667 0.00451
O39 -0.00061 0.00032 0.00923
O40 0.00359 0.00534 0.00629
O41 -0.00311 0.00308 -0.00719
O42 -0.00267 0.00570 0.00033

V5 moved by 0.01500 -0.00002 0.00000; energy -89162.615517
V1 -0.00618 0.00072 -0.00472
V2 0.00333 0.00234 -0.00557
V3 0.02484 0.02192 0.01010
V4 0.16911 0.04891 0.01511
V5 -0.39883 0.06090 0.02023
V6 -0.03600 -0.06083 -0.00479
V7 -0.01386 -0.03330 -0.00580
V8 0.00006 -0.01021 0.01279
V9 -0.01210 0.00782 -0.00144
V10 -0.00244 -0.00209 0.00485
V11 0.00291 0.00675 -0.00895
V12 0.00097 -0.00062 -0.00248
Sn1 0.00361 0.00018 0.00320
Sn2 0.00605 0.00113 0.00250
Nb1 0.00161 -0.00074 -0.00518
Nb2 -0.00162 -0.00132 0.00734
Nb3 -0.00756 -0.00029 0.01607
Nb4 0.03376 0.02381 0.00678
O1 0.00115 0.00024 -0.00024
O2 0.00211 0.00048 0.00516
O3 0.00177 0.00029 -0.00082
O4 0.00025 -0.00294 -0.00744
O5 0.00059 -0.00097 -0.00057
O6 0.00023 -0.00020 -0.00364
O7 0.00183 0.00007 0.00101
O8 0.00020 0.00089 0.00203
O9 0.00096 0.00379 -0.00245
O10 0.00666 0.00729 -0.00287
O11 0.02375 0.00121 -0.00686
O12 0.01104 0.00413 -0.00031
O13 -0.00272 -0.00040 -0.00027
O14 -0.00068 0.00013 0.00184
O15 -0.00811 0.00315 0.00146
O16 -0.01022 -0.00506 0.00286
O17 -0.05852 -0.00343 -0.00483
O18 0.00153 0.00222 -0.00292
O19 -0.01360 -0.00255 -0.00054
O20 -0.01087 -0.00400 0.00331
O21 -0.00785 0.00541 0.00126
O22 0.23974 -0.08646 -0.04413
O23 0.00286 -0.00013 -0.00038
O24 0.00128 0.00235 -0.00174
O25 -0.01451 -0.00166 -0.00249
O26 -0.00465 -0.00087 -0.00221
O27 -0.00185 -0.00020 -0.00163
O28 0.00526 0.00394 -0.01193
O29 0.00472 -0.00014 0.00063
O30 0.00042 -0.00037 -0.00483
O31 -0.00094 -0.00098 0.00361
O32 -0.00044 0.00024 0.00126
O33 0.02558 0.00064 0.01402
O34 0.00419 0.00365 0.00951
O35 0.00391 -0.00057 -0.00041
O36 0.00084 -0.00035 -0.00107
O37 -0.00144 -0.00242 0.00175
O38 -0.00064 -0.00049 0.00053
O39 0.00082 -0.00043 -0.00011
O40 -0.00136 -0.00059 -0.00088
O41 0.02969 0.01275 0.00040
O42 -0.00065 -0.00273 -0.00509

V5 moved by -0.01500 0.00002 0.00000; energy -89162.615662
V1 0.00528 -0.00392 0.00345
V2 -0.00376 -0.00146 0.00512
V3 -0.02615 -0.02063 -0.00850
V4 -0.16977 -0.05060 -0.01574
V5 0.37326 -0.04968 -0.01379
V6 0.03471 0.05908 0.00456
V7 0.01484 0.03394 0.00872
V8 0.00104 0.01054 -0.01420
V9 0.01287 -0.00633 0.00139
V10 0.00079 0.00073 -0.00665
V11 -0.00300 -0.00557 0.00808
V12 -0.00196 0.00016 0.00231
Sn1 -0.00302 -0.00118 -0.00353
Sn2 -0.00526 -0.00057 -0.00244
Nb1 -0.00083 0.00079 0.00511
Nb2 0.00133 0.00262 -0.00594
Nb3 0.00848 0.00066 -0.01686
Nb4 -0.03333 -0.02397 -0.00675
O1 -0.00142 0.00032 0.00001
O2 -0.00236 -0.00015 -0.00666
O3 -0.00100 -0.00104 0.00059
O4 0.00038 0.00222 0.00554
O5 -0.00002 0.00040 0.00036
O6 -0.00058 0.00081 0.00241
O7 -0.00112 0.00047 -0.00083
O8 0.00113 -0.00033 -0.00221
O9 -0.00109 -0.00264 0.00226
O10 -0.00572 -0.00505 0.00246
O11 -0.02368 -0.00090 0.00749
O12 -0.01119 -0.00427 -0.00014
O13 0.00114 0.00037 0.00053
O14 0.00046 -0.00065 -0.00199
O15 0.00856 -0.00296 -0.00138
O16 0.01042 0.00408 -0.00218
O17 0.05531 0.00402 0.00524
O18 -0.00191 -0.00145 0.00354
O19 0.01455 0.00155 -0.00006
O20 0.01091 0.00479 -0.00418
O21 0.00701 -0.00504 -0.00115
O22 -0.21269 0.07444 0.03902
O23 -0.00335 -0.00027 -0.00002
O24 -0.00069 -0.00336 0.00215
O25 0.01382 0.00271 0.00413
O26 0.00350 0.00028 0.00173
O27 0.00158 0.00016 0.00191
O28 -0.00543 -0.00387 0.01112
O29 -0.00418 0.00053 -0.00057
O30 -0.00023 -0.00043 0.00499
O31 0.00010 0.00088 -0.00292
O32 0.00055 0.00006 -0.00077
O33 -0.02480 -0.00130 -0.01402
O34 -0.00413 -0.00317 -0.00824
O35 -0.00165 -0.00043 0.00003
O36 -0.00138 0.00085 0.00080
O37 0.00043 0.00097 -0.00153
O38 0.00082 0.00144 -0.00101
O39 -0.00138 0.00097 0.00114
O40 0.00147 -0.00002 0.00040
O41 -0.02788 -0.01266 -0.00049
O42 0.00022 0.00308 0.00818

V5 moved by 0.00253 0.01479 -0.00001; energy -89162.616048
V1 0.00291 -0.01696 -0.00110
V2 0.00425 0.00389 -0.00725
V3 0.07980 0.05850 0.01544
V4 -0.01864 -0.03793 -0.01316
V5 -0.01123 -0.32746 -0.01075
V6 -0.02708 0.04964 0.00685
V7 -0.02387 0.03491 0.00507
V8 -0.00607 0.00739 -0.02183
V9 0.00333 -0.01645 0.00341
V10 0.00017 0.00201 0.01042
V11 0.00443 0.00396 -0.00990
V12 0.00040 0.00344 0.00101
Sn1 0.00167 -0.00656 0.00727
Sn2 0.00022 -0.00491 0.00440
Nb1 0.00015 0.00388 0.00217
Nb2 0.00082 0.00397 0.01353
Nb3 -0.00595 0.00751 -0.02460
Nb4 0.06743 0.04737 0.00834
O1 0.00162 -0.00032 -0.00123
O2 0.00206 -0.00013 -0.00726
O3 0.00332 0.00354 -0.00186
O4 0.00040 -0.01187 -0.02087
O5 -0.00096 0.00298 0.00120
O6 -0.00112 0.00217 -0.00042
O7 -0.00252 -0.00023 0.00267
O8 -0.00215 0.00321 -0.00048
O9 -0.00063 -0.00650 0.00130
O10 -0.00504 -0.03358 0.01146
O11 0.00415 0.03618 0.00091
O12 -0.01953 0.05127 -0.00370
O13 -0.00221 0.00055 -0.00153
O14 -0.00023 0.00001 0.00062
O15 -0.00826 -0.00164 0.00185
O16 -0.00376 0.00408 0.00758
O17 0.01837 0.01925 0.00264
O18 0.00103 0.00123 0.00839
O19 -0.00883 0.01361 -0.00410
O20 -0.00473 0.00644 0.00465
O21 -0.00680 -0.00046 0.00021
O22 -0.03177 0.03929 0.00947
O23 -0.00299 -0.03138 0.01166
O24 -0.00049 -0.00676 0.00129
O25 -0.00687 0.01287 -0.00012
O26 0.00158 0.00116 0.00092
O27 0.00233 0.00326 0.00111
O28 0.00233 -0.00107 0.00930
O29 -0.00141 -0.00057 0.00227
O30 -0.00101 0.00131 0.00006
O31 -0.00137 0.00422 0.00052
O32 0.00007 0.00007 0.00078
O33 0.00091 0.03729 -0.00029
O34 0.00273 -0.00083 -0.00905
O35 0.00291 -0.00105 -0.00162
O36 0.00275 0.00380 -0.00067
O37 -0.00186 -0.00704 0.00234
O38 -0.00105 -0.00523 0.00174
O39 -0.00189 0.00380 0.00119
O40 -0.00272 -0.00086 -0.00273
O41 0.00117 0.04977 -0.00157
O42 -0.00023 -0.00799 -0.01797

V5 moved by -0.00253 -0.01479 0.00001; energy -89162.616056
V1 -0.00412 0.01374 0.00003
V2 -0.00477 -0.00291 0.00671
V3 -0.07938 -0.05666 -0.01358
V4 0.01829 0.03627 0.01247
V5 0.01109 0.32685 0.01248
V6 0.02715 -0.05045 -0.00718
V7 0.02337 -0.03486 -0.00215
V8 0.00699 -0.00736 0.02035
V9 -0.00234 0.01807 -0.00337
V10 -0.00183 -0.00337 -0.01230
V11 -0.00441 -0.00306 0.00921
V12 -0.00139 -0.00389 -0.00113
Sn1 -0.00102 0.00553 -0.00769
Sn2 0.00050 0.00555 -0.00418
Nb1 0.00064 -0.00385 -0.00219
Nb2 -0.00110 -0.00267 -0.01196
Nb3 0.00710 -0.00724 0.02388
Nb4 -0.06799 -0.04772 -0.00846
O1 -0.00185 0.00088 0.00099
O2 -0.00214 0.00049 0.00580
O3 -0.00259 -0.00430 0.00158
O4 0.00015 0.01111 0.01888
O5 0.00154 -0.00357 -0.00147
O6 0.00078 -0.00154 -0.00085
O7 0.00336 0.00075 -0.00254
O8 0.00355 -0.00263 0.00037
O9 0.00052 0.00772 -0.00154
O10 0.00584 0.03547 -0.01174
O11 -0.00446 -0.03562 -0.00035
O12 0.02115 -0.04237 0.00448
O13 0.00065 -0.00062 0.00178
O14 0.00002 -0.00053 -0.00078
O15 0.00878 0.00194 -0.00173
O16 0.00387 -0.00473 -0.00693
O17 -0.01788 -0.01977 -0.00282
O18 -0.00131 -0.00032 -0.00775
O19 0.00968 -0.01420 0.00353
O20 0.00492 -0.00580 -0.00545
O21 0.00571 0.00066 -0.00010
O22 0.03245 -0.03897 -0.00983
O23 0.00267 0.03114 -0.01216
O24 0.00109 0.00580 -0.00089
O25 0.00632 -0.01203 0.00178
O26 -0.00272 -0.00168 -0.00145
O27 -0.00266 -0.00332 -0.00082
O28 -0.00274 0.00083 -0.00993
O29 0.00187 0.00101 -0.00219
O30 0.00119 -0.00210 0.00002
O31 0.00058 -0.00424 -0.00001
O32 0.00005 0.00022 -0.00035
O33 -0.00065 -0.03785 0.00038
O34 -0.00282 0.00114 0.01029
O35 -0.00069 0.00005 0.00125
O36 -0.00330 -0.00333 0.00038
O37 0.00087 0.00567 -0.00215
O38 0.00123 0.00617 -0.00223
O39 0.00131 -0.00326 -0.00016
O40 0.00280 0.00026 0.00224
O41 -0.00380 -0.05884 0.00035
O42 -0.00013 0.00837 0.02119

V5 moved by 0.00291 0.00333 0.01433; energy -89162.616476
V1 -0.02261 0.02842 0.04928
V2 -0.00605 -0.00616 0.00073
V3 0.03219 0.02911 -0.00367
V4 0.00263 -0.01089 -0.02506
V5 -0.04637 -0.07935 -0.25280
V6 -0.01105 0.02132 -0.02459
V7 -0.01346 0.01837 -0.02503
V8 0.01987 -0.06385 0.03690
V9 -0.01509 0.02932 0.04664
V10 -0.00370 -0.00880 0.01823
V11 -0.00729 -0.00627 -0.00201
V12 -0.00034 0.00224 0.00746
Sn1 0.00426 0.00497 0.01262
Sn2 0.00734 0.00634 0.01203
Nb1 -0.00126 0.00206 0.01287
Nb2 -0.00073 -0.00456 0.02254
Nb3 0.01833 -0.06901 0.04061
Nb4 0.02861 0.02390 -0.01126
O1 0.00028 -0.00003 -0.00193
O2 0.00528 -0.00849 0.00613
O3 -0.00612 -0.00738 -0.00784
O4 0.00146 -0.00387 -0.00538
O5 0.00372 -0.00681 -0.01361
O6 -0.00100 0.00582 -0.02484
O7 0.01257 0.00414 -0.00164
O8 0.01209 0.00163 -0.00396
O9 0.00343 0.01841 -0.01425
O10 -0.00189 -0.01534 0.00748
O11 -0.00226 0.02142 0.03797
O12 -0.00526 0.00899 0.02516
O13 -0.00176 -0.00132 -0.00216
O14 0.00075 -0.00227 -0.01230
O15 -0.00160 -0.00038 0.00361
O16 0.00023 0.00077 0.01274
O17 0.00587 0.00463 0.01656
O18 -0.00413 0.01079 0.01585
O19 -0.00775 0.00328 0.00652
O20 -0.00116 0.00133 0.00999
O21 -0.00554 -0.00015 0.00390
O22 0.00027 0.00594 0.01620
O23 -0.00169 -0.01565 0.00859
O24 0.00466 0.01805 -0.01139
O25 -0.00643 0.00235 0.00754
O26 -0.01437 -0.00202 -0.00713
O27 -0.01183 0.00139 -0.00524
O28 -0.00357 0.00907 0.02110
O29 0.01236 0.00263 -0.00174
O30 -0.00075 0.00403 -0.02459
O31 0.00546 0.00208 -0.00307
O32 0.00086 -0.00205 -0.00776
O33 0.01231 0.02068 0.03044
O34 0.00393 -0.00834 0.00439
O35 0.00232 -0.00074 -0.00251
O36 -0.00733 -0.00572 -0.00725
O37 0.00039 0.00545 -0.00289
O38 0.00094 0.00476 -0.00224
O39 0.00395 -0.00464 -0.01333
O40 -0.00154 -0.00166 -0.00259
O41 0.00673 0.01347 0.03119
O42 0.00086 -0.00138 -0.00121

V5 moved by -0.00291 -0.00333 -0.01433; energy -89162.616462
V1 0.02091 -0.03090 -0.04929
V2 0.00542 0.00709 -0.00166
V3 -0.03274 -0.02784 0.00518
V4 -0.00335 0.00913 0.02438
V5 0.04705 0.07913 0.25396
V6 0.01036 -0.02134 0.02450
V7 0.01355 -0.01870 0.02763
V8 -0.01928 0.06553 -0.03900
V9 0.01651 -0.02855 -0.04747
V10 0.00209 0.00746 -0.01968
V11 0.00745 0.00715 0.00173
V12 -0.00069 -0.00263 -0.00779
Sn1 -0.00354 -0.00584 -0.01321
Sn2 -0.00679 -0.00586 -0.01161
Nb1 0.00207 -0.00206 -0.01266
Nb2 0.00040 0.00588 -0.02128
Nb3 -0.01678 0.06747 -0.04094
Nb4 -0.02817 -0.02373 0.01165
O1 -0.00044 0.00057 0.00173
O2 -0.00533 0.00871 -0.00721
O3 0.00674 0.00646 0.00752
O4 -0.00092 0.00310 0.00362
O5 -0.00303 0.00608 0.01325
O6 0.00065 -0.00511 0.02338
O7 -0.01148 -0.00347 0.00179
O8 -0.01041 -0.00109 0.00381
O9 -0.00350 -0.01694 0.01384
O10 0.00274 0.01724 -0.00777
O11 0.00139 -0.02111 -0.02972
O12 0.00548 -0.00832 -0.02557
O13 0.00019 0.00127 0.00234
O14 -0.00098 0.00177 0.01211
O15 0.00228 0.00070 -0.00352
O16 -0.00004 -0.00133 -0.01244
O17 -0.00563 -0.00505 -0.01677
O18 0.00386 -0.01013 -0.01554
O19 0.00867 -0.00386 -0.00678
O20 0.00132 -0.00078 -0.01043
O21 0.00454 0.00036 -0.00380
O22 0.00024 -0.00627 -0.01659
O23 0.00132 0.01542 -0.00906
O24 -0.00412 -0.01926 0.01186
O25 0.00589 -0.00140 -0.00618
O26 0.01342 0.00143 0.00668
O27 0.01128 -0.00136 0.00552
O28 0.00309 -0.00911 -0.02108
O29 -0.01221 -0.00231 0.00181
O30 0.00092 -0.00487 0.02487
O31 -0.00639 -0.00210 0.00350
O32 -0.00074 0.00234 0.00823
O33 -0.01397 -0.02028 -0.03739
O34 -0.00403 0.00875 -0.00355
O35 -0.00012 -0.00026 0.00208
O36 0.00691 0.00637 0.00698
O37 -0.00137 -0.00681 0.00301
O38 -0.00076 -0.00384 0.00180
O39 -0.00461 0.00527 0.01439
O40 0.00161 0.00105 0.00217
O41 -0.00570 -0.01486 -0.03125
O42 -0.00124 0.00164 0.00392

V6 moved by 0.01500 -0.00002 0.00000; energy -89162.613776
V1 0.00206 -0.00015 -0.00135
V2 0.00550 -0.00105 0.00841
V3 -0.00975 0.05812 -0.03853
V4 0.00236 0.02079 0.00950
V5 -0.03604 -0.02125 0.00143
V6 -0.63410 0.02150 0.03048
V7 0.00664 -0.00830 0.00510
V8 0.00452 -0.00340 -0.00179
V9 -0.00054 -0.00350 0.00580
V10 0.00544 -0.00107 -0.00207
V11 -0.00499 -0.00003 0.00603
V12 -0.00105 -0.00215 0.00103
Sn1 -0.00105 0.00179 -0.00360
Sn2 0.00303 0.00524 -0.00711
Nb1 -0.01126 0.00163 -0.00417
Nb2 -0.00078 -0.00090 -0.00908
Nb3 -0.00644 -0.00022 -0.00242
Nb4 0.22432 0.06173 0.02020
O1 -0.00187 0.00043 0.00036
O2 -0.00115 0.00081 -0.00209
O3 -0.00119 -0.00214 0.00143
O4 -0.00057 0.00196 0.01463
O5 0.00013 -0.00068 0.00042
O6 0.00068 -0.00078 -0.00083
O7 -0.00406 0.00157 0.00189
O8 0.00070 -0.00108 -0.00050
O9 0.00068 0.00380 -0.00064
O10 0.07955 0.05519 0.01766
O11 0.00071 0.00039 0.00144
O12 -0.01023 -0.00743 -0.00141
O13 0.00004 -0.00026 0.00504
O14 0.00037 -0.00072 -0.00337
O15 0.00692 -0.00046 0.00186
O16 0.00319 -0.00721 -0.00312
O17 -0.00195 -0.00193 -0.00128
O18 -0.00281 0.00367 0.00197
O19 0.00839 -0.01144 0.00114
O20 -0.01070 -0.00839 -0.01129
O21 0.37375 -0.10007 -0.03876
O22 0.03698 -0.03258 -0.00870
O23 -0.01430 0.00529 -0.00419
O24 -0.00033 -0.00053 0.00041
O25 -0.01551 -0.01613 -0.00065
O26 -0.00093 -0.00115 -0.00013
O27 -0.00138 -0.00239 -0.00013
O28 0.03099 -0.00255 -0.01165
O29 0.00137 -0.00144 -0.00162
O30 0.00077 -0.00156 0.00196
O31 0.00098 -0.00092 0.00048
O32 0.00017 0.00042 0.00014
O33 -0.00027 0.00291 -0.00112
O34 0.04358 -0.01258 0.02238
O35 -0.00070 -0.00040 -0.00023
O36 -0.00278 0.00071 -0.00056
O37 0.00536 0.00607 0.00014
O38 0.00011 0.00229 -0.00205
O39 -0.00016 -0.00001 -0.00101
O40 0.00259 0.00040 0.00089
O41 -0.05768 0.00122 -0.00088
O42 -0.01727 -0.00106 0.00408

V6 moved by -0.01500 0.00002 0.00000; energy -89162.613995
V1 -0.00333 -0.00276 0.00028
V2 -0.00600 0.00199 -0.00878
V3 0.00919 -0.05666 0.03984
V4 -0.00187 -0.02173 -0.00988
V5 0.03456 0.02181 0.00011
V6 0.59251 -0.00819 -0.02668
V7 -0.00588 0.00781 -0.00205
V8 -0.00362 0.00394 0.00031
V9 0.00177 0.00478 -0.00587
V10 -0.00704 -0.00024 0.00016
V11 0.00492 0.00097 -0.00664
V12 0.00002 0.00171 -0.00126
Sn1 0.00165 -0.00277 0.00310
Sn2 -0.00232 -0.00458 0.00714
Nb1 0.01185 -0.00139 0.00427
Nb2 0.00051 0.00225 0.01027
Nb3 0.00783 -0.00030 0.00127
Nb4 -0.22506 -0.06181 -0.01978
O1 0.00160 0.00012 -0.00057
O2 0.00097 -0.00043 0.00072
O3 0.00185 0.00133 -0.00166
O4 0.00114 -0.00262 -0.01625
O5 0.00051 0.00001 -0.00069
O6 -0.00102 0.00143 -0.00047
O7 0.00483 -0.00102 -0.00178
O8 0.00082 0.00161 0.00039
O9 -0.00080 -0.00262 0.00043
O10 -0.07832 -0.05693 -0.01777
O11 -0.00120 0.00019 -0.00101
O12 0.00954 0.00689 0.00083
O13 -0.00147 0.00019 -0.00476
O14 -0.00057 0.00018 0.00310
O15 -0.00662 0.00111 -0.00194
O16 -0.00291 0.00625 0.00369
O17 0.00128 0.00150 0.00113
O18 0.00246 -0.00286 -0.00158
O19 -0.00723 0.01048 -0.00170
O20 0.01063 0.00908 0.01031
O21 -0.33480 0.09038 0.03512
O22 -0.03508 0.03177 0.00829
O23 0.01385 -0.00552 0.00372
O24 0.00090 -0.00054 0.00006
O25 0.01471 0.01709 0.00228
O26 -0.00013 0.00062 -0.00036
O27 0.00111 0.00239 0.00043
O28 -0.03042 0.00214 0.00997
O29 -0.00094 0.00187 0.00167
O30 -0.00059 0.00074 -0.00164
O31 -0.00176 0.00089 0.00008
O32 -0.00005 -0.00012 0.00035
O33 0.00038 -0.00360 0.00142
O34 -0.04201 0.01193 -0.02041
O35 0.00287 -0.00061 -0.00016
O36 0.00221 -0.00025 0.00030
O37 -0.00626 -0.00740 0.00017
O38 0.00008 -0.00135 0.00156
O39 -0.00047 0.00061 0.00202
O40 -0.00246 -0.00099 -0.00134
O41 0.05660 -0.00010 0.00140
O42 0.01706 0.00134 -0.00114

V6 moved by 0.00253 0.01479 -0.00001; energy -89162.615042
V1 -0.00148 0.00833 0.00061
V2 -0.00008 -0.00264 0.00241
V3 0.00245 0.13518 -0.07517
V4 0.02034 0.02769 0.01315
V5 -0.06666 0.05709 0.02096
V6 -0.08101 -0.44558 0.02961
V7 -0.00633 0.00718 0.00004
V8 0.00062 0.01246 0.00172
V9 -0.00696 0.01854 -0.02438
V10 -0.00142 -0.00414 -0.00104
V11 -0.00102 0.01813 0.01004
V12 -0.00129 -0.00238 -0.00304
Sn1 -0.00114 0.00490 -0.01007
Sn2 0.00148 0.00488 -0.00597
Nb1 0.00389 -0.02170 -0.00738
Nb2 -0.00193 -0.00085 -0.02045
Nb3 -0.00104 -0.00866 0.01757
Nb4 0.00847 -0.03411 0.00207
O1 -0.00140 0.00045 0.00143
O2 0.00009 -0.00272 0.00642
O3 -0.00198 -0.00475 0.00299
O4 -0.00237 0.00276 0.02823
O5 0.00113 -0.00260 0.00179
O6 -0.00044 0.00063 0.00162
O7 -0.00010 0.00162 -0.00032
O8 0.00196 -0.00170 0.00061
O9 0.00155 0.00667 -0.00142
O10 0.10260 0.22223 0.02465
O11 0.00145 -0.00252 -0.01396
O12 -0.02653 -0.03246 -0.00588
O13 -0.00360 0.00179 0.00232
O14 -0.00057 0.00106 0.00589
O15 0.01903 -0.00463 0.00153
O16 0.00368 -0.01740 -0.00281
O17 0.00182 -0.01177 -0.00381
O18 0.00010 -0.00305 -0.00722
O19 0.01347 -0.02690 0.00294
O20 -0.00147 0.00087 -0.00479
O21 -0.01157 0.05133 -0.00005
O22 0.02351 -0.05940 -0.01938
O23 -0.00594 0.01222 -0.00491
O24 0.00048 0.00099 -0.00009
O25 -0.00354 -0.00210 0.00017
O26 0.00012 -0.00302 -0.00027
O27 -0.00150 -0.00241 -0.00014
O28 0.00646 0.02671 0.02591
O29 -0.00105 -0.00372 -0.00325
O30 0.00178 -0.00517 0.00708
O31 -0.00435 -0.01047 0.00125
O32 -0.00020 -0.00012 0.00085
O33 0.00520 -0.01039 0.01051
O34 -0.00172 0.04382 -0.01836
O35 0.00432 0.00167 0.00130
O36 0.00446 0.00041 0.00297
O37 0.00084 0.00203 -0.00920
O38 0.00090 0.00471 -0.00097
O39 -0.00115 0.00069 0.00527
O40 0.00318 -0.00037 0.00279
O41 0.00895 0.04552 0.00446
O42 -0.00445 0.00518 0.00314

V6 moved by -0.00253 -0.01479 0.00001; energy -89162.614889
V1 0.00015 -0.01126 -0.00162
V2 -0.00037 0.00356 -0.00299
V3 -0.00296 -0.13490 0.07738
V4 -0.01928 -0.02892 -0.01353
V5 0.06327 -0.05595 -0.01898
V6 0.09800 0.47602 -0.03109
V7 0.00685 -0.00726 0.00288
V8 0.00015 -0.01179 -0.00316
V9 0.00785 -0.01756 0.02416
V10 -0.00022 0.00288 -0.00073
V11 0.00099 -0.01735 -0.01096
V12 0.00029 0.00198 0.00275
Sn1 0.00178 -0.00593 0.00967
Sn2 -0.00069 -0.00441 0.00616
Nb1 -0.00319 0.02222 0.00758
Nb2 0.00167 0.00225 0.02171
Nb3 0.00244 0.00792 -0.01881
Nb4 -0.00969 0.03372 -0.00201
O1 0.00113 0.00009 -0.00165
O2 -0.00024 0.00308 -0.00776
O3 0.00267 0.00398 -0.00325
O4 0.00290 -0.00334 -0.02989
O5 -0.00049 0.00195 -0.00208
O6 0.00005 0.00006 -0.00291
O7 0.00081 -0.00105 0.00049
O8 -0.00043 0.00225 -0.00072
O9 -0.00168 -0.00555 0.00121
O10 -0.11510 -0.24906 -0.02350
O11 -0.00188 0.00321 0.01418
O12 0.02578 0.03171 0.00523
O13 0.00207 -0.00182 -0.00214
O14 0.00035 -0.00158 -0.00611
O15 -0.01884 0.00500 -0.00148
O16 -0.00353 0.01662 0.00344
O17 -0.00239 0.01131 0.00363
O18 -0.00037 0.00374 0.00754
O19 -0.01242 0.02588 -0.00354
O20 0.00148 0.00005 0.00396
O21 0.00846 -0.05118 0.00029
O22 -0.02127 0.05930 0.01882
O23 0.00576 -0.01264 0.00449
O24 0.00008 -0.00215 0.00057
O25 0.00285 0.00334 0.00147
O26 -0.00121 0.00253 -0.00022
O27 0.00124 0.00248 0.00043
O28 -0.00734 -0.02770 -0.02660
O29 0.00156 0.00418 0.00337
O30 -0.00160 0.00437 -0.00676
O31 0.00353 0.01046 -0.00061
O32 0.00031 0.00043 -0.00030
O33 -0.00494 0.00973 -0.01012
O34 0.00141 -0.04448 0.01880
O35 -0.00214 -0.00271 -0.00171
O36 -0.00501 0.00012 -0.00330
O37 -0.00194 -0.00349 0.00977
O38 -0.00072 -0.00384 0.00053
O39 0.00056 -0.00005 -0.00428
O40 -0.00306 -0.00024 -0.00325
O41 -0.00777 -0.04528 -0.00432
O42 0.00431 -0.00491 -0.00015

V6 moved by 0.00291 0.00333 0.01433; energy -89162.615623
V1 -0.00598 0.00854 0.01232
V2 -0.00129 0.00020 0.01949
V3 -0.00417 0.02144 -0.03341
V4 0.00745 0.01317 -0.00938
V5 -0.02560 0.01702 -0.02033
V6 -0.08659 -0.07989 -0.36287
V7 0.00282 -0.00035 -0.00451
V8 0.00238 -0.00108 -0.00072
V9 0.03098 -0.06748 0.04525
V10 0.00924 0.00355 0.01819
V11 0.00066 0.00801 -0.00248
V12 -0.00154 -0.00849 0.01133
Sn1 0.00473 0.01110 0.01186
Sn2 -0.00145 -0.00750 0.00180
Nb1 -0.02195 0.03931 0.08581
Nb2 -0.01011 -0.02509 0.01666
Nb3 -0.03600 0.06394 0.14480
Nb4 0.02043 -0.00561 -0.02694
O1 0.00354 0.00089 -0.00151
O2 0.00051 -0.00097 0.00019
O3 -0.00227 -0.00124 -0.00237
O4 -0.00028 0.00754 0.01136
O5 0.00045 0.00105 -0.00904
O6 0.00615 -0.00674 -0.03006
O7 0.02535 -0.00153 -0.00490
O8 0.00203 -0.00193 -0.00301
O9 0.00830 0.03828 -0.02357
O10 0.03136 0.04751 0.04288
O11 0.01049 -0.02125 0.00216
O12 -0.00444 -0.00744 0.00108
O13 0.01060 -0.00118 -0.00576
O14 0.00389 -0.00900 -0.03881
O15 0.00195 0.00048 0.00296
O16 0.00269 -0.00747 0.01168
O17 0.00113 -0.00324 0.00212
O18 -0.00106 0.00162 0.00444
O19 0.00377 -0.00828 0.00502
O20 -0.00586 -0.00137 0.00702
O21 0.03449 0.00357 0.02457
O22 0.01042 -0.01591 0.01201
O23 -0.00407 0.00030 0.00228
O24 0.00001 -0.00211 -0.00120
O25 -0.00109 -0.00159 0.01032
O26 0.00079 0.00007 -0.00050
O27 -0.02823 -0.01964 -0.01207
O28 0.03382 -0.03035 0.05132
O29 -0.00267 -0.00043 -0.00107
O30 -0.00550 0.01558 -0.02117
O31 0.00888 0.01181 -0.00131
O32 0.00088 -0.00162 -0.00782
O33 -0.00213 0.00454 0.01177
O34 0.01559 0.00336 0.06873
O35 -0.01333 -0.00284 -0.00667
O36 -0.01909 0.00004 -0.00676
O37 -0.00109 -0.01313 -0.00257
O38 -0.00246 0.00814 -0.00783
O39 -0.00040 0.00057 -0.02223
O40 0.00018 0.00373 -0.00153
O41 -0.00141 0.01679 0.02140
O42 -0.00594 0.00257 0.01154

V6 moved by -0.00291 -0.00333 -0.01433; energy -89162.615629
V1 0.00456 -0.01116 -0.01340
V2 0.00079 0.00086 -0.02019
V3 0.00335 -0.01884 0.03395
V4 -0.00683 -0.01436 0.00870
V5 0.02359 -0.01682 0.02144
V6 0.09056 0.07350 0.36352
V7 -0.00246 0.00042 0.00718
V8 -0.00154 0.00175 -0.00037
V9 -0.03000 0.06918 -0.04565
V10 -0.01110 -0.00490 -0.01947
V11 -0.00084 -0.00716 0.00209
V12 0.00052 0.00786 -0.01157
Sn1 -0.00402 -0.01175 -0.01247
Sn2 0.00222 0.00807 -0.00138
Nb1 0.02300 -0.03939 -0.08616
Nb2 0.00956 0.02586 -0.01538
Nb3 0.03599 -0.06228 -0.14169
Nb4 -0.02144 0.00512 0.02685
O1 -0.00370 -0.00032 0.00131
O2 -0.00063 0.00124 -0.00124
O3 0.00293 0.00042 0.00218
O4 0.00083 -0.00811 -0.01266
O5 0.00020 -0.00170 0.00870
O6 -0.00639 0.00722 0.02844
O7 -0.02392 0.00202 0.00499
O8 -0.00053 0.00237 0.00294
O9 -0.00820 -0.03635 0.02284
O10 -0.03105 -0.04641 -0.04247
O11 -0.01072 0.02136 -0.00147
O12 0.00379 0.00680 -0.00156
O13 -0.01221 0.00112 0.00584
O14 -0.00411 0.00847 0.03848
O15 -0.00134 -0.00026 -0.00279
O16 -0.00246 0.00654 -0.01117
O17 -0.00176 0.00277 -0.00225
O18 0.00078 -0.00097 -0.00428
O19 -0.00260 0.00714 -0.00536
O20 0.00587 0.00220 -0.00736
O21 -0.03811 -0.00238 -0.02514
O22 -0.00883 0.01522 -0.01225
O23 0.00368 -0.00070 -0.00264
O24 0.00059 0.00109 0.00153
O25 0.00046 0.00284 -0.00871
O26 -0.00190 -0.00059 -0.00006
O27 0.02740 0.01919 0.01212
O28 -0.03329 0.02992 -0.04065
O29 0.00319 0.00079 0.00105
O30 0.00566 -0.01634 0.02126
O31 -0.00973 -0.01196 0.00183
O32 -0.00076 0.00192 0.00827
O33 0.00232 -0.00517 -0.01155
O34 -0.01720 0.00083 -0.08078
O35 0.01570 0.00187 0.00628
O36 0.01856 0.00036 0.00645
O37 0.00014 0.01202 0.00274
O38 0.00252 -0.00711 0.00727
O39 -0.00020 -0.00002 0.02312
O40 -0.00007 -0.00425 0.00112
O41 0.00330 -0.01672 -0.02152
O42 0.00585 -0.00229 -0.00887

V7 moved by 0.01500 -0.00002 0.00000; energy -89162.613703
V1 -0.00100 -0.01407 0.00931
V2 -0.00640 -0.00002 0.00020
V3 0.18793 0.05152 0.02741
V4 0.02953 0.03540 0.01084
V5 -0.01535 -0.02193 -0.00535
V6 0.00556 -0.00805 0.00313
V7 -0.63032 0.04725 0.00254
V8 -0.00424 0.00166 0.00383
V9 0.00295 0.00286 0.00073
V10 -0.00194 -0.00303 -0.00998
V11 0.00709 -0.00158 0.01396
V12 -0.01176 0.00620 0.00602
Sn1 0.00258 0.00328 -0.00787
Sn2 -0.00016 0.00288 0.00201
Nb1 0.00088 -0.00312 0.00285
Nb2 0.00697 0.00120 0.00503
Nb3 0.00383 -0.00281 -0.00210
Nb4 -0.01094 0.05615 -0.04241
O1 -0.00098 0.00002 -0.00161
O2 0.05220 -0.01114 0.02860
O3 -0.00305 0.00025 -0.00118
O4 -0.01286 -0.00366 -0.00424
O5 0.00057 -0.00013 -0.00415
O6 -0.00036 0.00138 -0.00072
O7 0.00271 -0.00152 -0.00142
O8 0.00558 0.00285 0.00073
O9 -0.00079 -0.00008 0.00026
O10 -0.01200 0.00391 -0.00250
O11 0.00006 0.00351 0.00069
O12 -0.07280 -0.00854 -0.00540
O13 0.00137 0.00002 0.00048
O14 0.00011 -0.00005 -0.00073
O15 0.39312 -0.11684 -0.01934
O16 -0.01240 -0.00513 -0.01404
O17 0.01702 -0.03141 -0.00832
O18 0.02004 -0.00312 -0.01974
O19 -0.01582 -0.00985 0.00059
O20 0.00254 -0.01082 0.00070
O21 0.00876 0.00061 0.00156
O22 -0.00449 -0.00057 -0.00020
O23 0.07298 0.04586 0.02129
O24 0.00152 0.00463 -0.00091
O25 0.00591 -0.01282 -0.00066
O26 -0.00248 -0.00245 -0.00200
O27 -0.00060 -0.00063 0.00051
O28 -0.00306 0.00318 0.00080
O29 -0.00437 0.00181 0.00040
O30 0.00046 -0.00076 -0.00264
O31 -0.00130 -0.00299 -0.00147
O32 0.00136 -0.00111 -0.00575
O33 0.00221 -0.00191 0.00115
O34 -0.00054 0.00040 0.00074
O35 -0.00106 -0.00029 0.00036
O36 -0.00172 -0.00180 -0.00005
O37 -0.00043 0.00336 -0.00318
O38 0.00456 0.00367 0.00044
O39 -0.00061 0.00028 0.00008
O40 0.00330 -0.00029 0.00261
O41 -0.00819 -0.00561 -0.00110
O42 -0.00166 0.00400 0.01921

V7 moved by -0.01500 0.00002 0.00000; energy -89162.613475
V1 -0.00068 0.01166 -0.01061
V2 0.00601 0.00110 -0.00082
V3 -0.18717 -0.05012 -0.02592
V4 -0.02866 -0.03717 -0.01143
V5 0.01330 0.02118 0.00669
V6 -0.00694 0.00749 -0.00345
V7 0.67525 -0.06496 -0.00068
V8 0.00499 -0.00103 -0.00514
V9 -0.00203 -0.00153 -0.00079
V10 0.00026 0.00165 0.00830
V11 -0.00716 0.00257 -0.01495
V12 0.01109 -0.00705 -0.00661
Sn1 -0.00187 -0.00433 0.00758
Sn2 0.00091 -0.00226 -0.00185
Nb1 -0.00007 0.00315 -0.00292
Nb2 -0.00740 0.00003 -0.00344
Nb3 -0.00271 0.00271 0.00160
Nb4 0.01131 -0.05553 0.04234
O1 0.00088 0.00056 0.00141
O2 -0.05367 0.01214 -0.02988
O3 0.00386 -0.00099 0.00090
O4 0.01338 0.00304 0.00252
O5 0.00007 -0.00054 0.00404
O6 0.00009 -0.00085 -0.00063
O7 -0.00186 0.00205 0.00158
O8 -0.00428 -0.00247 -0.00084
O9 0.00072 0.00140 -0.00062
O10 0.01299 -0.00175 0.00213
O11 -0.00042 -0.00297 -0.00026
O12 0.07306 0.00776 0.00462
O13 -0.00298 -0.00009 -0.00024
O14 -0.00034 -0.00048 0.00058
O15 -0.43551 0.13141 0.02034
O16 0.01271 0.00443 0.01489
O17 -0.01870 0.03120 0.00819
O18 -0.02091 0.00410 0.02075
O19 0.01691 0.00910 -0.00111
O20 -0.00255 0.01155 -0.00144
O21 -0.00963 -0.00068 -0.00130
O22 0.00591 0.00020 -0.00015
O23 -0.07406 -0.04342 -0.02167
O24 -0.00093 -0.00562 0.00130
O25 -0.00666 0.01379 0.00228
O26 0.00131 0.00191 0.00150
O27 0.00019 0.00057 -0.00025
O28 0.00283 -0.00336 -0.00143
O29 0.00487 -0.00139 -0.00030
O30 -0.00027 -0.00007 0.00282
O31 0.00044 0.00291 0.00204
O32 -0.00130 0.00145 0.00642
O33 -0.00200 0.00126 -0.00086
O34 0.00060 -0.00006 0.00055
O35 0.00334 -0.00071 -0.00075
O36 0.00128 0.00235 -0.00023
O37 -0.00055 -0.00477 0.00344
O38 -0.00449 -0.00283 -0.00105
O39 0.00001 0.00030 0.00099
O40 -0.00339 -0.00030 -0.00317
O41 0.00935 0.00606 0.00127
O42 0.00131 -0.00375 -0.01631

V7 moved by 0.00253 0.01479 -0.00001; energy -89162.615315
V1 -0.01268 0.01828 -0.02732
V2 -0.00182 0.02003 0.00110
V3 0.00584 -0.03710 0.00348
V4 0.08431 0.05751 0.02130
V5 -0.03594 0.03650 0.01584
V6 -0.00742 0.00673 -0.00030
V7 -0.06176 -0.42166 0.04973
V8 0.00054 -0.01332 0.00241
V9 0.00189 0.00836 -0.00046
V10 -0.00193 -0.00057 -0.02759
V11 0.00305 -0.00491 0.00983
V12 0.00158 -0.01703 -0.00527
Sn1 0.00506 0.00374 -0.01032
Sn2 -0.00080 0.00345 -0.00212
Nb1 0.00170 -0.00167 -0.00413
Nb2 -0.00120 -0.00532 -0.00180
Nb3 0.00113 0.01184 0.00269
Nb4 -0.00016 0.14728 -0.09444
O1 0.00293 0.00309 0.00138
O2 0.00148 0.03729 -0.02930
O3 0.00433 0.00089 0.00313
O4 -0.00315 0.00668 0.00293
O5 -0.00019 0.00076 0.00474
O6 0.00217 -0.00564 0.00750
O7 0.00109 -0.00455 -0.00338
O8 -0.00227 -0.00763 0.00437
O9 0.00029 0.00231 -0.00015
O10 -0.00450 0.01223 -0.00388
O11 0.00490 -0.00834 0.00604
O12 0.00689 0.02602 0.00174
O13 0.00206 -0.00215 0.00221
O14 -0.00072 -0.00098 0.00182
O15 -0.03712 0.05671 -0.00432
O16 -0.00703 0.00883 -0.01220
O17 -0.03517 -0.01251 -0.01320
O18 -0.00025 0.01675 0.02042
O19 -0.00990 0.00960 0.00354
O20 0.00525 -0.02965 0.00586
O21 0.02163 -0.00466 0.00168
O22 -0.00591 -0.01009 -0.00409
O23 0.09258 0.15087 0.04064
O24 0.00185 0.00462 0.00107
O25 0.01262 -0.03528 -0.00443
O26 0.00229 0.00119 -0.00048
O27 -0.00114 -0.00411 0.00038
O28 0.00001 -0.00407 -0.00949
O29 -0.00416 0.00223 -0.00023
O30 -0.00081 0.00042 0.00475
O31 -0.00079 -0.00180 -0.00005
O32 -0.00037 0.00146 0.00360
O33 0.00202 -0.00097 -0.00881
O34 -0.00003 -0.00292 0.00754
O35 -0.00219 -0.00043 0.00217
O36 -0.00199 -0.00422 0.00109
O37 0.00066 0.00460 -0.00102
O38 0.00006 -0.00031 -0.00751
O39 -0.00009 -0.00154 0.00352
O40 -0.00175 0.00277 0.00244
O41 -0.02259 -0.02567 -0.00385
O42 -0.00439 0.00605 0.03913

V7 moved by -0.00253 -0.01479 0.00001; energy -89162.615419
V1 0.01134 -0.02043 0.02601
V2 0.00134 -0.01895 -0.00124
V3 -0.00524 0.03862 -0.00161
V4 -0.08601 -0.05975 -0.02213
V5 0.03515 -0.03733 -0.01457
V6 0.00633 -0.00782 0.00014
V7 0.04915 0.40292 -0.04269
V8 0.00027 0.01420 -0.00354
V9 -0.00087 -0.00706 0.00033
V10 0.00029 -0.00081 0.02582
V11 -0.00313 0.00595 -0.01059
V12 -0.00238 0.01608 0.00459
Sn1 -0.00441 -0.00456 0.00985
Sn2 0.00150 -0.00278 0.00206
Nb1 -0.00094 0.00167 0.00416
Nb2 0.00076 0.00646 0.00316
Nb3 0.00015 -0.01214 -0.00323
Nb4 0.00046 -0.14576 0.09360
O1 -0.00297 -0.00245 -0.00149
O2 -0.00118 -0.03564 0.02775
O3 -0.00349 -0.00167 -0.00334
O4 0.00360 -0.00740 -0.00491
O5 0.00082 -0.00144 -0.00494
O6 -0.00250 0.00619 -0.00886
O7 -0.00032 0.00506 0.00345
O8 0.00355 0.00788 -0.00455
O9 -0.00038 -0.00090 -0.00023
O10 0.00531 -0.00985 0.00341
O11 -0.00548 0.00890 -0.00573
O12 -0.00788 -0.02601 -0.00218
O13 -0.00362 0.00211 -0.00193
O14 0.00049 0.00043 -0.00205
O15 0.04016 -0.05669 0.00409
O16 0.00732 -0.00988 0.01282
O17 0.03412 0.00707 0.01214
O18 0.00021 -0.01554 -0.01959
O19 0.01087 -0.01089 -0.00410
O20 -0.00519 0.03054 -0.00683
O21 -0.02237 0.00497 -0.00160
O22 0.00757 0.00978 0.00368
O23 -0.08238 -0.12997 -0.04272
O24 -0.00126 -0.00562 -0.00065
O25 -0.01323 0.03645 0.00627
O26 -0.00345 -0.00180 -0.00002
O27 0.00076 0.00401 -0.00013
O28 -0.00033 0.00406 0.00896
O29 0.00468 -0.00182 0.00028
O30 0.00099 -0.00127 -0.00446
O31 -0.00003 0.00165 0.00062
O32 0.00046 -0.00112 -0.00298
O33 -0.00193 0.00028 0.00920
O34 0.00004 0.00331 -0.00638
O35 0.00443 -0.00057 -0.00255
O36 0.00144 0.00474 -0.00132
O37 -0.00164 -0.00594 0.00120
O38 0.00018 0.00133 0.00677
O39 -0.00050 0.00210 -0.00241
O40 0.00175 -0.00336 -0.00283
O41 0.02362 0.02623 0.00406
O42 0.00404 -0.00579 -0.03609

V7 moved by 0.00291 0.00333 0.01433; energy -89162.615341
V1 0.02587 -0.07976 0.05659
V2 0.00035 0.00703 -0.00566
V3 0.03284 0.00070 -0.01430
V4 0.03099 0.02608 -0.00458
V5 -0.01791 0.00944 -0.02248
V6 0.00232 -0.00211 -0.00564
V7 -0.11611 -0.03539 -0.41185
V8 -0.01843 0.04893 0.09727
V9 -0.00371 0.00975 0.01352
V10 -0.00851 -0.01713 0.01472
V11 0.00410 -0.00222 0.01745
V12 -0.01954 0.03344 0.06475
Sn1 -0.00887 -0.00590 0.00004
Sn2 0.00585 0.01046 0.01488
Nb1 -0.00164 -0.00506 0.01501
Nb2 0.01366 0.00734 0.01733
Nb3 0.00393 -0.00407 -0.00473
Nb4 -0.00462 0.01688 -0.02473
O1 -0.01281 -0.00342 -0.00771
O2 0.03095 -0.01395 0.21002
O3 -0.01644 -0.00158 -0.00624
O4 -0.00580 0.00369 0.01085
O5 0.00015 -0.00044 -0.01959
O6 -0.00692 0.01605 -0.02111
O7 -0.00172 0.00027 0.00039
O8 0.01776 0.01699 -0.00139
O9 -0.00058 -0.00123 -0.00020
O10 -0.00296 0.00267 0.00095
O11 -0.00405 0.00823 0.01301
O12 -0.01276 0.00994 0.01658
O13 -0.00100 0.00176 -0.00202
O14 0.00153 -0.00174 -0.01166
O15 0.04107 -0.00636 0.03677
O16 -0.00740 0.00118 -0.00091
O17 -0.00409 0.00904 0.02065
O18 0.01958 -0.02998 -0.03576
O19 -0.00310 -0.00376 0.01072
O20 0.00141 -0.01103 0.01342
O21 0.00069 0.00075 0.00233
O22 -0.00123 -0.00319 0.00291
O23 0.02474 0.02839 0.03670
O24 0.00591 0.02515 -0.01305
O25 0.00276 -0.00976 0.00279
O26 -0.02418 -0.01514 -0.01078
O27 0.00149 0.00104 0.00061
O28 -0.00170 0.00260 0.00816
O29 0.01020 -0.00079 -0.00335
O30 0.00358 -0.00409 -0.02485
O31 -0.00095 -0.00354 -0.00426
O32 0.00438 -0.00751 -0.02458
O33 0.01042 -0.01806 0.00240
O34 0.00073 -0.00121 -0.00037
O35 0.00441 -0.00016 -0.00211
O36 -0.00247 -0.00181 -0.00347
O37 -0.00076 0.00775 -0.00678
O38 -0.00091 -0.01311 -0.00086
O39 0.00114 0.00082 -0.00926
O40 0.01112 -0.00172 -0.00387
O41 -0.00281 -0.00478 0.00107
O42 0.00009 0.00365 0.00631

V7 moved by -0.00291 -0.00333 -0.01433; energy -89162.615401
V1 -0.02707 0.07658 -0.05743
V2 -0.00061 -0.00584 0.00482
V3 -0.03251 0.00086 0.01628
V4 -0.03095 -0.02764 0.00425
V5 0.01639 -0.00982 0.02405
V6 -0.00334 0.00100 0.00563
V7 0.10943 0.04367 0.39297
V8 0.01998 -0.04966 -0.10123
V9 0.00477 -0.00872 -0.01356
V10 0.00705 0.01615 -0.01624
V11 -0.00417 0.00320 -0.01794
V12 0.01820 -0.03360 -0.06449
Sn1 0.00947 0.00488 -0.00069
Sn2 -0.00520 -0.01015 -0.01457
Nb1 0.00243 0.00520 -0.01495
Nb2 -0.01379 -0.00602 -0.01621
Nb3 -0.00271 0.00382 0.00378
Nb4 0.00495 -0.01815 0.02611
O1 0.01254 0.00394 0.00746
O2 -0.02712 0.00807 -0.18811
O3 0.01714 0.00093 0.00604
O4 0.00612 -0.00442 -0.01252
O5 0.00049 -0.00012 0.01930
O6 0.00662 -0.01549 0.01991
O7 0.00245 0.00033 -0.00015
O8 -0.01640 -0.01652 0.00122
O9 0.00045 0.00242 -0.00002
O10 0.00399 -0.00040 -0.00140
O11 0.00360 -0.00766 -0.01248
O12 0.01180 -0.01018 -0.01667
O13 -0.00060 -0.00182 0.00221
O14 -0.00176 0.00122 0.01155
O15 -0.03828 0.00577 -0.03540
O16 0.00760 -0.00208 0.00118
O17 0.00361 -0.01003 -0.02038
O18 -0.02019 0.03153 0.03275
O19 0.00414 0.00265 -0.01123
O20 -0.00142 0.01187 -0.01411
O21 -0.00189 -0.00038 -0.00229
O22 0.00276 0.00283 -0.00314
O23 -0.02468 -0.02789 -0.03731
O24 -0.00549 -0.02672 0.01373
O25 -0.00353 0.01103 -0.00131
O26 0.02343 0.01490 0.01044
O27 -0.00187 -0.00111 -0.00029
O28 0.00140 -0.00259 -0.00847
O29 -0.01002 0.00125 0.00344
O30 -0.00345 0.00334 0.02527
O31 0.00012 0.00351 0.00477
O32 -0.00425 0.00780 0.02517
O33 -0.01051 0.01777 -0.00224
O34 -0.00073 0.00166 0.00132
O35 -0.00221 -0.00086 0.00169
O36 0.00201 0.00241 0.00314
O37 -0.00019 -0.00923 0.00699
O38 0.00105 0.01364 0.00038
O39 -0.00178 -0.00020 0.01035
O40 -0.01095 0.00113 0.00352
O41 0.00405 0.00542 -0.00102
O42 -0.00041 -0.00351 -0.00386

V8 moved by 0.01500 -0.00002 0.00000; energy -89162.615650
V1 -0.00613 0.00390 0.00471
V2 -0.00054 -0.00064 -0.00079
V3 0.00396 0.00545 0.00796
V4 0.01160 -0.00648 -0.00622
V5 -0.00147 -0.00666 0.02270
V6 0.00358 -0.00090 0.00132
V7 -0.00455 0.00090 -0.01860
V8 -0.37607 0.02402 0.08240
V9 -0.00103 -0.03790 -0.01846
V10 -0.01177 -0.00529 -0.00303
V11 0.19822 -0.03939 -0.00044
V12 0.00449 -0.00555 0.00742
Sn1 0.00260 0.00006 -0.00089
Sn2 0.03181 0.06879 0.00813
Nb1 0.00449 0.00183 -0.00490
Nb2 -0.01244 0.00437 -0.01730
Nb3 -0.00086 0.00180 0.00067
Nb4 -0.00405 0.00211 -0.00324
O1 0.00925 -0.00083 -0.00257
O2 0.00173 -0.00179 0.00137
O3 0.00340 0.00274 0.00137
O4 -0.00011 -0.00078 -0.00133
O5 -0.00361 -0.00435 -0.01444
O6 0.00048 0.00058 -0.00342
O7 0.00165 0.00028 -0.00005
O8 -0.00089 -0.00079 -0.00069
O9 -0.00066 -0.00343 0.00120
O10 -0.00083 -0.00159 -0.00115
O11 0.00130 -0.00002 -0.00486
O12 0.00166 -0.00323 -0.00210
O13 -0.00352 -0.00113 -0.00005
O14 -0.00080 0.00084 0.00191
O15 -0.00427 0.00026 0.00144
O16 -0.01563 0.00813 -0.01697
O17 0.00161 -0.00308 -0.00012
O18 0.06410 -0.05251 -0.08962
O19 -0.00084 0.00022 -0.00153
O20 -0.00069 0.00120 0.00040
O21 -0.00506 0.00063 0.00037
O22 -0.00294 0.00155 -0.00202
O23 0.00097 0.00206 0.00062
O24 0.02458 0.01802 -0.01115
O25 -0.00227 -0.01024 0.01533
O26 0.11942 0.03110 0.02220
O27 -0.00085 0.00013 0.00015
O28 -0.00008 -0.00001 -0.00122
O29 -0.06285 0.03228 0.00053
O30 0.01705 -0.00394 0.00773
O31 -0.02485 0.01176 0.00536
O32 -0.00692 0.00212 -0.00133
O33 0.03885 -0.02893 0.01807
O34 -0.00022 0.00284 -0.00006
O35 0.00602 -0.00317 0.00049
O36 0.02058 0.00115 0.00313
O37 -0.01800 -0.01725 0.00727
O38 0.00054 0.00283 -0.00135
O39 -0.00082 0.00212 0.00366
O40 -0.00439 -0.00116 -0.00027
O41 0.00466 0.00423 -0.00027
O42 0.00137 0.00078 0.00251

V8 moved by -0.01500 0.00002 0.00000; energy -89162.615566
V1 0.00486 -0.00693 -0.00586
V2 0.00014 0.00164 0.00006
V3 -0.00476 -0.00424 -0.00606
V4 -0.01094 0.00497 0.00594
V5 -0.00050 0.00645 -0.02133
V6 -0.00460 0.00000 -0.00139
V7 0.00468 -0.00099 0.02027
V8 0.39104 -0.01353 -0.07963
V9 0.00165 0.03878 0.01872
V10 0.00922 0.00283 0.00159
V11 -0.19433 0.03931 -0.00001
V12 -0.00546 0.00498 -0.00808
Sn1 -0.00197 -0.00110 0.00034
Sn2 -0.03132 -0.06915 -0.00801
Nb1 -0.00381 -0.00130 0.00443
Nb2 0.01199 -0.00293 0.01829
Nb3 0.00199 -0.00187 -0.00134
Nb4 0.00454 -0.00228 0.00331
O1 -0.00947 0.00138 0.00241
O2 -0.00181 0.00206 -0.00242
O3 -0.00263 -0.00340 -0.00156
O4 0.00072 0.00004 -0.00058
O5 0.00421 0.00380 0.01418
O6 -0.00082 0.00017 0.00176
O7 -0.00089 0.00026 0.00024
O8 0.00233 0.00131 0.00059
O9 0.00055 0.00455 -0.00146
O10 0.00177 0.00374 0.00068
O11 -0.00172 0.00057 0.00546
O12 -0.00176 0.00291 0.00169
O13 0.00176 0.00117 0.00030
O14 0.00055 -0.00130 -0.00192
O15 0.00451 0.00000 -0.00118
O16 0.01553 -0.00883 0.01694
O17 -0.00243 0.00245 -0.00002
O18 -0.06356 0.05310 0.09050
O19 0.00184 -0.00102 0.00095
O20 0.00068 -0.00041 -0.00116
O21 0.00397 -0.00031 -0.00026
O22 0.00458 -0.00193 0.00164
O23 -0.00134 -0.00223 -0.00106
O24 -0.02431 -0.01856 0.01128
O25 0.00148 0.01137 -0.01375
O26 -0.13849 -0.03981 -0.02718
O27 0.00051 -0.00017 0.00013
O28 -0.00021 -0.00006 0.00073
O29 0.06567 -0.02979 -0.00022
O30 -0.01733 0.00335 -0.00697
O31 0.02379 -0.01150 -0.00472
O32 0.00696 -0.00172 0.00214
O33 -0.03907 0.02717 -0.01778
O34 0.00027 -0.00247 0.00115
O35 -0.00317 0.00207 -0.00089
O36 -0.02103 -0.00052 -0.00346
O37 0.01694 0.01500 -0.00670
O38 -0.00038 -0.00198 0.00094
O39 0.00027 -0.00152 -0.00263
O40 0.00444 0.00060 -0.00012
O41 -0.00359 -0.00383 0.00042
O42 -0.00175 -0.00032 0.00065

V8 moved by 0.00253 0.01479 -0.00001; energy -89162.615498
V1 -0.00043 0.00924 -0.00157
V2 -0.00268 -0.00168 -0.00626
V3 -0.00427 -0.00174 0.00828
V4 -0.00192 -0.00900 -0.00985
V5 -0.01117 0.00793 -0.06196
V6 -0.00345 0.01211 -0.00348
V7 0.00070 -0.01400 0.05142
V8 -0.04303 -0.39649 -0.16456
V9 -0.03670 0.07340 0.04569
V10 0.05534 0.12148 -0.02536
V11 0.08493 -0.05262 -0.00127
V12 0.00415 -0.00401 0.00979
Sn1 -0.00048 0.00438 0.00332
Sn2 0.03453 0.05551 0.01088
Nb1 0.00738 0.02354 -0.00371
Nb2 0.00422 -0.01845 0.04077
Nb3 0.00349 -0.00397 -0.01325
Nb4 0.00078 0.03433 0.01342
O1 -0.00962 0.00302 -0.00292
O2 -0.00270 0.00429 -0.01207
O3 -0.00359 -0.00757 -0.00373
O4 0.00208 -0.00205 -0.00857
O5 -0.00204 -0.00457 -0.01002
O6 0.00071 -0.01097 0.02690
O7 0.00086 0.00051 0.00128
O8 0.00208 -0.00138 -0.00013
O9 0.00181 0.01369 0.00098
O10 -0.00111 -0.00177 -0.00127
O11 -0.00072 -0.00353 0.01434
O12 -0.00431 0.00882 -0.00154
O13 0.00231 -0.01678 -0.00192
O14 0.00043 -0.00075 0.00722
O15 0.00558 0.00031 -0.00471
O16 -0.00620 0.00923 -0.00750
O17 -0.00298 0.01277 0.00208
O18 -0.04306 0.12881 0.16019
O19 -0.00030 0.00317 -0.00095
O20 0.00208 -0.00287 0.00034
O21 0.00499 -0.00353 -0.00045
O22 0.01464 -0.00492 0.00546
O23 -0.00132 -0.00608 -0.00452
O24 -0.02729 -0.01365 -0.01515
O25 -0.00145 -0.01316 0.01293
O26 0.06424 0.05959 0.02745
O27 -0.00010 -0.00092 0.00172
O28 -0.00030 -0.00084 0.00249
O29 -0.05256 0.02544 0.00426
O30 0.00209 0.01080 -0.03252
O31 0.00304 0.00915 0.00122
O32 -0.00366 0.00274 -0.00148
O33 0.00346 0.04671 -0.01330
O34 0.00467 -0.01300 0.00398
O35 -0.03329 -0.00475 0.00180
O36 -0.01501 -0.02996 -0.01038
O37 0.00041 0.00355 0.00146
O38 0.00095 0.00600 -0.00301
O39 0.00683 -0.01653 -0.00707
O40 0.00328 -0.00153 -0.00390
O41 -0.00747 -0.01240 0.00061
O42 0.00117 -0.01507 -0.02190

V8 moved by -0.00253 -0.01479 0.00001; energy -89162.615473
V1 -0.00093 -0.01208 0.00028
V2 0.00221 0.00262 0.00550
V3 0.00354 0.00272 -0.00668
V4 0.00250 0.00787 0.00943
V5 0.00946 -0.00810 0.06358
V6 0.00241 -0.01318 0.00346
V7 -0.00039 0.01367 -0.04962
V8 0.04981 0.39906 0.15972
V9 0.03857 -0.07306 -0.04617
V10 -0.05678 -0.12137 0.02338
V11 -0.08431 0.05342 0.00074
V12 -0.00519 0.00362 -0.01012
Sn1 0.00115 -0.00532 -0.00400
Sn2 -0.03430 -0.05528 -0.01069
Nb1 -0.00669 -0.02366 0.00380
Nb2 -0.00463 0.01985 -0.03990
Nb3 -0.00231 0.00385 0.01235
Nb4 -0.00045 -0.03432 -0.01290
O1 0.00949 -0.00246 0.00275
O2 0.00262 -0.00406 0.01105
O3 0.00433 0.00683 0.00359
O4 -0.00149 0.00136 0.00677
O5 0.00270 0.00390 0.00983
O6 -0.00104 0.01157 -0.02818
O7 -0.00002 0.00005 -0.00107
O8 -0.00060 0.00191 0.00007
O9 -0.00194 -0.01249 -0.00116
O10 0.00209 0.00411 0.00081
O11 0.00039 0.00398 -0.01360
O12 0.00410 -0.00911 0.00104
O13 -0.00383 0.01670 0.00214
O14 -0.00063 0.00024 -0.00732
O15 -0.00533 -0.00002 0.00488
O16 0.00636 -0.01011 0.00812
O17 0.00217 -0.01354 -0.00219
O18 0.04043 -0.12724 -0.15363
O19 0.00131 -0.00398 0.00046
O20 -0.00205 0.00353 -0.00105
O21 -0.00601 0.00383 0.00054
O22 -0.01301 0.00445 -0.00561
O23 0.00101 0.00612 0.00394
O24 0.02705 0.01728 0.01153
O25 0.00078 0.01409 -0.01140
O26 -0.07105 -0.06137 -0.02944
O27 -0.00027 0.00088 -0.00140
O28 0.00000 0.00079 -0.00292
O29 0.05256 -0.02473 -0.00404
O30 -0.00201 -0.01161 0.03316
O31 -0.00400 -0.00935 -0.00071
O32 0.00376 -0.00246 0.00189
O33 -0.00110 -0.05346 0.01705
O34 -0.00471 0.01351 -0.00297
O35 0.03563 0.00370 -0.00224
O36 0.01449 0.03040 0.01005
O37 -0.00127 -0.00481 -0.00134
O38 -0.00078 -0.00507 0.00256
O39 -0.00754 0.01723 0.00825
O40 -0.00326 0.00091 0.00350
O41 0.00849 0.01284 -0.00062
O42 -0.00147 0.01535 0.02475

V8 moved by 0.00291 0.00333 0.01433; energy -89162.613784
V1 0.00784 -0.00585 0.01720
V2 -0.00136 -0.00462 0.01156
V3 0.00645 0.01067 0.01700
V4 -0.01055 -0.01631 -0.00132
V5 0.00965 -0.02208 0.03004
V6 -0.00159 0.00488 -0.00124
V7 0.00389 -0.00093 0.10790
V8 0.01535 -0.26563 -0.60183
V9 -0.01258 0.01797 -0.05474
V10 -0.02773 -0.04312 -0.01315
V11 0.07893 -0.02259 -0.02269
V12 0.00917 0.00344 0.01777
Sn1 -0.00266 0.00361 0.01060
Sn2 0.02158 0.03817 -0.00589
Nb1 -0.00354 0.00263 -0.01307
Nb2 0.00452 -0.00800 0.08707
Nb3 0.00002 -0.00918 0.02320
Nb4 0.00009 0.01909 -0.01391
O1 -0.01830 -0.00007 -0.00800
O2 -0.00677 0.01079 -0.03019
O3 -0.00406 -0.00969 -0.00908
O4 0.00375 -0.00785 -0.02196
O5 -0.00207 -0.00502 -0.00877
O6 -0.00155 0.00425 -0.01208
O7 -0.00112 0.00043 -0.00263
O8 -0.00098 0.00087 -0.00322
O9 0.00466 0.01855 -0.01285
O10 -0.00154 -0.00599 0.00068
O11 -0.00180 0.00375 -0.01093
O12 -0.01954 -0.00088 -0.01003
O13 -0.00469 0.00311 0.00299
O14 -0.00077 0.00129 -0.00117
O15 0.00794 -0.00141 -0.00860
O16 -0.00282 0.00323 0.00464
O17 0.01027 0.01624 -0.00692
O18 -0.10472 0.21725 0.36611
O19 -0.00002 0.00245 -0.00828
O20 -0.00066 0.00551 -0.00859
O21 0.00396 -0.00313 -0.00032
O22 -0.00214 0.00365 -0.00272
O23 -0.00450 -0.02051 -0.00378
O24 0.01508 0.01842 0.04088
O25 -0.00048 -0.00397 0.01561
O26 0.05673 0.03978 0.05676
O27 0.00118 0.00140 -0.00218
O28 0.00128 -0.00299 -0.01236
O29 -0.05367 0.01481 0.01913
O30 0.01116 -0.01492 -0.03659
O31 -0.00832 0.00509 0.00750
O32 -0.00261 0.00034 -0.00119
O33 -0.00205 0.01275 0.06010
O34 0.00248 -0.00343 0.01251
O35 0.02024 -0.00074 0.00167
O36 0.00761 -0.00179 0.00800
O37 -0.00467 -0.01295 0.01219
O38 0.00099 0.00701 -0.00582
O39 0.00025 0.00051 0.00665
O40 0.00522 -0.00426 -0.00839
O41 0.00169 0.00353 -0.00024
O42 -0.00213 0.00248 0.02699

V8 moved by -0.00291 -0.00333 -0.01433; energy -89162.613941
V1 -0.00919 0.00282 -0.01833
V2 0.00090 0.00561 -0.01216
V3 -0.00690 -0.00959 -0.01545
V4 0.01082 0.01494 0.00066
V5 -0.01129 0.02161 -0.02902
V6 0.00046 -0.00575 0.00100
V7 -0.00352 0.00064 -0.10452
V8 0.00126 0.24925 0.57134
V9 0.01363 -0.01664 0.05560
V10 0.02622 0.04238 0.01147
V11 -0.07888 0.02340 0.02200
V12 -0.01032 -0.00388 -0.01806
Sn1 0.00333 -0.00465 -0.01105
Sn2 -0.02100 -0.03780 0.00638
Nb1 0.00424 -0.00265 0.01321
Nb2 -0.00468 0.00923 -0.08688
Nb3 0.00116 0.00914 -0.02404
Nb4 0.00029 -0.01867 0.01434
O1 0.01816 0.00064 0.00787
O2 0.00665 -0.01043 0.02898
O3 0.00478 0.00905 0.00891
O4 -0.00318 0.00717 0.02023
O5 0.00274 0.00445 0.00846
O6 0.00120 -0.00364 0.01062
O7 0.00197 0.00010 0.00281
O8 0.00249 -0.00032 0.00311
O9 -0.00479 -0.01746 0.01269
O10 0.00248 0.00817 -0.00106
O11 0.00136 -0.00322 0.01161
O12 0.01897 0.00060 0.00941
O13 0.00313 -0.00315 -0.00275
O14 0.00058 -0.00185 0.00090
O15 -0.00773 0.00172 0.00867
O16 0.00307 -0.00407 -0.00370
O17 -0.01088 -0.01652 0.00666
O18 0.09284 -0.19730 -0.33695
O19 0.00100 -0.00322 0.00779
O20 0.00070 -0.00479 0.00785
O21 -0.00487 0.00337 0.00043
O22 0.00375 -0.00409 0.00247
O23 0.00416 0.02033 0.00319
O24 -0.01500 -0.01897 -0.04048
O25 -0.00022 0.00487 -0.01387
O26 -0.06211 -0.04139 -0.05709
O27 -0.00158 -0.00146 0.00245
O28 -0.00157 0.00292 0.01194
O29 0.05392 -0.01407 -0.01849
O30 -0.01052 0.01327 0.03551
O31 0.00740 -0.00528 -0.00706
O32 0.00275 -0.00007 0.00158
O33 0.00239 -0.01416 -0.05912
O34 -0.00247 0.00377 -0.01129
O35 -0.01787 -0.00031 -0.00208
O36 -0.00820 0.00229 -0.00842
O37 0.00385 0.01177 -0.01204
O38 -0.00082 -0.00615 0.00537
O39 -0.00083 0.00007 -0.00577
O40 -0.00521 0.00370 0.00797
O41 -0.00073 -0.00323 0.00037
O42 0.00172 -0.00256 -0.02417

V9 moved by 0.01500 -0.00002 0.00000; energy -89162.616092
V1 0.01129 -0.00240 0.00701
V2 0.00259 0.00056 -0.00672
V3 -0.00357 -0.00090 0.01162
V4 0.00929 -0.00890 0.00158
V5 -0.01337 0.00497 -0.01444
V6 -0.00174 -0.00776 0.03382
V7 0.00267 0.00089 -0.00379
V8 -0.00065 -0.03781 -0.00523
V9 -0.31737 0.03395 0.00252
V10 0.02109 0.06227 0.00232
V11 0.02397 0.07335 0.01112
V12 0.01081 -0.00279 -0.00779
Sn1 -0.00750 0.00369 -0.02175
Sn2 0.13658 -0.02960 -0.01101
Nb1 0.00982 -0.04029 -0.00684
Nb2 -0.00218 -0.00969 0.03047
Nb3 -0.00459 0.00045 0.01080
Nb4 0.01033 0.00212 -0.01831
O1 -0.00968 0.00134 -0.00119
O2 -0.00056 0.00038 0.00027
O3 0.00449 -0.00398 -0.00532
O4 0.00191 -0.00178 -0.00842
O5 -0.01497 0.00587 -0.00302
O6 -0.00301 -0.00411 -0.01301
O7 -0.00243 0.00027 0.00013
O8 -0.00705 -0.00019 0.00190
O9 0.00234 0.00818 -0.00498
O10 0.00288 0.00879 -0.00433
O11 -0.00099 -0.00058 0.00152
O12 0.00327 0.00170 0.00054
O13 -0.03103 -0.00531 -0.00010
O14 -0.00218 0.00385 0.00756
O15 -0.00331 0.00049 -0.00041
O16 -0.00542 -0.00111 -0.01811
O17 -0.00358 -0.00030 0.00144
O18 -0.00137 0.00490 0.00766
O19 -0.00044 0.00081 -0.00066
O20 -0.00071 0.00048 0.00280
O21 -0.01037 0.00141 -0.00182
O22 0.00779 -0.00399 -0.00332
O23 -0.00118 -0.00315 0.00218
O24 -0.00465 -0.00972 0.00465
O25 -0.01588 0.00550 0.01000
O26 -0.02447 0.00419 0.00131
O27 0.00404 0.00441 0.00361
O28 0.00218 -0.00366 -0.01021
O29 0.02092 -0.00533 -0.00096
O30 0.02005 -0.00696 -0.01347
O31 -0.01601 -0.03250 -0.00538
O32 -0.00389 0.00010 0.01321
O33 0.02109 -0.00233 -0.00254
O34 0.02539 -0.01410 -0.01066
O35 0.01994 -0.00402 -0.00164
O36 0.11513 0.04645 0.02311
O37 -0.00844 -0.01110 0.00512
O38 -0.00059 -0.00076 0.00039
O39 0.03127 -0.01456 -0.01538
O40 0.00196 -0.00473 0.00106
O41 0.00563 -0.00185 0.00167
O42 -0.00551 -0.00509 0.01937

V9 moved by -0.01500 0.00002 0.00000; energy -89162.616012
V1 -0.01246 -0.00064 -0.00829
V2 -0.00304 0.00038 0.00609
V3 0.00277 0.00209 -0.00992
V4 -0.00881 0.00767 -0.00192
V5 0.01160 -0.00509 0.01561
V6 0.00056 0.00686 -0.03407
V7 -0.00231 -0.00101 0.00656
V8 0.00203 0.03828 0.00399
V9 0.33147 -0.02553 0.00103
V10 -0.02280 -0.06398 -0.00415
V11 -0.02352 -0.07111 -0.01168
V12 -0.01173 0.00251 0.00723
Sn1 0.00805 -0.00467 0.02119
Sn2 -0.13595 0.03028 0.01125
Nb1 -0.00941 0.04009 0.00679
Nb2 0.00198 0.01090 -0.02860
Nb3 0.00580 -0.00070 -0.01150
Nb4 -0.00993 -0.00224 0.01865
O1 0.00925 -0.00079 0.00094
O2 0.00041 -0.00005 -0.00151
O3 -0.00386 0.00312 0.00508
O4 -0.00127 0.00101 0.00640
O5 0.01557 -0.00659 0.00304
O6 0.00266 0.00485 0.01159
O7 0.00319 0.00028 0.00005
O8 0.00856 0.00075 -0.00198
O9 -0.00242 -0.00683 0.00464
O10 -0.00193 -0.00668 0.00396
O11 0.00052 0.00116 -0.00089
O12 -0.00366 -0.00202 -0.00102
O13 0.02947 0.00550 0.00038
O14 0.00198 -0.00437 -0.00769
O15 0.00373 -0.00023 0.00049
O16 0.00560 0.00013 0.01862
O17 0.00284 -0.00012 -0.00157
O18 0.00102 -0.00408 -0.00721
O19 0.00147 -0.00162 0.00009
O20 0.00073 0.00029 -0.00363
O21 0.00951 -0.00112 0.00188
O22 -0.00611 0.00356 0.00296
O23 0.00079 0.00288 -0.00265
O24 0.00515 0.00868 -0.00420
O25 0.01509 -0.00445 -0.00869
O26 0.02298 -0.00497 -0.00193
O27 -0.00440 -0.00447 -0.00335
O28 -0.00248 0.00360 0.00978
O29 -0.02044 0.00566 0.00097
O30 -0.02004 0.00609 0.01349
O31 0.01855 0.03378 0.00631
O32 0.00392 0.00011 -0.01244
O33 -0.02130 0.00208 0.00310
O34 -0.02560 0.01404 0.01210
O35 -0.01759 0.00309 0.00127
O36 -0.13098 -0.05391 -0.02728
O37 0.00739 0.00952 -0.00487
O38 0.00076 0.00164 -0.00082
O39 -0.03209 0.01449 0.01574
O40 -0.00177 0.00413 -0.00152
O41 -0.00465 0.00223 -0.00158
O42 0.00514 0.00555 -0.01635

V9 moved by 0.00253 0.01479 -0.00001; energy -89162.615891
V1 -0.00465 -0.01142 0.00475
V2 0.00124 0.00795 0.00589
V3 0.00138 0.01551 -0.00488
V4 0.00337 -0.01301 0.00326
V5 0.00401 -0.01769 0.03064
V6 -0.00478 0.01702 -0.06847
V7 0.00277 0.00747 0.00794
V8 -0.03784 0.07386 0.00581
V9 -0.02312 -0.34744 -0.01699
V10 0.03285 0.05481 0.00468
V11 0.03388 0.06192 0.01083
V12 -0.00456 -0.00650 -0.01253
Sn1 0.00287 -0.01519 0.02463
Sn2 0.05450 -0.04776 -0.00926
Nb1 -0.03002 0.07230 0.01219
Nb2 -0.01354 0.01550 -0.07398
Nb3 0.00424 0.00871 -0.00897
Nb4 -0.00084 -0.00305 -0.01727
O1 0.01741 -0.00193 0.00368
O2 -0.00098 0.00282 -0.00004
O3 0.00096 0.01581 0.00163
O4 -0.00154 0.00144 0.01148
O5 -0.00640 0.01126 -0.00252
O6 -0.00202 -0.00150 -0.01028
O7 0.00025 -0.00077 -0.00046
O8 0.00730 0.00146 -0.00389
O9 -0.00415 -0.02109 0.00886
O10 -0.00411 -0.02221 0.00797
O11 0.00069 0.00268 -0.00616
O12 -0.00319 -0.00339 -0.00297
O13 -0.00349 -0.00441 -0.00021
O14 0.00264 -0.00653 -0.01366
O15 -0.00001 -0.00129 -0.00071
O16 -0.00291 -0.00232 -0.01358
O17 0.00388 0.00105 -0.00376
O18 0.00342 -0.00881 -0.01313
O19 0.00050 0.00015 -0.00121
O20 -0.00122 0.00490 0.00028
O21 0.01413 -0.00289 0.00590
O22 -0.00527 0.00870 -0.00139
O23 -0.00187 -0.01033 0.00359
O24 -0.00788 -0.03408 0.01082
O25 -0.00847 0.01208 0.00558
O26 0.00227 0.00296 0.00246
O27 -0.00321 -0.00468 -0.00427
O28 -0.00261 0.00600 0.01687
O29 -0.00616 -0.00666 -0.00164
O30 -0.00319 0.05298 0.01595
O31 -0.01037 0.00628 -0.00066
O32 -0.00270 0.00033 0.01068
O33 -0.00540 0.03515 0.00378
O34 -0.00775 0.03876 0.01448
O35 -0.00935 -0.00791 -0.00191
O36 0.06004 0.05500 0.01431
O37 -0.00926 -0.03503 0.01239
O38 -0.00112 -0.00928 0.00319
O39 -0.01218 0.03792 0.00774
O40 -0.00289 0.00880 0.00393
O41 -0.00159 0.00910 0.00623
O42 -0.00400 -0.00351 0.01234

V9 moved by -0.00253 -0.01479 0.00001; energy -89162.615866
V1 0.00329 0.00844 -0.00584
V2 -0.00168 -0.00694 -0.00652
V3 -0.00215 -0.01433 0.00656
V4 -0.00286 0.01161 -0.00377
V5 -0.00577 0.01747 -0.02924
V6 0.00381 -0.01792 0.06830
V7 -0.00241 -0.00760 -0.00506
V8 0.03809 -0.07266 -0.00666
V9 0.02811 0.34873 0.01787
V10 -0.03458 -0.05589 -0.00638
V11 -0.03330 -0.06034 -0.01132
V12 0.00360 0.00593 0.01210
Sn1 -0.00220 0.01411 -0.02496
Sn2 -0.05333 0.04806 0.00941
Nb1 0.03123 -0.07225 -0.01272
Nb2 0.01305 -0.01409 0.07452
Nb3 -0.00304 -0.00880 0.00811
Nb4 0.00114 0.00312 0.01739
O1 -0.01754 0.00245 -0.00387
O2 0.00083 -0.00246 -0.00123
O3 -0.00024 -0.01643 -0.00182
O4 0.00216 -0.00217 -0.01342
O5 0.00695 -0.01180 0.00216
O6 0.00169 0.00211 0.00887
O7 0.00055 0.00131 0.00064
O8 -0.00576 -0.00093 0.00375
O9 0.00403 0.02217 -0.00905
O10 0.00502 0.02424 -0.00834
O11 -0.00111 -0.00214 0.00676
O12 0.00277 0.00309 0.00246
O13 0.00182 0.00424 0.00047
O14 -0.00284 0.00594 0.01352
O15 0.00042 0.00155 0.00080
O16 0.00309 0.00147 0.01406
O17 -0.00454 -0.00143 0.00363
O18 -0.00372 0.00958 0.01342
O19 0.00049 -0.00090 0.00066
O20 0.00124 -0.00415 -0.00105
O21 -0.01496 0.00318 -0.00579
O22 0.00687 -0.00917 0.00103
O23 0.00147 0.01000 -0.00403
O24 0.00839 0.03291 -0.01037
O25 0.00769 -0.01102 -0.00388
O26 -0.00335 -0.00342 -0.00300
O27 0.00282 0.00459 0.00453
O28 0.00230 -0.00604 -0.01719
O29 0.00651 0.00706 0.00163
O30 0.00146 -0.04916 -0.01838
O31 0.01049 -0.00595 0.00138
O32 0.00274 -0.00003 -0.01002
O33 0.00431 -0.03441 -0.00203
O34 0.00992 -0.04286 -0.01017
O35 0.01168 0.00680 0.00156
O36 -0.06583 -0.05566 -0.01575
O37 0.00818 0.03336 -0.01210
O38 0.00129 0.01015 -0.00363
O39 0.01257 -0.03846 -0.00827
O40 0.00292 -0.00933 -0.00433
O41 0.00263 -0.00869 -0.00618
O42 0.00359 0.00376 -0.00923

V9 moved by 0.00291 0.00333 0.01433; energy -89162.616067
V1 0.00389 0.00023 0.01325
V2 -0.00205 0.00182 0.01207
V3 0.00423 0.00272 0.01573
V4 0.00437 -0.00388 0.00824
V5 -0.00314 0.00035 0.05183
V6 0.00391 -0.02228 0.03979
V7 0.00187 0.00131 0.01558
V8 -0.02611 0.05866 -0.06290
V9 -0.05427 -0.08971 -0.30543
V10 0.02314 0.04106 -0.01158
V11 0.01927 0.04250 -0.00465
V12 -0.00205 -0.00925 -0.00093
Sn1 -0.00350 -0.00110 0.05237
Sn2 0.04426 -0.02909 -0.02552
Nb1 -0.01300 0.05971 -0.06467
Nb2 0.00719 -0.02677 0.04309
Nb3 0.00444 -0.00012 0.02040
Nb4 -0.00350 -0.00785 -0.00623
O1 -0.00759 0.00202 -0.00264
O2 -0.00198 0.00344 -0.01102
O3 -0.00804 0.00164 -0.01027
O4 0.00162 -0.00341 -0.01343
O5 -0.00321 0.00490 -0.00142
O6 -0.00172 -0.00419 -0.00582
O7 0.00044 0.00000 -0.00222
O8 0.00533 -0.00129 -0.00596
O9 0.00231 0.01156 -0.00646
O10 0.00232 0.00900 -0.00457
O11 0.00032 0.00113 -0.01477
O12 -0.00477 -0.00574 -0.00508
O13 -0.00291 -0.00449 0.00691
O14 0.00205 -0.00552 0.00083
O15 -0.00185 0.00014 -0.00183
O16 -0.00175 -0.00304 -0.00595
O17 0.00442 -0.00182 -0.00527
O18 0.00333 -0.00591 -0.00144
O19 -0.00023 0.00005 -0.00853
O20 -0.00102 0.00333 -0.00850
O21 -0.00698 0.00152 -0.00384
O22 -0.00479 0.00058 -0.00873
O23 -0.00043 0.00019 -0.00160
O24 -0.00803 -0.02527 0.01576
O25 -0.00579 0.00492 0.00647
O26 0.00444 0.00474 0.01020
O27 -0.00383 -0.00666 -0.00699
O28 0.00118 -0.00284 -0.01601
O29 -0.00447 -0.00506 0.00458
O30 -0.00126 -0.00312 0.03584
O31 -0.00874 -0.00593 0.01624
O32 -0.00163 0.00181 0.01135
O33 -0.00077 0.00086 0.07026
O34 0.00311 -0.00290 0.04439
O35 -0.00731 -0.00739 0.00602
O36 0.05308 0.03193 0.03634
O37 -0.00833 -0.02767 0.01692
O38 0.00044 0.00241 -0.00253
O39 -0.00947 0.00373 0.07311
O40 0.00696 0.00742 -0.00571
O41 0.00919 0.00755 -0.00463
O42 -0.00261 -0.00092 0.01957

V9 moved by -0.00291 -0.00333 -0.01433; energy -89162.616055
V1 -0.00531 -0.00319 -0.01432
V2 0.00161 -0.00089 -0.01263
V3 -0.00492 -0.00151 -0.01407
V4 -0.00383 0.00254 -0.00878
V5 0.00127 -0.00036 -0.04965
V6 -0.00491 0.02108 -0.04005
V7 -0.00153 -0.00138 -0.01275
V8 0.02681 -0.05753 0.06095
V9 0.05686 0.09240 0.30599
V10 -0.02475 -0.04211 0.01000
V11 -0.01909 -0.04133 0.00392
V12 0.00113 0.00883 0.00069
Sn1 0.00435 0.00002 -0.05354
Sn2 -0.04323 0.02950 0.02574
Nb1 0.01381 -0.05972 0.06487
Nb2 -0.00756 0.02830 -0.04150
Nb3 -0.00328 -0.00019 -0.02104
Nb4 0.00377 0.00782 0.00623
O1 0.00735 -0.00147 0.00240
O2 0.00185 -0.00310 0.00973
O3 0.00886 -0.00251 0.01010
O4 -0.00098 0.00263 0.01140
O5 0.00380 -0.00554 0.00104
O6 0.00139 0.00486 0.00434
O7 0.00038 0.00055 0.00239
O8 -0.00379 0.00183 0.00583
O9 -0.00240 -0.01024 0.00612
O10 -0.00137 -0.00688 0.00421
O11 -0.00075 -0.00053 0.01522
O12 0.00430 0.00533 0.00455
O13 0.00120 0.00439 -0.00670
O14 -0.00226 0.00496 -0.00105
O15 0.00226 0.00012 0.00192
O16 0.00197 0.00215 0.00662
O17 -0.00502 0.00139 0.00511
O18 -0.00364 0.00669 0.00190
O19 0.00123 -0.00085 0.00799
O20 0.00102 -0.00255 0.00771
O21 0.00606 -0.00123 0.00395
O22 0.00628 -0.00102 0.00826
O23 0.00003 -0.00051 0.00116
O24 0.00855 0.02407 -0.01523
O25 0.00503 -0.00386 -0.00470
O26 -0.00545 -0.00525 -0.01064
O27 0.00346 0.00665 0.00729
O28 -0.00148 0.00281 0.01560
O29 0.00478 0.00541 -0.00451
O30 0.00111 0.00328 -0.03616
O31 0.00798 0.00587 -0.01563
O32 0.00174 -0.00154 -0.01084
O33 -0.00132 0.00178 -0.06550
O34 -0.00285 0.00216 -0.04263
O35 0.00965 0.00642 -0.00644
O36 -0.05649 -0.03245 -0.03637
O37 0.00731 0.02616 -0.01671
O38 -0.00027 -0.00149 0.00206
O39 0.01212 -0.00688 -0.07745
O40 -0.00694 -0.00810 0.00528
O41 -0.00804 -0.00699 0.00467
O42 0.00218 0.00122 -0.01639

V10 moved by 0.01500 -0.00002 0.00000; energy -89162.613743
V1 -0.00204 -0.00542 0.00595
V2 0.00543 0.00056 -0.00433
V3 -0.00070 -0.00205 0.00168
V4 0.00326 -0.00108 -0.00259
V5 -0.00250 0.00116 -0.00221
V6 0.00568 -0.00213 0.00979
V7 -0.00092 -0.00096 -0.00636
V8 -0.00990 0.05896 -0.04050
V9 0.02246 0.03132 0.01359
V10 -0.63793 0.02743 0.03333
V11 0.00292 -0.01171 0.00338
V12 0.00523 -0.00535 -0.00159
Sn1 0.00353 0.00438 -0.00877
Sn2 -0.01570 -0.03439 -0.00418
Nb1 0.24306 0.06091 0.02088
Nb2 -0.00674 0.00238 0.00649
Nb3 -0.01069 0.00409 -0.00260
Nb4 -0.00664 0.00102 -0.00394
O1 -0.00013 -0.00159 -0.00207
O2 0.00063 -0.00064 0.00048
O3 0.00284 0.00006 0.00078
O4 0.00029 0.00014 -0.00053
O5 -0.00022 0.00529 -0.00507
O6 0.04321 -0.00928 0.01563
O7 -0.00115 0.00030 0.00042
O8 -0.00234 0.00019 -0.00038
O9 0.00674 0.00590 0.00079
O10 0.00056 0.00306 -0.00188
O11 0.00013 -0.00034 -0.00084
O12 0.00195 0.00035 0.00049
O13 -0.05020 -0.00894 -0.00326
O14 -0.01920 -0.00078 0.00630
O15 -0.00091 0.00031 0.00068
O16 -0.00105 0.00079 -0.00123
O17 -0.00154 -0.00174 0.00111
O18 -0.00081 0.00200 0.01316
O19 -0.00015 -0.00009 0.00073
O20 0.00084 -0.00107 0.00113
O21 -0.00602 0.00130 0.00173
O22 0.00144 -0.00144 -0.00049
O23 0.00054 0.00244 -0.00030
O24 0.07664 0.05100 0.01570
O25 0.00191 0.00131 0.00647
O26 -0.00980 -0.01016 -0.00138
O27 0.00158 0.00000 0.00484
O28 0.00022 -0.00078 -0.00384
O29 0.00776 -0.00076 0.00242
O30 0.00286 -0.01197 -0.00056
O31 -0.00801 0.00217 0.00005
O32 -0.00288 0.00392 0.00299
O33 0.00785 -0.01470 0.00035
O34 -0.01234 -0.00701 -0.01210
O35 0.35164 -0.09778 -0.03745
O36 0.01317 -0.02997 -0.00886
O37 -0.01600 0.00833 -0.00666
O38 -0.00047 0.00079 0.00000
O39 -0.01767 -0.01506 0.00024
O40 -0.00079 -0.00131 0.00009
O41 0.00009 -0.00150 -0.00005
O42 0.03100 -0.00185 -0.00767

V10 moved by -0.01500 0.00002 0.00000; energy -89162.613960
V1 0.00098 0.00242 -0.00715
V2 -0.00584 0.00043 0.00357
V3 -0.00007 0.00313 -0.00002
V4 -0.00276 -0.00015 0.00209
V5 0.00074 -0.00138 0.00369
V6 -0.00679 0.00120 -0.00972
V7 0.00125 0.00091 0.00897
V8 0.01095 -0.05799 0.03878
V9 -0.02132 -0.02951 -0.01342
V10 0.59775 -0.01587 -0.03181
V11 -0.00261 0.01249 -0.00384
V12 -0.00623 0.00495 0.00123
Sn1 -0.00290 -0.00529 0.00810
Sn2 0.01667 0.03603 0.00464
Nb1 -0.24332 -0.06096 -0.02057
Nb2 0.00638 -0.00118 -0.00497
Nb3 0.01167 -0.00408 0.00198
Nb4 0.00721 -0.00117 0.00376
O1 -0.00015 0.00214 0.00185
O2 -0.00075 0.00097 -0.00168
O3 -0.00205 -0.00075 -0.00100
O4 0.00034 -0.00088 -0.00140
O5 0.00084 -0.00610 0.00498
O6 -0.04227 0.00910 -0.01650
O7 0.00192 0.00024 -0.00024
O8 0.00375 0.00031 0.00035
O9 -0.00672 -0.00453 -0.00095
O10 0.00043 -0.00083 0.00146
O11 -0.00060 0.00093 0.00137
O12 -0.00230 -0.00067 -0.00092
O13 0.04553 0.00981 0.00411
O14 0.01920 0.00022 -0.00665
O15 0.00132 -0.00005 -0.00056
O16 0.00124 -0.00161 0.00184
O17 0.00082 0.00130 -0.00124
O18 0.00046 -0.00118 -0.01252
O19 0.00116 -0.00073 -0.00127
O20 -0.00084 0.00183 -0.00185
O21 0.00504 -0.00101 -0.00169
O22 0.00016 0.00099 0.00005
O23 -0.00096 -0.00279 -0.00009
O24 -0.07570 -0.05578 -0.01490
O25 -0.00267 -0.00036 -0.00508
O26 0.00849 0.00951 0.00075
O27 -0.00183 -0.00005 -0.00451
O28 -0.00050 0.00069 0.00323
O29 -0.00730 0.00147 -0.00252
O30 -0.00265 0.01098 0.00068
O31 0.00717 -0.00238 0.00045
O32 0.00296 -0.00357 -0.00250
O33 -0.00759 0.01392 -0.00022
O34 0.01229 0.00734 0.01313
O35 -0.31054 0.08714 0.03365
O36 -0.01335 0.02989 0.00842
O37 0.01495 -0.00975 0.00690
O38 0.00063 0.00008 -0.00041
O39 0.01706 0.01564 0.00078
O40 0.00090 0.00071 -0.00053
O41 0.00102 0.00192 0.00019
O42 -0.03068 0.00189 0.00970

V10 moved by 0.00253 0.01479 -0.00001; energy -89162.614947
V1 -0.00926 0.01737 -0.02393
V2 -0.00142 -0.00380 -0.00058
V3 -0.00110 -0.00279 -0.00258
V4 0.00116 0.00681 -0.00126
V5 -0.00251 0.00300 -0.00845
V6 0.00011 -0.00421 0.00683
V7 -0.00230 0.00035 -0.01680
V8 -0.00507 0.13187 -0.07878
V9 0.06728 0.05075 0.02238
V10 -0.07569 -0.45926 0.02790
V11 -0.00757 0.01008 -0.00209
V12 0.00294 0.00864 0.00277
Sn1 0.00269 0.00438 -0.00898
Sn2 -0.03145 0.04766 0.01441
Nb1 0.01352 -0.03689 0.00342
Nb2 -0.00237 0.02595 0.01144
Nb3 0.00507 -0.02292 -0.00996
Nb4 -0.00173 -0.00639 0.01273
O1 -0.00402 -0.00445 -0.00411
O2 0.00191 -0.00450 0.00577
O3 -0.00295 -0.01002 0.00240
O4 -0.00002 -0.00044 0.00027
O5 0.00428 -0.00925 0.00372
O6 -0.00007 0.04258 -0.00866
O7 0.00413 0.00241 0.00151
O8 0.00471 0.00034 0.00321
O9 0.00196 0.00323 -0.01192
O10 0.00149 0.00613 -0.00113
O11 -0.00108 0.00086 0.00609
O12 0.00266 -0.00018 0.00177
O13 -0.00164 0.04393 0.00414
O14 -0.00435 0.00471 0.00109
O15 -0.00018 0.00024 0.00180
O16 0.00026 -0.00223 0.00686
O17 -0.00279 -0.00435 0.00211
O18 -0.00229 0.00259 0.02574
O19 0.00110 -0.00201 0.00231
O20 -0.00047 0.00049 0.00243
O21 -0.00340 0.00141 -0.00057
O22 0.00158 -0.00193 0.00061
O23 0.00122 0.00408 -0.00031
O24 0.10113 0.22099 0.01684
O25 0.00214 -0.00461 -0.00569
O26 -0.02085 -0.02580 -0.00332
O27 -0.00304 0.00244 0.00273
O28 -0.00035 0.00151 0.00518
O29 0.02026 -0.00608 0.00269
O30 0.00507 -0.02655 0.00365
O31 -0.01271 -0.01395 -0.00343
O32 0.00033 -0.00212 -0.00497
O33 0.01538 -0.03374 0.00107
O34 -0.00518 0.00584 -0.00843
O35 -0.00664 0.04906 -0.00196
O36 -0.04195 -0.05171 -0.02008
O37 -0.00647 0.01161 -0.00466
O38 0.00057 0.00289 -0.00087
O39 -0.00764 0.00325 0.00421
O40 -0.00059 -0.00412 -0.00027
O41 0.00100 -0.00112 -0.00042
O42 0.00516 0.02798 0.02410

V10 moved by -0.00253 -0.01479 0.00001; energy -89162.614807
V1 0.00783 -0.02065 0.02262
V2 0.00097 0.00484 -0.00006
V3 0.00037 0.00391 0.00415
V4 -0.00069 -0.00810 0.00079
V5 0.00082 -0.00326 0.01004
V6 -0.00117 0.00324 -0.00692
V7 0.00266 -0.00036 0.01944
V8 0.00610 -0.13202 0.07790
V9 -0.06476 -0.04877 -0.02195
V10 0.09146 0.48828 -0.03243
V11 0.00776 -0.00895 0.00151
V12 -0.00409 -0.00897 -0.00312
Sn1 -0.00198 -0.00547 0.00842
Sn2 0.03127 -0.04622 -0.01383
Nb1 -0.01431 0.03645 -0.00343
Nb2 0.00205 -0.02496 -0.01040
Nb3 -0.00402 0.02322 0.00942
Nb4 0.00224 0.00608 -0.01304
O1 0.00390 0.00506 0.00397
O2 -0.00203 0.00484 -0.00695
O3 0.00371 0.00934 -0.00253
O4 0.00064 -0.00027 -0.00211
O5 -0.00355 0.00852 -0.00381
O6 -0.00054 -0.04265 0.00643
O7 -0.00336 -0.00191 -0.00135
O8 -0.00328 0.00023 -0.00331
O9 -0.00218 -0.00200 0.01207
O10 -0.00051 -0.00397 0.00076
O11 0.00066 -0.00024 -0.00561
O12 -0.00304 -0.00015 -0.00223
O13 -0.00020 -0.04463 -0.00391
O14 0.00440 -0.00529 -0.00133
O15 0.00057 0.00001 -0.00170
O16 -0.00006 0.00139 -0.00624
O17 0.00212 0.00392 -0.00227
O18 0.00190 -0.00168 -0.02508
O19 -0.00010 0.00122 -0.00285
O20 0.00043 0.00034 -0.00314
O21 0.00234 -0.00111 0.00067
O22 -0.00004 0.00152 -0.00102
O23 -0.00165 -0.00450 -0.00007
O24 -0.11371 -0.25130 -0.01368
O25 -0.00282 0.00567 0.00705
O26 0.01948 0.02507 0.00262
O27 0.00271 -0.00246 -0.00248
O28 0.00007 -0.00160 -0.00573
O29 -0.02003 0.00658 -0.00271
O30 -0.00495 0.02575 -0.00339
O31 0.01169 0.01374 0.00391
O32 -0.00019 0.00237 0.00541
O33 -0.01518 0.03283 -0.00104
O34 0.00511 -0.00527 0.00957
O35 0.00671 -0.05027 0.00174
O36 0.04143 0.05348 0.01977
O37 0.00572 -0.01317 0.00493
O38 -0.00042 -0.00210 0.00047
O39 0.00696 -0.00237 -0.00315
O40 0.00064 0.00356 -0.00016
O41 0.00016 0.00163 0.00053
O42 -0.00602 -0.02842 -0.02124

V10 moved by 0.00291 0.00333 0.01433; energy -89162.616034
V1 0.02709 -0.06660 0.04666
V2 0.00930 0.00446 0.01674
V3 0.00020 -0.00533 0.01240
V4 -0.00327 0.00781 0.01141
V5 0.00405 0.01102 0.01363
V6 -0.00049 -0.00148 0.02198
V7 -0.00945 -0.02479 0.01903
V8 -0.00473 0.01660 -0.03154
V9 0.02202 0.02157 -0.00552
V10 -0.08252 -0.08280 -0.30435
V11 0.00277 -0.00019 -0.00593
V12 0.00199 -0.00157 0.00168
Sn1 -0.00247 -0.00757 0.00014
Sn2 -0.01348 0.01509 -0.02102
Nb1 0.02497 -0.00447 -0.02626
Nb2 0.00123 0.01124 -0.00053
Nb3 -0.02278 0.03851 0.08744
Nb4 -0.03093 0.05360 0.13703
O1 -0.00407 -0.00024 -0.00159
O2 -0.00604 0.01601 -0.02513
O3 0.01116 0.01277 -0.00217
O4 0.00115 -0.00263 -0.01017
O5 -0.00270 0.00548 0.00688
O6 0.01530 0.00694 0.05026
O7 -0.01265 -0.00195 -0.00585
O8 -0.01701 0.00043 -0.00675
O9 -0.00002 -0.01310 -0.00401
O10 -0.00188 0.00842 -0.00703
O11 -0.00078 0.00192 -0.02220
O12 -0.00162 0.00021 -0.00160
O13 -0.00764 0.01490 0.02042
O14 -0.00613 0.00222 0.01033
O15 0.00320 0.00073 -0.00083
O16 0.00070 -0.00111 0.00079
O17 -0.00281 -0.00106 -0.00193
O18 -0.00043 0.00755 0.00942
O19 0.00090 0.00137 -0.00898
O20 0.00589 -0.00664 -0.02698
O21 0.02217 -0.00158 -0.00469
O22 0.00095 -0.00218 -0.00296
O23 0.00944 0.03787 -0.02216
O24 0.02816 0.04040 0.04118
O25 0.00951 -0.01867 -0.00044
O26 -0.00342 -0.00585 0.00186
O27 0.01148 -0.00065 -0.00546
O28 0.00401 -0.01135 -0.04007
O29 0.00168 0.00055 0.00291
O30 0.00214 -0.01037 0.01327
O31 -0.00293 -0.00284 0.00264
O32 -0.00073 0.00136 0.00436
O33 0.00304 -0.00786 0.00160
O34 -0.00682 0.00055 0.00519
O35 0.03511 0.00125 0.02125
O36 -0.00799 -0.00927 0.01338
O37 -0.00457 -0.00058 0.00271
O38 -0.00024 -0.00097 -0.00148
O39 -0.00233 -0.00100 0.01088
O40 0.00105 -0.00038 -0.00097
O41 -0.02621 -0.01939 -0.01050
O42 0.02852 -0.02631 0.02163

V10 moved by -0.00291 -0.00333 -0.01433; energy -89162.616053
V1 -0.02839 0.06398 -0.04814
V2 -0.00997 -0.00353 -0.01693
V3 -0.00094 0.00623 -0.01077
V4 0.00368 -0.00883 -0.01193
V5 -0.00570 -0.01094 -0.01223
V6 -0.00060 0.00063 -0.02224
V7 0.00951 0.02412 -0.01629
V8 0.00553 -0.01461 0.02905
V9 -0.02071 -0.02002 0.00537
V10 0.08573 0.07597 0.30601
V11 -0.00283 0.00144 0.00509
V12 -0.00302 0.00120 -0.00165
Sn1 0.00316 0.00659 -0.00045
Sn2 0.01406 -0.01419 0.02094
Nb1 -0.02564 0.00393 0.02606
Nb2 -0.00173 -0.01013 0.00232
Nb3 0.02416 -0.03875 -0.08853
Nb4 0.03028 -0.05188 -0.13299
O1 0.00390 0.00072 0.00129
O2 0.00589 -0.01559 0.02368
O3 -0.01044 -0.01357 0.00192
O4 -0.00052 0.00189 0.00820
O5 0.00336 -0.00616 -0.00720
O6 -0.01726 -0.00281 -0.06397
O7 0.01364 0.00252 0.00602
O8 0.01847 0.00000 0.00665
O9 -0.00004 0.01474 0.00375
O10 0.00275 -0.00608 0.00654
O11 0.00033 -0.00136 0.02260
O12 0.00125 -0.00050 0.00119
O13 0.00693 -0.01538 -0.02058
O14 0.00624 -0.00276 -0.01089
O15 -0.00271 -0.00045 0.00096
O16 -0.00045 0.00021 0.00012
O17 0.00210 0.00061 0.00184
O18 0.00006 -0.00664 -0.00852
O19 0.00012 -0.00217 0.00840
O20 -0.00582 0.00728 0.02602
O21 -0.02255 0.00180 0.00473
O22 0.00061 0.00168 0.00255
O23 -0.00959 -0.03740 0.02121
O24 -0.02812 -0.04217 -0.04025
O25 -0.00997 0.01917 0.00211
O26 0.00210 0.00502 -0.00237
O27 -0.01191 0.00060 0.00561
O28 -0.00430 0.01128 0.03942
O29 -0.00098 -0.00021 -0.00279
O30 -0.00195 0.00941 -0.01321
O31 0.00210 0.00267 -0.00210
O32 0.00089 -0.00116 -0.00407
O33 -0.00276 0.00697 -0.00128
O34 0.00685 -0.00009 -0.00356
O35 -0.03543 -0.00138 -0.02243
O36 0.00725 0.00982 -0.01364
O37 0.00359 -0.00095 -0.00241
O38 0.00042 0.00192 0.00093
O39 0.00176 0.00185 -0.00984
O40 -0.00100 -0.00020 0.00047
O41 0.02676 0.01938 0.01040
O42 -0.02816 0.02624 -0.01023

V11 moved by 0.01500 -0.00002 0.00000; energy -89162.613679
V1 0.00200 0.00023 0.00103
V2 -0.00157 -0.00200 -0.00939
V3 -0.01369 0.00991 0.00835
V4 0.00411 -0.01577 0.01199
V5 0.00208 0.00383 -0.00837
V6 -0.00546 -0.00061 0.00175
V7 0.00723 0.00182 0.00386
V8 0.19759 0.05275 0.02991
V9 0.02453 0.03047 0.00828
V10 0.00179 -0.00874 0.00336
V11 -0.63362 0.07624 0.01695
V12 -0.00619 0.00016 0.00553
Sn1 -0.00024 0.00188 0.00146
Sn2 -0.01768 -0.02809 -0.00749
Nb1 -0.01008 0.05484 -0.04365
Nb2 0.00629 -0.00105 0.01420
Nb3 0.00093 -0.00238 0.00211
Nb4 0.00349 -0.00297 -0.00382
O1 -0.00280 0.00170 0.00078
O2 0.00020 -0.00036 -0.00414
O3 -0.00023 -0.00269 -0.00177
O4 0.00086 -0.00269 -0.00810
O5 0.00355 -0.00100 -0.00163
O6 -0.00073 0.00065 -0.00154
O7 -0.00160 0.00041 0.00063
O8 -0.00119 -0.00179 0.00011
O9 -0.00004 0.00405 -0.00303
O10 0.00515 0.00398 0.00103
O11 -0.00074 0.00020 0.00032
O12 0.00489 0.00041 0.00301
O13 -0.01015 -0.01038 -0.00128
O14 -0.00198 0.00359 0.01795
O15 -0.00254 -0.00001 -0.00123
O16 0.05225 -0.01286 0.03024
O17 -0.00498 -0.00003 -0.00132
O18 -0.01409 -0.00276 -0.00095
O19 0.00086 -0.00030 -0.00492
O20 -0.00007 0.00194 -0.00092
O21 0.00123 -0.00127 -0.00127
O22 0.00466 0.00125 0.00057
O23 -0.00119 -0.00187 0.00088
O24 -0.01206 0.00510 -0.00419
O25 0.00128 0.00455 0.00336
O26 -0.06987 -0.01228 -0.00928
O27 0.00206 0.00022 0.00055
O28 -0.00012 -0.00012 -0.00041
O29 0.38232 -0.13055 -0.03149
O30 -0.01292 -0.00683 -0.01170
O31 0.03910 -0.01807 -0.00650
O32 0.01898 -0.00322 -0.01993
O33 -0.01657 -0.01108 0.00122
O34 0.00198 -0.00887 -0.00025
O35 0.01342 -0.00016 0.00105
O36 -0.00990 -0.00130 -0.00145
O37 0.06806 0.03558 0.01834
O38 0.00162 0.00621 -0.00160
O39 0.00417 -0.01114 0.00027
O40 -0.00149 -0.00231 -0.00193
O41 0.00042 -0.00005 0.00039
O42 -0.00331 0.00362 0.00402

V11 moved by -0.01500 0.00002 0.00000; energy -89162.613466
V1 -0.00335 -0.00313 -0.00219
V2 0.00108 0.00292 0.00875
V3 0.01329 -0.00924 -0.00698
V4 -0.00401 0.01484 -0.01267
V5 -0.00380 -0.00412 0.01002
V6 0.00442 -0.00022 -0.00191
V7 -0.00700 -0.00203 -0.00097
V8 -0.19517 -0.05200 -0.03128
V9 -0.02289 -0.02927 -0.00823
V10 -0.00374 0.00779 -0.00521
V11 0.67632 -0.09301 -0.02026
V12 0.00497 -0.00053 -0.00566
Sn1 0.00089 -0.00281 -0.00204
Sn2 0.01783 0.02798 0.00768
Nb1 0.01095 -0.05398 0.04323
Nb2 -0.00662 0.00228 -0.01311
Nb3 0.00026 0.00218 -0.00291
Nb4 -0.00311 0.00317 0.00416
O1 0.00267 -0.00114 -0.00094
O2 -0.00031 0.00069 0.00283
O3 0.00092 0.00196 0.00156
O4 -0.00025 0.00203 0.00637
O5 -0.00282 0.00034 0.00144
O6 0.00042 -0.00007 0.00028
O7 0.00246 0.00014 -0.00044
O8 0.00272 0.00231 -0.00018
O9 -0.00006 -0.00279 0.00278
O10 -0.00427 -0.00184 -0.00161
O11 0.00029 0.00037 0.00027
O12 -0.00541 -0.00074 -0.00359
O13 0.00856 0.01017 0.00151
O14 0.00179 -0.00415 -0.01814
O15 0.00305 0.00028 0.00134
O16 -0.05305 0.01250 -0.02908
O17 0.00445 -0.00029 0.00117
O18 0.01369 0.00364 0.00157
O19 0.00014 -0.00050 0.00454
O20 0.00010 -0.00130 0.00017
O21 -0.00218 0.00153 0.00136
O22 -0.00323 -0.00173 -0.00098
O23 0.00082 0.00165 -0.00140
O24 0.01261 -0.00620 0.00462
O25 -0.00188 -0.00355 -0.00189
O26 0.06990 0.01141 0.00840
O27 -0.00246 -0.00028 -0.00026
O28 -0.00018 0.00006 -0.00007
O29 -0.42322 0.14634 0.03392
O30 0.01311 0.00617 0.01202
O31 -0.04114 0.01798 0.00705
O32 -0.01927 0.00367 0.02066
O33 0.01670 0.01049 -0.00101
O34 -0.00200 0.00917 0.00144
O35 -0.01107 -0.00117 -0.00130
O36 0.00916 0.00182 0.00113
O37 -0.06984 -0.03483 -0.01791
O38 -0.00144 -0.00524 0.00111
O39 -0.00482 0.01162 0.00078
O40 0.00151 0.00171 0.00150
O41 0.00059 0.00040 -0.00028
O42 0.00296 -0.00340 -0.00115

V11 moved by 0.00253 0.01479 -0.00001; energy -89162.615330
V1 -0.00067 0.00875 0.00049
V2 -0.00174 -0.00001 -0.02861
V3 0.00108 -0.01796 -0.00174
V4 -0.00885 0.01015 -0.02437
V5 0.00561 0.00311 -0.00943
V6 -0.00186 0.01739 0.00418
V7 -0.00077 -0.00487 0.00056
V8 -0.00452 -0.03714 -0.00039
V9 0.07519 0.05446 0.01877
V10 -0.01224 0.00943 -0.00122
V11 -0.03256 -0.42342 0.02646
V12 0.00038 -0.01596 0.00508
Sn1 -0.00012 0.00425 -0.00447
Sn2 -0.06132 0.05723 0.02149
Nb1 0.00266 0.14518 -0.09843
Nb2 0.00281 -0.00566 0.00863
Nb3 0.00082 0.00068 -0.00507
Nb4 0.00079 0.01411 0.00241
O1 -0.00390 0.00273 -0.00031
O2 -0.00021 0.00048 0.00149
O3 0.00079 -0.00205 -0.00003
O4 0.00021 0.00196 0.00218
O5 0.00471 -0.00234 -0.01620
O6 0.00011 -0.00342 0.00704
O7 -0.00220 0.00028 0.00259
O8 -0.00248 -0.00507 0.00151
O9 0.00088 0.00491 -0.00026
O10 0.00044 0.00074 -0.00803
O11 0.00069 -0.00282 0.00496
O12 -0.00057 0.00287 0.00126
O13 -0.02359 -0.03105 -0.00447
O14 -0.00556 0.00640 0.04033
O15 0.00221 0.00199 0.00098
O16 -0.00093 0.03537 -0.01631
O17 0.00245 0.00140 0.00287
O18 -0.00199 0.00674 0.00389
O19 -0.00038 0.00063 0.00350
O20 0.00162 -0.00546 0.00771
O21 -0.00197 -0.00405 -0.00312
O22 -0.00386 -0.00416 0.00439
O23 0.00016 0.00147 -0.00023
O24 -0.00347 0.00912 -0.00303
O25 0.00867 -0.01035 0.01431
O26 0.01591 0.03182 0.00396
O27 0.00257 -0.00181 0.00255
O28 -0.00014 -0.00098 0.00007
O29 -0.04741 0.05518 -0.00117
O30 -0.00747 0.00701 -0.00923
O31 0.00377 0.03535 -0.00210
O32 0.00037 0.01472 0.01228
O33 -0.00845 0.00741 0.00165
O34 0.00326 -0.02625 0.00190
O35 0.02757 -0.00619 0.00197
O36 -0.01784 -0.01060 -0.00490
O37 0.07901 0.10351 0.04030
O38 0.00201 0.00780 -0.00031
O39 0.00908 -0.03401 0.00035
O40 0.00097 0.00018 -0.00081
O41 0.00017 -0.00479 -0.00017
O42 0.00013 -0.00438 -0.00770

V11 moved by -0.00253 -0.01479 0.00001; energy -89162.615364
V1 -0.00055 -0.01173 -0.00175
V2 0.00131 0.00099 0.02788
V3 -0.00172 0.01850 0.00291
V4 0.00916 -0.01073 0.02360
V5 -0.00749 -0.00318 0.01096
V6 0.00074 -0.01820 -0.00401
V7 0.00096 0.00465 0.00218
V8 0.00701 0.03804 -0.00056
V9 -0.07536 -0.05353 -0.01885
V10 0.01066 -0.01088 -0.00047
V11 0.02294 0.41617 -0.02092
V12 -0.00141 0.01573 -0.00556
Sn1 0.00072 -0.00518 0.00375
Sn2 0.06394 -0.05766 -0.02164
Nb1 -0.00210 -0.14341 0.09730
Nb2 -0.00312 0.00695 -0.00729
Nb3 0.00034 -0.00091 0.00436
Nb4 -0.00028 -0.01414 -0.00210
O1 0.00366 -0.00219 0.00010
O2 0.00009 -0.00016 -0.00263
O3 -0.00008 0.00127 -0.00018
O4 0.00042 -0.00263 -0.00397
O5 -0.00415 0.00164 0.01630
O6 -0.00047 0.00406 -0.00843
O7 0.00303 0.00028 -0.00240
O8 0.00396 0.00557 -0.00154
O9 -0.00097 -0.00360 -0.00005
O10 0.00059 0.00154 0.00736
O11 -0.00116 0.00340 -0.00434
O12 0.00015 -0.00318 -0.00162
O13 0.02196 0.03109 0.00478
O14 0.00538 -0.00698 -0.04043
O15 -0.00158 -0.00168 -0.00079
O16 0.00142 -0.03564 0.01614
O17 -0.00301 -0.00180 -0.00296
O18 0.00155 -0.00599 -0.00360
O19 0.00138 -0.00144 -0.00394
O20 -0.00160 0.00609 -0.00843
O21 0.00098 0.00429 0.00314
O22 0.00539 0.00356 -0.00490
O23 -0.00052 -0.00162 -0.00029
O24 0.00389 -0.01000 0.00338
O25 -0.00955 0.01138 -0.01307
O26 -0.01804 -0.03206 -0.00453
O27 -0.00293 0.00178 -0.00223
O28 -0.00014 0.00089 -0.00062
O29 0.05015 -0.05527 0.00069
O30 0.00771 -0.00802 0.00932
O31 -0.00765 -0.04543 0.00060
O32 -0.00022 -0.01424 -0.01073
O33 0.00854 -0.00843 -0.00150
O34 -0.00314 0.02661 -0.00083
O35 -0.02510 0.00519 -0.00238
O36 0.01726 0.01106 0.00458
O37 -0.07094 -0.08756 -0.04190
O38 -0.00186 -0.00694 -0.00010
O39 -0.00952 0.03464 0.00080
O40 -0.00090 -0.00082 0.00040
O41 0.00086 0.00512 0.00028
O42 -0.00056 0.00474 0.01067

V11 moved by 0.00291 0.00333 0.01433; energy -89162.615562
V1 -0.00415 0.00572 0.01529
V2 -0.00843 -0.01714 0.01575
V3 -0.02173 0.04319 0.07559
V4 0.03282 -0.07347 0.05190
V5 -0.00717 -0.00664 -0.00145
V6 0.00456 0.01275 -0.00462
V7 0.01499 0.00671 0.01463
V8 0.03023 -0.00071 -0.01773
V9 0.03192 0.02627 -0.00292
V10 0.00054 -0.00207 -0.00586
V11 -0.09469 -0.05661 -0.37904
V12 -0.02585 0.03197 0.09243
Sn1 0.00465 0.00773 0.01416
Sn2 -0.02904 0.02095 -0.01835
Nb1 -0.00294 0.01531 -0.02284
Nb2 -0.00061 -0.00077 0.02207
Nb3 -0.00102 -0.00545 0.01411
Nb4 0.00187 -0.00293 -0.00570
O1 0.01911 0.00044 -0.00387
O2 0.00129 -0.00146 -0.02460
O3 0.00038 -0.00367 -0.00498
O4 0.00324 -0.01270 -0.03112
O5 0.00945 -0.01508 -0.00527
O6 0.00032 -0.00031 -0.00253
O7 0.00389 0.00089 -0.00219
O8 -0.00145 -0.00067 -0.00358
O9 -0.00052 0.00923 -0.00713
O10 -0.00100 -0.01677 0.00045
O11 0.00014 0.00136 -0.00909
O12 0.00981 -0.00042 -0.00234
O13 -0.00394 -0.00761 0.00139
O14 0.00026 0.00339 0.00408
O15 -0.01484 -0.00203 -0.00584
O16 0.03535 -0.00945 0.18682
O17 -0.01875 -0.00267 -0.00637
O18 -0.00551 0.00434 0.01268
O19 0.00010 0.00003 -0.01897
O20 -0.00399 0.01796 -0.02015
O21 -0.00252 -0.00019 0.00009
O22 0.01322 0.00850 -0.00145
O23 -0.00118 -0.00387 0.00077
O24 -0.00280 0.00167 0.00128
O25 -0.00103 0.00794 0.01554
O26 -0.00856 0.01080 0.01794
O27 -0.00035 0.00219 -0.00198
O28 0.00049 -0.00279 -0.01021
O29 0.02354 -0.00279 0.03495
O30 -0.00783 0.00043 0.00021
O31 0.01091 0.02982 0.02981
O32 0.02183 -0.02558 -0.05161
O33 -0.00450 -0.00327 0.01166
O34 0.00045 -0.01018 0.01273
O35 0.00302 -0.00008 0.00196
O36 -0.00726 -0.00353 0.00106
O37 0.01470 0.01093 0.03277
O38 0.00585 0.02769 -0.01393
O39 0.00122 -0.00945 0.00237
O40 -0.01926 -0.01320 -0.00998
O41 0.00243 0.00271 0.00068
O42 -0.00161 0.00262 0.01048

V11 moved by -0.00291 -0.00333 -0.01433; energy -89162.615674
V1 0.00290 -0.00887 -0.01643
V2 0.00815 0.01843 -0.01619
V3 0.02062 -0.04183 -0.07323
V4 -0.03234 0.07171 -0.05208
V5 0.00525 0.00643 0.00285
V6 -0.00547 -0.01348 0.00423
V7 -0.01446 -0.00684 -0.01203
V8 -0.02807 0.00176 0.01684
V9 -0.03118 -0.02509 0.00315
V10 -0.00207 0.00059 0.00431
V11 0.08675 0.06610 0.35582
V12 0.02557 -0.03324 -0.09491
Sn1 -0.00406 -0.00893 -0.01461
Sn2 0.03005 -0.02064 0.01892
Nb1 0.00364 -0.01654 0.02405
Nb2 0.00033 0.00198 -0.02050
Nb3 0.00220 0.00536 -0.01481
Nb4 -0.00144 0.00298 0.00560
O1 -0.01973 0.00013 0.00369
O2 -0.00145 0.00185 0.02347
O3 0.00036 0.00299 0.00473
O4 -0.00260 0.01195 0.02928
O5 -0.00896 0.01469 0.00495
O6 -0.00067 0.00100 0.00095
O7 -0.00310 -0.00036 0.00234
O8 0.00294 0.00124 0.00348
O9 0.00046 -0.00806 0.00686
O10 0.00197 0.01862 -0.00090
O11 -0.00062 -0.00076 0.00971
O12 -0.01010 0.00009 0.00200
O13 0.00257 0.00777 -0.00119
O14 -0.00041 -0.00407 -0.00473
O15 0.01512 0.00224 0.00587
O16 -0.03018 0.00355 -0.16427
O17 0.01824 0.00240 0.00625
O18 0.00491 -0.00362 -0.01215
O19 0.00086 -0.00073 0.01845
O20 0.00400 -0.01727 0.01951
O21 0.00147 0.00051 0.00007
O22 -0.01157 -0.00883 0.00099
O23 0.00077 0.00352 -0.00116
O24 0.00343 -0.00268 -0.00091
O25 0.00033 -0.00690 -0.01395
O26 0.00664 -0.01124 -0.01801
O27 -0.00004 -0.00225 0.00223
O28 -0.00079 0.00272 0.00978
O29 -0.02032 0.00217 -0.03399
O30 0.00794 -0.00130 -0.00043
O31 -0.01185 -0.03138 -0.02866
O32 -0.02218 0.02650 0.04979
O33 0.00466 0.00243 -0.01150
O34 -0.00049 0.01059 -0.01145
O35 -0.00102 -0.00084 -0.00242
O36 0.00673 0.00410 -0.00136
O37 -0.01546 -0.01195 -0.03241
O38 -0.00583 -0.02728 0.01368
O39 -0.00181 0.01030 -0.00142
O40 0.01961 0.01283 0.00966
O41 -0.00137 -0.00233 -0.00052
O42 0.00120 -0.00222 -0.00731

V12 moved by 0.01500 -0.00002 0.00000; energy -89162.615459
V1 -0.00324 -0.03354 -0.01517
V2 -0.01937 -0.00617 -0.00285
V3 0.00370 -0.00627 0.00435
V4 -0.00509 0.00269 0.00365
V5 0.00062 0.00053 0.00041
V6 -0.00105 -0.00116 -0.00092
V7 -0.01130 0.00398 -0.01719
V8 0.00542 0.00421 0.00774
V9 0.01187 -0.00548 -0.00242
V10 0.00497 0.00194 0.00007
V11 -0.00564 0.00242 -0.02720
V12 -0.40283 0.01992 0.10608
Sn1 0.02686 0.06364 0.00716
Sn2 -0.00458 -0.00478 0.01672
Nb1 -0.00327 0.00145 -0.00247
Nb2 0.25377 -0.04708 -0.00495
Nb3 0.00559 0.00414 -0.00700
Nb4 -0.00098 0.00424 -0.00023
O1 0.00422 0.05801 0.00416
O2 0.01138 0.00445 0.01870
O3 -0.02584 0.01155 0.00440
O4 -0.00995 0.00381 0.00184
O5 0.03330 -0.02596 0.01169
O6 0.00002 0.00114 -0.00064
O7 0.00871 -0.00582 0.00191
O8 0.01730 0.00064 0.00190
O9 -0.02017 -0.02023 0.00779
O10 0.00090 0.00272 -0.00071
O11 0.00010 0.00072 0.00256
O12 -0.00329 -0.00062 -0.00011
O13 0.00265 0.00384 -0.00057
O14 0.00245 0.00001 0.00020
O15 0.00995 -0.00149 -0.00066
O16 0.00235 -0.00197 0.00341
O17 0.00347 0.00295 0.00129
O18 -0.00071 0.00015 -0.00030
O19 -0.00312 -0.00255 -0.01398
O20 0.00055 0.00101 -0.00306
O21 0.00053 -0.00015 0.00006
O22 -0.00071 -0.00068 -0.00032
O23 -0.00100 -0.00513 0.00224
O24 -0.00246 -0.00521 -0.00201
O25 0.00052 -0.00056 -0.00054
O26 0.00347 -0.00316 -0.00290
O27 -0.00338 -0.00106 -0.00018
O28 -0.00098 0.00133 0.00171
O29 -0.00388 0.00020 0.00221
O30 -0.01637 0.00924 -0.01958
O31 0.00023 -0.00562 0.00152
O32 0.07532 -0.06033 -0.10978
O33 -0.00088 0.00051 -0.00129
O34 -0.00096 0.00086 0.00167
O35 -0.00439 0.00031 0.00021
O36 -0.00388 0.00142 -0.00166
O37 0.00092 0.00253 0.00148
O38 0.02471 0.01605 -0.01075
O39 -0.00212 -0.00975 0.01373
O40 0.04600 0.02265 0.01780
O41 -0.00018 -0.00029 -0.00006
O42 -0.00024 -0.00019 0.00084

V12 moved by -0.01500 0.00002 0.00000; energy -89162.615470
V1 0.00157 0.03024 0.01425
V2 0.01791 0.00599 0.00252
V3 -0.00443 0.00719 -0.00316
V4 0.00556 -0.00414 -0.00428
V5 -0.00231 -0.00077 0.00098
V6 0.00002 0.00025 0.00066
V7 0.01154 -0.00396 0.01959
V8 -0.00456 -0.00357 -0.00881
V9 -0.01068 0.00667 0.00264
V10 -0.00653 -0.00321 -0.00167
V11 0.00551 -0.00133 0.02533
V12 0.40268 -0.01610 -0.10571
Sn1 -0.02647 -0.06553 -0.00771
Sn2 0.00505 0.00542 -0.01650
Nb1 0.00415 -0.00176 0.00249
Nb2 -0.24950 0.04700 0.00647
Nb3 -0.00452 -0.00385 0.00572
Nb4 0.00132 -0.00399 0.00041
O1 0.00434 -0.05295 -0.00378
O2 -0.01160 -0.00374 -0.01924
O3 0.02629 -0.01199 -0.00453
O4 0.01045 -0.00439 -0.00338
O5 -0.03312 0.02467 -0.01208
O6 -0.00032 -0.00052 -0.00081
O7 -0.00721 0.00623 -0.00174
O8 -0.01579 0.00010 -0.00200
O9 0.01998 0.02063 -0.00770
O10 0.00007 -0.00056 0.00038
O11 -0.00046 -0.00017 -0.00198
O12 0.00289 0.00033 -0.00030
O13 -0.00418 -0.00393 0.00083
O14 -0.00263 -0.00043 -0.00026
O15 -0.00951 0.00175 0.00081
O16 -0.00205 0.00107 -0.00249
O17 -0.00405 -0.00326 -0.00137
O18 0.00039 0.00059 0.00068
O19 0.00410 0.00189 0.01353
O20 -0.00055 -0.00014 0.00202
O21 -0.00154 0.00042 0.00006
O22 0.00220 0.00026 -0.00003
O23 0.00059 0.00467 -0.00264
O24 0.00299 0.00406 0.00232
O25 -0.00121 0.00157 0.00218
O26 -0.00422 0.00261 0.00242
O27 0.00284 0.00110 0.00048
O28 0.00066 -0.00134 -0.00204
O29 0.00420 0.00021 -0.00208
O30 0.01620 -0.00990 0.01923
O31 -0.00122 0.00529 -0.00091
O32 -0.07386 0.06104 0.11193
O33 0.00103 -0.00113 0.00143
O34 0.00094 -0.00045 -0.00049
O35 0.00647 -0.00127 -0.00061
O36 0.00341 -0.00086 0.00131
O37 -0.00188 -0.00371 -0.00123
O38 -0.02457 -0.01494 0.01032
O39 0.00145 0.01046 -0.01278
O40 -0.05888 -0.02902 -0.02101
O41 0.00123 0.00069 0.00017
O42 -0.00015 0.00050 0.00215

V12 moved by 0.00253 0.01479 -0.00001; energy -89162.615529
V1 -0.03347 0.06490 0.05050
V2 0.05590 0.12529 -0.02264
V3 0.00469 -0.00322 0.00836
V4 -0.00067 0.01454 -0.00189
V5 -0.00101 0.00373 0.00238
V6 -0.00253 -0.00245 -0.00783
V7 0.00472 -0.01697 0.03536
V8 -0.00387 -0.00205 0.00621
V9 -0.00017 -0.00602 -0.00784
V10 -0.00489 0.00934 -0.00330
V11 -0.00071 -0.01512 0.03193
V12 -0.04871 -0.39098 -0.14489
Sn1 0.03025 0.05405 0.01187
Sn2 -0.00597 0.00596 -0.05439
Nb1 0.00147 0.03234 0.01651
Nb2 0.10194 -0.05835 -0.00241
Nb3 0.00638 0.02614 -0.00618
Nb4 0.00337 -0.00896 -0.01014
O1 -0.02994 0.03908 0.00924
O2 0.00367 0.00918 -0.03542
O3 0.00457 0.00605 -0.00124
O4 -0.00540 0.00333 -0.00143
O5 0.00660 0.03380 -0.01619
O6 0.00378 -0.01181 0.00133
O7 -0.03076 -0.00474 0.00297
O8 -0.01383 -0.03234 -0.01125
O9 0.00084 -0.00089 0.00255
O10 0.00138 0.00617 -0.00216
O11 0.00655 -0.01635 -0.00752
O12 0.00122 -0.00170 -0.00242
O13 -0.00806 -0.01643 0.00263
O14 0.00259 -0.01421 -0.02556
O15 -0.00866 0.00254 -0.00227
O16 -0.00144 0.00105 -0.00615
O17 -0.00473 -0.00640 -0.00229
O18 0.00142 -0.00070 -0.00501
O19 -0.00142 -0.00446 -0.01000
O20 0.00126 -0.01277 0.02637
O21 -0.00004 0.00089 0.00151
O22 0.00242 -0.00220 -0.00046
O23 0.00300 0.01557 -0.00141
O24 -0.00105 -0.00280 -0.00197
O25 -0.00046 -0.00076 0.00447
O26 -0.00082 0.00951 0.00096
O27 0.00232 -0.01646 -0.00241
O28 0.00055 -0.00017 0.00836
O29 0.00350 0.00112 -0.00289
O30 -0.00594 0.00917 -0.00904
O31 -0.00483 0.01329 0.00407
O32 -0.04982 0.12694 0.16405
O33 -0.00118 0.00220 0.00060
O34 0.00175 -0.00360 0.00238
O35 0.00552 -0.00374 -0.00075
O36 0.01078 -0.00283 0.00514
O37 -0.00059 -0.00199 -0.00446
O38 -0.03468 0.00624 -0.03091
O39 -0.00302 -0.01450 0.01160
O40 0.03627 0.05373 0.02746
O41 0.00014 -0.00060 0.00192
O42 -0.00017 0.00041 0.00396

V12 moved by -0.00253 -0.01479 0.00001; energy -89162.615533
V1 0.03313 -0.06878 -0.05223
V2 -0.05641 -0.12353 0.02172
V3 -0.00552 0.00442 -0.00672
V4 0.00108 -0.01587 0.00120
V5 -0.00074 -0.00394 -0.00099
V6 0.00145 0.00150 0.00766
V7 -0.00446 0.01700 -0.03310
V8 0.00482 0.00250 -0.00759
V9 0.00123 0.00764 0.00793
V10 0.00332 -0.01085 0.00170
V11 0.00052 0.01603 -0.03367
V12 0.05204 0.39092 0.14364
Sn1 -0.03027 -0.05569 -0.01252
Sn2 0.00683 -0.00533 0.05575
Nb1 -0.00079 -0.03255 -0.01612
Nb2 -0.10261 0.05978 0.00395
Nb3 -0.00536 -0.02667 0.00559
Nb4 -0.00297 0.00914 0.01018
O1 0.03118 -0.03831 -0.00918
O2 -0.00390 -0.00893 0.03470
O3 -0.00391 -0.00699 0.00097
O4 0.00606 -0.00415 -0.00072
O5 -0.00425 -0.03941 0.01813
O6 -0.00420 0.01257 -0.00282
O7 0.03184 0.00533 -0.00289
O8 0.01527 0.03292 0.01124
O9 -0.00082 0.00241 -0.00300
O10 -0.00040 -0.00394 0.00177
O11 -0.00714 0.01714 0.00821
O12 -0.00166 0.00138 0.00203
O13 0.00650 0.01647 -0.00247
O14 -0.00272 0.01363 0.02538
O15 0.00918 -0.00229 0.00243
O16 0.00175 -0.00195 0.00704
O17 0.00411 0.00606 0.00223
O18 -0.00175 0.00146 0.00542
O19 0.00247 0.00367 0.00963
O20 -0.00126 0.01356 -0.02722
O21 -0.00090 -0.00061 -0.00139
O22 -0.00086 0.00177 0.00005
O23 -0.00343 -0.01596 0.00106
O24 0.00165 0.00189 0.00236
O25 -0.00021 0.00172 -0.00283
O26 -0.00012 -0.01015 -0.00145
O27 -0.00261 0.01651 0.00273
O28 -0.00082 0.00011 -0.00886
O29 -0.00309 -0.00071 0.00301
O30 0.00608 -0.01013 0.00950
O31 0.00400 -0.01379 -0.00345
O32 0.04768 -0.12695 -0.15835
O33 0.00134 -0.00283 -0.00044
O34 -0.00174 0.00395 -0.00123
O35 -0.00332 0.00278 0.00034
O36 -0.01145 0.00334 -0.00549
O37 -0.00032 0.00093 0.00452
O38 0.03374 0.00073 0.02525
O39 0.00253 0.01514 -0.01072
O40 -0.04040 -0.05504 -0.02921
O41 0.00089 0.00099 -0.00177
O42 -0.00024 -0.00007 -0.00091

V12 moved by 0.00291 0.00333 0.01433; energy -89162.613709
V1 -0.00966 0.00798 -0.04792
V2 -0.03353 -0.04832 -0.01475
V3 0.00705 0.00527 0.01581
V4 0.00786 -0.00526 0.01403
V5 -0.00294 0.00226 0.00880
V6 0.00001 -0.00399 0.01000
V7 0.00555 -0.00906 0.07042
V8 0.00777 0.00874 0.01657
V9 -0.00516 -0.01253 0.00090
V10 -0.00222 0.00511 -0.00011
V11 0.00430 0.00151 0.09477
V12 0.03472 -0.25198 -0.62006
Sn1 0.01599 0.03019 -0.00586
Sn2 0.01073 -0.02471 0.02816
Nb1 0.00147 0.02073 -0.01171
Nb2 0.08331 -0.02278 -0.02666
Nb3 -0.00219 0.00074 -0.01388
Nb4 -0.00118 -0.00868 0.02128
O1 -0.03422 0.02428 0.03029
O2 0.01319 -0.01811 -0.04232
O3 -0.00835 0.00372 0.00574
O4 -0.00379 -0.00007 -0.00075
O5 -0.00787 0.02267 0.05388
O6 0.00112 -0.00169 0.00918
O7 0.02154 -0.00106 0.00199
O8 0.00871 0.00198 0.00747
O9 -0.00279 -0.01280 0.01271
O10 0.00100 0.00461 -0.00393
O11 0.00018 0.00195 0.00479
O12 0.00287 -0.00327 -0.00559
O13 -0.00039 0.00237 -0.00072
O14 -0.00202 0.00143 0.02645
O15 -0.01369 0.00014 -0.00654
O16 -0.00741 0.00671 -0.02646
O17 -0.00405 -0.00686 -0.00632
O18 0.00270 -0.00603 -0.01811
O19 -0.00203 -0.00344 -0.00659
O20 -0.00074 0.00484 -0.01053
O21 -0.00309 0.00066 -0.00241
O22 0.00029 0.00014 -0.00253
O23 0.00483 0.01673 -0.01196
O24 -0.00173 -0.00677 0.00024
O25 -0.00211 0.00298 -0.00829
O26 -0.01923 -0.00196 -0.01143
O27 -0.00424 0.00393 0.00294
O28 -0.00125 0.00198 -0.00069
O29 0.00625 -0.00090 -0.00733
O30 -0.00218 0.00495 -0.00011
O31 0.00555 0.01400 -0.00965
O32 -0.12609 0.20951 0.40499
O33 -0.00078 0.00320 -0.00630
O34 -0.00046 0.00373 -0.00617
O35 0.00538 -0.00387 -0.00087
O36 -0.00054 0.00334 -0.00152
O37 -0.00448 -0.01904 -0.00376
O38 0.01758 0.01365 0.04882
O39 0.00035 -0.00410 0.01163
O40 0.03680 0.04246 0.05184
O41 0.00218 0.00148 -0.00164
O42 0.00114 -0.00268 -0.01026

V12 moved by -0.00291 -0.00333 -0.01433; energy -89162.613872
V1 0.00838 -0.01082 0.04768
V2 0.03326 0.04984 0.01419
V3 -0.00789 -0.00410 -0.01417
V4 -0.00745 0.00381 -0.01462
V5 0.00125 -0.00252 -0.00727
V6 -0.00110 0.00310 -0.01011
V7 -0.00503 0.00894 -0.06876
V8 -0.00665 -0.00825 -0.01805
V9 0.00601 0.01386 -0.00102
V10 0.00051 -0.00640 -0.00170
V11 -0.00442 -0.00058 -0.09495
V12 -0.01924 0.23354 0.58820
Sn1 -0.01555 -0.03153 0.00560
Sn2 -0.00988 0.02487 -0.02810
Nb1 -0.00069 -0.02041 0.01205
Nb2 -0.08467 0.02411 0.02811
Nb3 0.00325 -0.00109 0.01336
Nb4 0.00160 0.00895 -0.02127
O1 0.03504 -0.02313 -0.02993
O2 -0.01335 0.01828 0.04070
O3 0.00908 -0.00461 -0.00609
O4 0.00449 -0.00075 -0.00136
O5 0.00857 -0.02374 -0.05342
O6 -0.00147 0.00230 -0.01051
O7 -0.02056 0.00159 -0.00185
O8 -0.00732 -0.00143 -0.00765
O9 0.00292 0.01442 -0.01312
O10 -0.00003 -0.00243 0.00355
O11 -0.00063 -0.00135 -0.00441
O12 -0.00337 0.00296 0.00518
O13 -0.00128 -0.00257 0.00098
O14 0.00175 -0.00239 -0.02682
O15 0.01411 0.00013 0.00672
O16 0.00767 -0.00754 0.02718
O17 0.00343 0.00660 0.00625
O18 -0.00306 0.00685 0.01868
O19 0.00309 0.00273 0.00608
O20 0.00073 -0.00410 0.00963
O21 0.00216 -0.00039 0.00253
O22 0.00129 -0.00055 0.00211
O23 -0.00528 -0.01725 0.01166
O24 0.00231 0.00572 0.00022
O25 0.00140 -0.00197 0.00993
O26 0.01802 0.00146 0.01077
O27 0.00390 -0.00394 -0.00264
O28 0.00100 -0.00211 0.00007
O29 -0.00588 0.00135 0.00736
O30 0.00240 -0.00582 0.00072
O31 -0.00640 -0.01407 0.01008
O32 0.11246 -0.19119 -0.37426
O33 0.00090 -0.00375 0.00649
O34 0.00050 -0.00338 0.00736
O35 -0.00307 0.00282 0.00048
O36 0.00010 -0.00283 0.00129
O37 0.00350 0.01769 0.00383
O38 -0.01780 -0.01171 -0.04956
O39 -0.00093 0.00460 -0.01052
O40 -0.03935 -0.04370 -0.05200
O41 -0.00116 -0.00110 0.00175
O42 -0.00154 0.00302 0.01335

Sn1 moved by 0.01500 -0.00002 0.00000; energy -89162.616027
V1 0.14529 0.03472 0.01005
V2 -0.01942 -0.03074 -0.00501
V3 -0.00260 -0.00368 0.01395
V4 -0.00794 0.00249 -0.00322
V5 0.00246 0.00070 0.00391
V6 -0.00189 -0.00174 0.00506
V7 0.00237 0.00439 -0.00972
V8 0.00270 -0.00096 -0.00392
V9 -0.00720 0.00459 -0.00351
V10 0.00242 0.00111 -0.00478
V11 -0.00060 0.00016 0.00443
V12 0.02597 0.02597 0.00489
Sn1 -0.32801 0.04320 0.00478
Sn2 0.00460 0.00008 0.00658
Nb1 -0.00454 -0.00480 0.01141
Nb2 -0.01716 -0.06002 -0.01031
Nb3 0.02999 0.02098 0.00841
Nb4 0.00091 0.00084 -0.00298
O1 -0.01354 0.00335 0.00153
O2 -0.00836 -0.00614 0.00771
O3 0.07649 -0.02868 -0.01344
O4 0.00295 0.00076 -0.00741
O5 -0.01230 -0.00634 -0.00583
O6 -0.01228 0.00040 -0.00011
O7 -0.00426 0.00287 0.00096
O8 0.08058 -0.05960 -0.02774
O9 0.00414 0.00471 -0.00143
O10 0.00113 0.00343 -0.00162
O11 -0.01572 0.00218 0.00050
O12 -0.00314 -0.00076 -0.00152
O13 -0.00202 0.00077 -0.00127
O14 0.00257 0.00226 -0.00385
O15 0.00408 -0.00013 0.00075
O16 0.00023 -0.00045 -0.00270
O17 0.00005 0.00113 0.00203
O18 -0.00065 0.00088 0.00189
O19 0.01372 -0.00454 0.00899
O20 0.00231 0.00163 0.00327
O21 0.00172 -0.00003 -0.00025
O22 0.00083 0.00012 -0.00074
O23 -0.00126 -0.00300 0.00149
O24 -0.00021 -0.00097 0.00076
O25 0.00019 -0.00072 -0.00008
O26 -0.00242 -0.00119 -0.00120
O27 0.01595 0.03032 0.00312
O28 -0.00036 -0.00254 -0.00636
O29 0.00149 0.00014 -0.00007
O30 0.00270 0.00100 0.00870
O31 0.00089 -0.00029 -0.00116
O32 -0.00051 -0.00252 -0.00425
O33 0.00034 -0.00102 -0.00079
O34 0.00025 0.00001 -0.00204
O35 0.00259 -0.00032 0.00048
O36 -0.00036 0.00096 0.00169
O37 0.00014 0.00105 -0.00134
O38 0.00230 -0.00005 -0.00051
O39 0.01358 -0.00352 0.00929
O40 0.02057 0.02750 0.00039
O41 -0.00103 -0.00027 -0.00027
O42 -0.00064 0.00030 0.00244

Sn1 moved by -0.01500 0.00002 0.00000; energy -89162.616019
V1 -0.14612 -0.03761 -0.01115
V2 0.01865 0.03136 0.00439
V3 0.00200 0.00457 -0.01225
V4 0.00825 -0.00375 0.00274
V5 -0.00419 -0.00093 -0.00246
V6 0.00083 0.00078 -0.00519
V7 -0.00208 -0.00444 0.01240
V8 -0.00182 0.00149 0.00273
V9 0.00838 -0.00338 0.00339
V10 -0.00401 -0.00253 0.00323
V11 0.00053 0.00083 -0.00505
V12 -0.02728 -0.02621 -0.00512
Sn1 0.32831 -0.04390 -0.00438
Sn2 -0.00388 0.00051 -0.00622
Nb1 0.00519 0.00501 -0.01143
Nb2 0.01728 0.06178 0.01177
Nb3 -0.02854 -0.02143 -0.00916
Nb4 -0.00052 -0.00071 0.00308
O1 0.01333 -0.00281 -0.00175
O2 0.00813 0.00642 -0.00894
O3 -0.08658 0.03263 0.01475
O4 -0.00239 -0.00154 0.00563
O5 0.01278 0.00556 0.00548
O6 0.01202 0.00033 -0.00132
O7 0.00512 -0.00231 -0.00079
O8 -0.06842 0.05484 0.02549
O9 -0.00435 -0.00354 0.00118
O10 -0.00015 -0.00119 0.00121
O11 0.01538 -0.00146 0.00009
O12 0.00271 0.00043 0.00109
O13 0.00050 -0.00081 0.00148
O14 -0.00271 -0.00272 0.00357
O15 -0.00357 0.00038 -0.00065
O16 0.00000 -0.00037 0.00330
O17 -0.00067 -0.00150 -0.00211
O18 0.00036 -0.00017 -0.00162
O19 -0.01249 0.00371 -0.00881
O20 -0.00227 -0.00085 -0.00401
O21 -0.00267 0.00030 0.00036
O22 0.00072 -0.00054 0.00030
O23 0.00086 0.00268 -0.00193
O24 0.00080 -0.00004 -0.00035
O25 -0.00087 0.00168 0.00170
O26 0.00133 0.00065 0.00066
O27 -0.01581 -0.03036 -0.00286
O28 0.00006 0.00246 0.00585
O29 -0.00100 0.00026 0.00010
O30 -0.00259 -0.00184 -0.00860
O31 -0.00169 0.00021 0.00170
O32 0.00066 0.00282 0.00471
O33 -0.00022 0.00049 0.00092
O34 -0.00024 0.00036 0.00322
O35 -0.00044 -0.00068 -0.00087
O36 -0.00024 -0.00044 -0.00203
O37 -0.00113 -0.00244 0.00154
O38 -0.00208 0.00105 0.00001
O39 -0.01445 0.00419 -0.00917
O40 -0.02098 -0.02801 -0.00082
O41 0.00207 0.00067 0.00041
O42 0.00025 0.00002 0.00057

Sn1 moved by 0.00253 0.01479 -0.00001; energy -89162.615041
V1 -0.01004 -0.03907 -0.01307
V2 -0.03565 0.04983 0.01116
V3 -0.00645 0.00384 -0.02267
V4 0.00231 -0.01565 0.00181
V5 0.00033 -0.00611 0.00810
V6 0.00149 0.00436 0.01090
V7 0.00432 0.00415 -0.00760
V8 0.00138 0.00481 0.00189
V9 0.00330 -0.01409 0.00147
V10 0.00447 0.00377 -0.01073
V11 0.00219 0.00475 0.00762
V12 0.06791 0.04835 0.00947
Sn1 -0.01263 -0.46335 -0.03704
Sn2 0.00165 -0.00581 0.00715
Nb1 -0.00504 0.00707 -0.02572
Nb2 -0.04531 0.05917 0.01373
Nb3 0.06911 0.05171 0.01074
Nb4 0.00010 0.00430 0.00091
O1 -0.00668 -0.00206 0.00251
O2 -0.00555 0.00377 0.00517
O3 -0.00840 0.03273 0.00642
O4 0.00194 0.00046 0.01012
O5 -0.00985 0.01099 -0.00358
O6 -0.00659 0.00300 0.00653
O7 -0.00374 -0.00101 0.00001
O8 -0.01184 0.03448 0.00946
O9 -0.00441 -0.03132 0.01133
O10 -0.00104 -0.00734 0.00213
O11 -0.00856 0.01008 -0.00490
O12 0.00306 0.00331 0.00136
O13 0.00118 0.00348 0.00130
O14 0.00324 -0.00349 0.00949
O15 -0.00121 -0.00002 0.00194
O16 -0.00091 0.00069 0.00137
O17 -0.00177 0.00317 0.00021
O18 -0.00031 0.00024 0.00079
O19 -0.00234 0.01796 -0.00624
O20 0.00335 -0.00019 -0.00983
O21 0.00108 -0.00059 -0.00133
O22 0.00203 0.00238 -0.00118
O23 -0.00162 -0.00737 0.00227
O24 -0.00109 -0.00731 0.00238
O25 -0.00091 0.00333 0.00162
O26 -0.00260 -0.00124 -0.00245
O27 0.01543 0.12546 0.01561
O28 -0.00002 -0.00907 -0.01952
O29 0.00056 -0.00043 -0.00099
O30 0.00293 -0.00080 -0.01049
O31 0.00134 0.00302 -0.00162
O32 -0.00043 -0.00867 -0.01416
O33 -0.00116 0.00277 -0.00073
O34 -0.00107 0.00213 0.00109
O35 -0.00163 -0.00096 0.00251
O36 -0.00230 0.00329 -0.00034
O37 -0.00186 -0.00849 0.00253
O38 -0.00514 -0.03080 0.00984
O39 -0.00221 0.02031 -0.00806
O40 0.01696 0.13076 0.00736
O41 -0.00075 0.00068 -0.00132
O42 -0.00048 0.00066 0.00322

Sn1 moved by -0.00253 -0.01479 0.00001; energy -89162.615052
V1 0.00860 0.03614 0.01199
V2 0.03582 -0.04938 -0.01205
V3 0.00571 -0.00313 0.02419
V4 -0.00190 0.01452 -0.00227
V5 -0.00209 0.00592 -0.00657
V6 -0.00256 -0.00529 -0.01114
V7 -0.00394 -0.00434 0.01039
V8 -0.00051 -0.00429 -0.00307
V9 -0.00226 0.01520 -0.00163
V10 -0.00617 -0.00508 0.00909
V11 -0.00226 -0.00379 -0.00821
V12 -0.06853 -0.04841 -0.00960
Sn1 0.01373 0.46261 0.03778
Sn2 -0.00090 0.00637 -0.00688
Nb1 0.00584 -0.00674 0.02601
Nb2 0.04396 -0.05743 -0.01205
Nb3 -0.06847 -0.05232 -0.01164
Nb4 0.00030 -0.00417 -0.00086
O1 0.00664 0.00269 -0.00273
O2 0.00528 -0.00334 -0.00646
O3 0.00930 -0.03378 -0.00665
O4 -0.00124 -0.00115 -0.01183
O5 0.01035 -0.01151 0.00326
O6 0.00639 -0.00247 -0.00792
O7 0.00445 0.00152 0.00017
O8 0.01329 -0.03348 -0.00954
O9 0.00434 0.03270 -0.01167
O10 0.00202 0.00959 -0.00253
O11 0.00823 -0.00962 0.00543
O12 -0.00347 -0.00360 -0.00181
O13 -0.00272 -0.00357 -0.00108
O14 -0.00357 0.00300 -0.00986
O15 0.00164 0.00030 -0.00180
O16 0.00112 -0.00149 -0.00079
O17 0.00117 -0.00354 -0.00035
O18 0.00002 0.00048 -0.00052
O19 0.00336 -0.01895 0.00629
O20 -0.00342 0.00094 0.00918
O21 -0.00204 0.00087 0.00145
O22 -0.00045 -0.00284 0.00075
O23 0.00122 0.00708 -0.00272
O24 0.00167 0.00629 -0.00198
O25 0.00022 -0.00238 0.00000
O26 0.00153 0.00072 0.00191
O27 -0.02013 -0.14066 -0.01838
O28 -0.00026 0.00904 0.01910
O29 -0.00007 0.00084 0.00101
O30 -0.00269 -0.00001 0.01057
O31 -0.00214 -0.00307 0.00214
O32 0.00051 0.00895 0.01465
O33 0.00128 -0.00328 0.00085
O34 0.00109 -0.00179 0.00011
O35 0.00389 -0.00005 -0.00295
O36 0.00172 -0.00278 0.00006
O37 0.00088 0.00713 -0.00235
O38 0.00528 0.03162 -0.01027
O39 0.00158 -0.01944 0.00837
O40 -0.01251 -0.11670 -0.00590
O41 0.00179 -0.00030 0.00146
O42 0.00009 -0.00034 -0.00019

Sn1 moved by 0.00291 0.00333 0.01433; energy -89162.615863
V1 0.00719 -0.01135 -0.02454
V2 -0.01543 0.02229 -0.02232
V3 0.01768 -0.05212 0.03558
V4 -0.01878 0.02149 0.04422
V5 0.00311 0.00535 0.01355
V6 -0.00350 -0.00860 0.01816
V7 -0.00588 -0.00693 0.00160
V8 0.00042 0.00479 0.00951
V9 -0.02061 0.02554 0.05087
V10 -0.00722 -0.00645 -0.00020
V11 0.00206 -0.00283 0.01721
V12 0.02605 0.02541 -0.00692
Sn1 -0.04936 -0.13433 -0.32452
Sn2 0.00381 0.00478 0.01351
Nb1 0.01216 -0.05636 0.03315
Nb2 -0.02002 0.02625 -0.02448
Nb3 0.03061 0.02499 -0.00945
Nb4 -0.00097 0.00340 0.01206
O1 -0.00399 -0.00074 0.00328
O2 0.00040 0.00090 0.00989
O3 0.00548 0.00758 0.01701
O4 -0.00302 0.00857 0.01306
O5 -0.00930 -0.00062 0.00476
O6 -0.00058 0.00076 0.01049
O7 -0.00298 0.00002 0.00311
O8 -0.00328 0.01027 0.01561
O9 -0.00204 -0.01366 0.00784
O10 0.00454 0.01754 -0.00965
O11 -0.00873 0.00145 0.00365
O12 -0.01154 -0.00248 -0.00577
O13 -0.00974 0.00177 -0.00406
O14 -0.00265 0.00788 0.01638
O15 0.01048 0.00210 -0.00159
O16 -0.00219 0.00388 -0.02116
O17 0.00771 0.00234 -0.00326
O18 0.00068 -0.00232 -0.00893
O19 0.00967 0.00431 0.07198
O20 0.00460 -0.00822 0.00170
O21 -0.00006 0.00001 -0.00217
O22 -0.00334 -0.00265 -0.00465
O23 0.00046 0.00489 -0.00280
O24 0.00118 0.00272 -0.00166
O25 0.00203 -0.00565 -0.01264
O26 -0.00219 -0.00195 -0.00278
O27 0.00980 0.05549 0.01771
O28 0.00042 -0.00215 -0.00469
O29 -0.00024 0.00013 -0.00160
O30 0.00562 -0.00911 0.00238
O31 -0.00658 -0.00722 -0.00625
O32 0.00041 -0.00226 -0.00222
O33 0.00287 -0.00629 -0.01342
O34 -0.00109 0.00637 -0.02094
O35 0.01264 0.00289 -0.00210
O36 0.01115 0.00226 -0.00348
O37 0.00260 0.01433 -0.01029
O38 -0.00211 -0.01333 0.00660
O39 0.01384 -0.00309 0.10354
O40 0.00782 0.04217 0.01227
O41 -0.00069 -0.00224 -0.00212
O42 0.00067 -0.00198 -0.01005

Sn1 moved by -0.00291 -0.00333 -0.01433; energy -89162.615879
V1 -0.00861 0.00837 0.02344
V2 0.01498 -0.02124 0.02195
V3 -0.01851 0.05368 -0.03430
V4 0.01942 -0.02292 -0.04549
V5 -0.00495 -0.00560 -0.01201
V6 0.00244 0.00765 -0.01824
V7 0.00632 0.00681 0.00139
V8 0.00044 -0.00419 -0.01077
V9 0.02148 -0.02418 -0.05018
V10 0.00552 0.00510 -0.00163
V11 -0.00211 0.00388 -0.01791
V12 -0.02722 -0.02574 0.00651
Sn1 0.05048 0.13434 0.32225
Sn2 -0.00300 -0.00415 -0.01324
Nb1 -0.01135 0.05596 -0.03287
Nb2 0.01968 -0.02525 0.02555
Nb3 -0.02932 -0.02530 0.00897
Nb4 0.00137 -0.00335 -0.01191
O1 0.00377 0.00131 -0.00349
O2 -0.00055 -0.00046 -0.01136
O3 -0.00380 -0.00866 -0.01744
O4 0.00368 -0.00936 -0.01504
O5 0.00978 -0.00010 -0.00492
O6 0.00025 -0.00021 -0.01174
O7 0.00379 0.00052 -0.00296
O8 0.00387 -0.00927 -0.01534
O9 0.00194 0.01500 -0.00817
O10 -0.00359 -0.01539 0.00927
O11 0.00838 -0.00081 -0.00324
O12 0.01117 0.00209 0.00536
O13 0.00812 -0.00177 0.00426
O14 0.00240 -0.00835 -0.01648
O15 -0.01018 -0.00191 0.00171
O16 0.00242 -0.00473 0.02177
O17 -0.00844 -0.00274 0.00315
O18 -0.00097 0.00302 0.00921
O19 -0.00980 -0.00316 -0.08293
O20 -0.00466 0.00909 -0.00254
O21 -0.00089 0.00027 0.00226
O22 0.00499 0.00225 0.00424
O23 -0.00085 -0.00517 0.00233
O24 -0.00059 -0.00378 0.00209
O25 -0.00274 0.00668 0.01429
O26 0.00111 0.00141 0.00227
O27 -0.01063 -0.05745 -0.01689
O28 -0.00070 0.00207 0.00410
O29 0.00073 0.00027 0.00164
O30 -0.00537 0.00819 -0.00210
O31 0.00573 0.00705 0.00673
O32 -0.00029 0.00256 0.00275
O33 -0.00273 0.00571 0.01353
O34 0.00108 -0.00597 0.02212
O35 -0.01028 -0.00381 0.00168
O36 -0.01161 -0.00174 0.00316
O37 -0.00357 -0.01566 0.01047
O38 0.00229 0.01423 -0.00706
O39 -0.01353 0.00155 -0.09030
O40 -0.00743 -0.04163 -0.01325
O41 0.00173 0.00265 0.00225
O42 -0.00107 0.00232 0.01309

Sn2 moved by 0.01500 -0.00002 0.00000; energy -89162.616060
V1 -0.00963 0.00197 -0.00132
V2 -0.00139 -0.00109 0.00490
V3 0.00150 -0.00110 -0.00350
V4 -0.00654 0.00522 -0.00158
V5 0.00478 -0.00118 0.00717
V6 0.00215 0.00012 -0.00259
V7 -0.00037 -0.00116 0.00755
V8 0.03183 0.02987 0.00835
V9 0.13710 0.03214 0.01089
V10 -0.01718 -0.02994 -0.00524
V11 -0.01770 -0.05986 -0.01357
V12 -0.00524 -0.00600 0.01301
Sn1 0.00458 0.00009 0.00224
Sn2 -0.32380 0.05002 0.00140
Nb1 0.02600 0.01761 0.00720
Nb2 0.00229 0.00603 -0.01210
Nb3 0.00099 0.00012 -0.00274
Nb4 -0.00348 -0.00489 0.01191
O1 0.00655 0.00030 0.00108
O2 -0.00011 0.00055 -0.00416
O3 0.00016 0.00054 0.00244
O4 -0.00013 0.00021 0.00104
O5 0.01382 -0.00471 0.01137
O6 0.00201 0.00158 0.00291
O7 0.00235 0.00025 -0.00032
O8 0.00121 0.00018 -0.00078
O9 -0.00092 -0.00134 0.00116
O10 0.00025 0.00149 0.00033
O11 0.00090 -0.00026 -0.00139
O12 -0.00194 -0.00059 -0.00055
O13 0.01551 0.02382 0.00159
O14 -0.00038 -0.00219 -0.00558
O15 0.00162 0.00016 -0.00011
O16 0.00417 -0.00019 0.01221
O17 0.00080 -0.00028 -0.00104
O18 -0.00057 -0.00360 -0.00705
O19 0.00095 -0.00099 -0.00062
O20 -0.00006 0.00051 -0.00339
O21 0.00049 0.00046 0.00054
O22 -0.00250 0.00041 0.00086
O23 0.00031 0.00160 -0.00170
O24 0.00173 -0.00304 0.00058
O25 0.01237 -0.00302 0.00864
O26 0.01366 0.02465 0.00093
O27 -0.00157 -0.00023 -0.00035
O28 -0.00046 0.00019 0.00022
O29 -0.01337 0.00466 0.00164
O30 -0.00829 -0.00848 0.00876
O31 0.09134 -0.02964 -0.01602
O32 0.00248 0.00082 -0.00695
O33 -0.01003 -0.00609 -0.00755
O34 -0.01259 0.00250 -0.00045
O35 -0.00433 0.00266 0.00057
O36 0.07182 -0.05472 -0.02435
O37 0.00533 0.00604 -0.00264
O38 0.00090 0.00323 -0.00191
O39 -0.01748 0.00251 0.00242
O40 -0.00325 -0.00082 -0.00122
O41 -0.00088 0.00019 -0.00139
O42 0.00224 0.00268 -0.00179

Sn2 moved by -0.01500 0.00002 0.00000; energy -89162.616054
V1 0.00815 -0.00481 0.00035
V2 0.00093 0.00202 -0.00552
V3 -0.00225 0.00217 0.00519
V4 0.00715 -0.00667 0.00087
V5 -0.00655 0.00101 -0.00560
V6 -0.00317 -0.00115 0.00261
V7 0.00070 0.00101 -0.00471
V8 -0.03123 -0.02907 -0.00964
V9 -0.13562 -0.03075 -0.01078
V10 0.01517 0.02827 0.00354
V11 0.01790 0.06128 0.01298
V12 0.00438 0.00534 -0.01321
Sn1 -0.00390 -0.00105 -0.00288
Sn2 0.32360 -0.05069 -0.00164
Nb1 -0.02490 -0.01785 -0.00719
Nb2 -0.00265 -0.00465 0.01337
Nb3 0.00018 -0.00033 0.00200
Nb4 0.00373 0.00517 -0.01180
O1 -0.00666 0.00024 -0.00130
O2 -0.00002 -0.00020 0.00282
O3 0.00060 -0.00130 -0.00261
O4 0.00076 -0.00096 -0.00298
O5 -0.01287 0.00403 -0.01094
O6 -0.00230 -0.00091 -0.00427
O7 -0.00152 0.00030 0.00050
O8 0.00023 0.00034 0.00068
O9 0.00080 0.00259 -0.00146
O10 0.00073 0.00076 -0.00074
O11 -0.00133 0.00082 0.00192
O12 0.00155 0.00025 0.00010
O13 -0.01662 -0.02368 -0.00135
O14 0.00014 0.00168 0.00540
O15 -0.00121 0.00010 0.00020
O16 -0.00400 -0.00067 -0.01166
O17 -0.00142 -0.00008 0.00092
O18 0.00028 0.00435 0.00741
O19 0.00002 0.00023 0.00010
O20 0.00006 0.00022 0.00264
O21 -0.00156 -0.00017 -0.00043
O22 0.00406 -0.00086 -0.00133
O23 -0.00071 -0.00191 0.00125
O24 -0.00109 0.00209 -0.00021
O25 -0.01332 0.00413 -0.00790
O26 -0.01504 -0.02486 -0.00138
O27 0.00119 0.00021 0.00065
O28 0.00017 -0.00026 -0.00071
O29 0.01381 -0.00423 -0.00160
O30 0.00837 0.00758 -0.00851
O31 -0.10246 0.03481 0.01868
O32 -0.00243 -0.00055 0.00759
O33 0.01007 0.00536 0.00766
O34 0.01268 -0.00198 0.00151
O35 0.00661 -0.00363 -0.00097
O36 -0.06179 0.05038 0.02239
O37 -0.00638 -0.00751 0.00287
O38 -0.00072 -0.00229 0.00143
O39 0.01703 -0.00175 -0.00129
O40 0.00326 0.00020 0.00078
O41 0.00198 0.00021 0.00150
O42 -0.00255 -0.00231 0.00468

Sn2 moved by 0.00253 0.01479 -0.00001; energy -89162.615339
V1 0.00050 -0.01643 0.00248
V2 0.00144 0.00456 0.01037
V3 0.00017 0.00570 0.00256
V4 0.00186 -0.01527 0.00165
V5 0.00091 -0.00567 0.00913
V6 0.00472 0.00347 -0.01039
V7 0.00261 0.00241 0.01197
V8 0.07407 0.04927 0.01617
V9 -0.00621 -0.03687 -0.01246
V10 -0.03790 0.04708 0.00818
V11 -0.03103 0.05261 0.01020
V12 -0.00635 0.00515 -0.02407
Sn1 0.00082 -0.00643 0.00624
Sn2 -0.00520 -0.42471 -0.02990
Nb1 0.06566 0.05357 0.00764
Nb2 0.00504 0.00447 -0.00965
Nb3 0.00068 0.00298 0.00191
Nb4 -0.00549 0.00559 -0.02500
O1 -0.00134 -0.00052 0.00294
O2 -0.00106 0.00214 -0.00069
O3 -0.00069 0.00372 0.00028
O4 0.00023 -0.00071 -0.00032
O5 -0.00287 0.01944 -0.00840
O6 0.00330 -0.00069 -0.01064
O7 0.00128 -0.00038 -0.00117
O8 0.00349 0.00370 -0.00091
O9 -0.00109 -0.00539 0.00177
O10 -0.00081 -0.00593 0.00207
O11 -0.00119 0.00325 -0.00076
O12 -0.00238 -0.00034 -0.00201
O13 0.01159 0.11670 0.01169
O14 -0.00025 -0.00838 -0.01875
O15 0.00065 -0.00041 -0.00140
O16 0.00206 -0.00215 -0.00758
O17 0.00316 0.00382 -0.00131
O18 -0.00013 -0.01018 -0.01834
O19 -0.00104 0.00233 0.00034
O20 -0.00088 0.00263 -0.00005
O21 -0.00301 -0.00024 0.00286
O22 -0.00170 0.00250 -0.00044
O23 -0.00155 -0.00783 0.00189
O24 -0.00434 -0.03256 0.01055
O25 -0.00227 0.02046 -0.00619
O26 0.00146 0.10682 0.00678
O27 -0.00140 0.00004 -0.00169
O28 -0.00050 0.00059 0.00134
O29 -0.00607 -0.00219 0.00157
O30 -0.00622 0.00392 0.00637
O31 -0.01831 0.03432 0.00812
O32 0.00078 0.00023 0.00951
O33 -0.01062 0.01358 -0.00505
O34 -0.00681 0.00297 0.00789
O35 -0.00286 -0.00066 0.00004
O36 -0.00884 0.03133 0.00805
O37 -0.00437 -0.03254 0.01200
O38 -0.00119 -0.00763 0.00189
O39 -0.00897 0.00871 -0.00343
O40 0.00251 0.00246 0.00113
O41 0.00277 0.00380 0.00129
O42 0.00323 -0.00219 0.01170

Sn2 moved by -0.00253 -0.01479 0.00001; energy -89162.615317
V1 -0.00187 0.01372 -0.00346
V2 -0.00189 -0.00359 -0.01108
V3 -0.00093 -0.00464 -0.00082
V4 -0.00136 0.01374 -0.00236
V5 -0.00266 0.00544 -0.00760
V6 -0.00585 -0.00439 0.01030
V7 -0.00229 -0.00260 -0.00909
V8 -0.07261 -0.04826 -0.01729
V9 0.00701 0.03815 0.01243
V10 0.03685 -0.04887 -0.01010
V11 0.03008 -0.05132 -0.01059
V12 0.00532 -0.00597 0.02366
Sn1 -0.00016 0.00549 -0.00674
Sn2 0.00612 0.42757 0.03032
Nb1 -0.06536 -0.05399 -0.00776
Nb2 -0.00530 -0.00327 0.01101
Nb3 0.00051 -0.00319 -0.00269
Nb4 0.00588 -0.00515 0.02537
O1 0.00115 0.00109 -0.00311
O2 0.00092 -0.00176 -0.00066
O3 0.00145 -0.00444 -0.00052
O4 0.00040 -0.00005 -0.00167
O5 0.00356 -0.02033 0.00874
O6 -0.00371 0.00132 0.00938
O7 -0.00045 0.00093 0.00136
O8 -0.00204 -0.00322 0.00083
O9 0.00098 0.00667 -0.00206
O10 0.00178 0.00817 -0.00248
O11 0.00075 -0.00271 0.00131
O12 0.00201 0.00004 0.00156
O13 -0.01685 -0.13168 -0.01387
O14 0.00004 0.00791 0.01866
O15 -0.00022 0.00068 0.00149
O16 -0.00177 0.00133 0.00814
O17 -0.00377 -0.00415 0.00117
O18 -0.00019 0.01090 0.01866
O19 0.00200 -0.00307 -0.00086
O20 0.00090 -0.00193 -0.00067
O21 0.00207 0.00050 -0.00281
O22 0.00324 -0.00293 0.00001
O23 0.00116 0.00754 -0.00236
O24 0.00489 0.03138 -0.01008
O25 0.00155 -0.01920 0.00710
O26 0.00159 -0.09471 -0.00517
O27 0.00101 -0.00010 0.00199
O28 0.00021 -0.00066 -0.00181
O29 0.00664 0.00266 -0.00154
O30 0.00625 -0.00464 -0.00616
O31 0.01740 -0.03467 -0.00753
O32 -0.00061 0.00010 -0.00885
O33 0.01065 -0.01404 0.00516
O34 0.00698 -0.00268 -0.00675
O35 0.00496 -0.00038 -0.00044
O36 0.00817 -0.03034 -0.00829
O37 0.00343 0.03126 -0.01186
O38 0.00137 0.00856 -0.00236
O39 0.00853 -0.00826 0.00447
O40 -0.00247 -0.00302 -0.00160
O41 -0.00170 -0.00344 -0.00116
O42 -0.00372 0.00251 -0.00890

Sn2 moved by 0.00291 0.00333 0.01433; energy -89162.615855
V1 -0.01668 0.02307 0.04868
V2 -0.00210 -0.00625 0.01788
V3 0.00007 0.00631 0.00954
V4 -0.01287 0.02878 0.05219
V5 0.00283 0.00226 0.01386
V6 -0.00579 -0.00421 0.00120
V7 0.00249 -0.00199 0.01962
V8 0.02955 0.02507 -0.00542
V9 0.00957 -0.01017 -0.02292
V10 -0.01598 0.02003 -0.02283
V11 -0.01697 0.02477 -0.02252
V12 0.01321 -0.05573 0.03430
Sn1 0.00718 0.00400 0.01240
Sn2 -0.04991 -0.11717 -0.32994
Nb1 0.02733 0.02580 -0.01166
Nb2 -0.00835 -0.00570 0.00084
Nb3 -0.00097 0.00225 0.01205
Nb4 0.01338 -0.05269 0.03153
O1 0.01421 0.00474 -0.00267
O2 -0.00187 0.00491 -0.02224
O3 0.00701 0.00114 -0.00375
O4 0.00118 -0.00352 -0.01044
O5 0.01224 0.00166 0.08327
O6 0.00451 -0.00811 0.00091
O7 0.00118 0.00033 -0.00241
O8 -0.00643 -0.00530 -0.00711
O9 0.00061 0.00529 -0.00283
O10 0.00104 0.00335 -0.00150
O11 0.00304 -0.00369 -0.01436
O12 -0.00272 -0.00294 -0.00227
O13 0.00667 0.04590 0.01631
O14 0.00016 -0.00217 -0.00309
O15 -0.00077 -0.00018 -0.00166
O16 0.00614 -0.00892 0.00474
O17 -0.00970 -0.00806 -0.00685
O18 0.00051 -0.00278 -0.00364
O19 0.00486 -0.00622 -0.01271
O20 -0.00131 0.00728 -0.02223
O21 0.01007 0.00338 -0.00177
O22 0.00714 -0.00054 -0.00400
O23 0.00274 0.01327 -0.00935
O24 -0.00169 -0.01476 0.00723
O25 0.01154 -0.00573 0.09755
O26 0.00345 0.03937 0.01291
O27 -0.00132 -0.00142 -0.00236
O28 0.00053 -0.00252 -0.01096
O29 -0.00165 -0.00066 0.00258
O30 0.00008 0.00054 0.01209
O31 -0.00267 0.01066 0.01723
O32 -0.00360 0.00772 0.01196
O33 -0.00855 0.00182 0.00263
O34 -0.00034 0.00103 0.01049
O35 -0.00275 -0.00053 0.00297
O36 0.00104 0.00717 0.01427
O37 -0.00216 -0.01553 0.00861
O38 0.00365 0.01611 -0.01077
O39 -0.01059 0.00006 0.00635
O40 -0.01090 -0.00038 -0.00606
O41 -0.00818 0.00133 -0.00341
O42 -0.00236 0.00844 0.01752

Sn2 moved by -0.00291 -0.00333 -0.01433; energy -89162.615849
V1 0.01554 -0.02609 -0.05050
V2 0.00162 0.00716 -0.01844
V3 -0.00085 -0.00520 -0.00792
V4 0.01325 -0.03002 -0.05202
V5 -0.00448 -0.00241 -0.01251
V6 0.00463 0.00325 -0.00148
V7 -0.00214 0.00189 -0.01685
V8 -0.02877 -0.02438 0.00388
V9 -0.00875 0.01142 0.02290
V10 0.01430 -0.02128 0.02137
V11 0.01680 -0.02397 0.02154
V12 -0.01427 0.05569 -0.03493
Sn1 -0.00662 -0.00500 -0.01293
Sn2 0.05099 0.11764 0.32980
Nb1 -0.02641 -0.02587 0.01191
Nb2 0.00812 0.00700 0.00074
Nb3 0.00216 -0.00251 -0.01276
Nb4 -0.01291 0.05233 -0.03107
O1 -0.01452 -0.00428 0.00248
O2 0.00174 -0.00461 0.02092
O3 -0.00639 -0.00193 0.00353
O4 -0.00055 0.00276 0.00849
O5 -0.01292 -0.00016 -0.09488
O6 -0.00492 0.00888 -0.00234
O7 -0.00034 0.00021 0.00258
O8 0.00791 0.00592 0.00709
O9 -0.00072 -0.00401 0.00250
O10 -0.00006 -0.00114 0.00111
O11 -0.00347 0.00426 0.01498
O12 0.00233 0.00262 0.00181
O13 -0.00852 -0.04740 -0.01556
O14 -0.00037 0.00164 0.00281
O15 0.00118 0.00043 0.00177
O16 -0.00582 0.00798 -0.00404
O17 0.00898 0.00769 0.00672
O18 -0.00082 0.00354 0.00409
O19 -0.00382 0.00544 0.01217
O20 0.00133 -0.00655 0.02146
O21 -0.01091 -0.00301 0.00185
O22 -0.00551 0.00008 0.00366
O23 -0.00311 -0.01349 0.00887
O24 0.00228 0.01369 -0.00681
O25 -0.01139 0.00475 -0.08419
O26 -0.00407 -0.03850 -0.01380
O27 0.00094 0.00139 0.00264
O28 -0.00082 0.00246 0.01050
O29 0.00213 0.00110 -0.00253
O30 0.00007 -0.00127 -0.01203
O31 0.00279 -0.01112 -0.01701
O32 0.00372 -0.00745 -0.01147
O33 0.00857 -0.00249 -0.00231
O34 0.00037 -0.00073 -0.00920
O35 0.00496 -0.00047 -0.00338
O36 -0.00241 -0.00618 -0.01434
O37 0.00119 0.01419 -0.00844
O38 -0.00349 -0.01523 0.01032
O39 0.01016 0.00058 -0.00544
O40 0.01101 -0.00029 0.00562
O41 0.00915 -0.00089 0.00348
O42 0.00194 -0.00809 -0.01445

Nb1 moved by 0.01500 -0.00002 0.00000; energy -89162.615718
V1 0.01059 -0.00525 -0.00453
V2 -0.00707 -0.00043 -0.03471
V3 -0.00172 0.00457 -0.00101
V4 -0.00247 0.00491 0.00310
V5 0.00037 -0.00054 -0.00113
V6 -0.01208 0.00503 -0.02246
V7 0.00061 0.00116 -0.00104
V8 0.00465 0.00635 -0.00672
V9 0.01036 -0.03202 -0.00845
V10 0.23996 -0.02759 -0.01723
V11 -0.00997 0.00543 -0.00279
V12 -0.00429 0.00169 0.00130
Sn1 -0.00445 -0.00519 0.01417
Sn2 0.02599 0.06283 0.00868
Nb1 -0.37082 -0.01178 0.04375
Nb2 0.00419 0.00054 0.00352
Nb3 0.00645 0.00267 0.00626
Nb4 0.00668 -0.00853 -0.00077
O1 -0.00536 0.00138 -0.00024
O2 -0.00066 0.00031 0.00104
O3 -0.00228 0.00123 -0.00128
O4 0.00030 -0.00057 -0.00064
O5 0.00062 -0.01030 0.01125
O6 -0.01641 0.01074 -0.01483
O7 -0.00761 0.00068 0.00332
O8 -0.00014 -0.00418 0.00102
O9 -0.00172 -0.00169 -0.00279
O10 0.00008 -0.00384 0.00185
O11 -0.00126 0.00063 0.00036
O12 -0.00051 -0.00045 0.00002
O13 0.11664 0.06158 0.02532
O14 0.03910 -0.02812 -0.04962
O15 0.00090 -0.00018 0.00027
O16 0.00099 -0.00044 -0.00055
O17 -0.00263 -0.00169 -0.00018
O18 -0.00099 0.00089 0.00277
O19 0.00195 -0.00201 -0.00106
O20 0.00117 -0.00138 0.00512
O21 0.01001 -0.00181 -0.00227
O22 0.00217 0.00115 0.00085
O23 -0.00035 -0.00037 0.00057
O24 -0.02732 -0.02546 0.00780
O25 -0.00379 -0.00297 -0.01189
O26 -0.00443 -0.00248 -0.00063
O27 0.00555 -0.00404 -0.00100
O28 -0.00080 0.00125 0.00312
O29 0.00510 -0.00418 0.00057
O30 0.00014 0.00101 -0.00176
O31 0.00751 -0.00408 0.00008
O32 0.00170 -0.00130 -0.00218
O33 0.00024 0.00074 0.00181
O34 0.01590 -0.00463 0.00395
O35 -0.04073 0.02903 0.01342
O36 -0.02803 0.00176 0.00041
O37 0.01794 0.00470 -0.00335
O38 0.00240 0.00661 0.00021
O39 0.03030 -0.03260 0.01681
O40 0.00386 0.00309 -0.00040
O41 -0.00146 0.00090 0.00108
O42 -0.01508 0.00724 0.01170

Nb1 moved by -0.01500 0.00002 0.00000; energy -89162.615749
V1 -0.01221 0.00252 0.00312
V2 0.00663 0.00146 0.03590
V3 0.00102 -0.00358 0.00259
V4 0.00285 -0.00607 -0.00363
V5 -0.00205 0.00040 0.00271
V6 0.01101 -0.00613 0.02259
V7 -0.00036 -0.00136 0.00400
V8 -0.00371 -0.00642 0.00607
V9 -0.00895 0.03382 0.00843
V10 -0.24623 0.02719 0.01579
V11 0.01117 -0.00267 0.00171
V12 0.00314 -0.00179 -0.00160
Sn1 0.00529 0.00419 -0.01472
Sn2 -0.02503 -0.06124 -0.00834
Nb1 0.36289 0.00250 -0.04532
Nb2 -0.00458 0.00069 -0.00224
Nb3 -0.00533 -0.00305 -0.00738
Nb4 -0.00636 0.00884 0.00158
O1 0.00533 -0.00088 0.00004
O2 0.00056 0.00002 -0.00237
O3 0.00299 -0.00204 0.00110
O4 0.00033 -0.00018 -0.00129
O5 0.00010 0.00948 -0.01144
O6 0.01640 -0.01034 0.01413
O7 0.00884 -0.00015 -0.00336
O8 0.00187 0.00493 -0.00111
O9 0.00165 0.00304 0.00264
O10 0.00089 0.00618 -0.00226
O11 0.00080 -0.00002 0.00023
O12 0.00008 0.00012 -0.00047
O13 -0.10320 -0.05400 -0.02264
O14 -0.03975 0.02770 0.04856
O15 -0.00041 0.00044 -0.00018
O16 -0.00074 -0.00059 0.00155
O17 0.00203 0.00134 0.00003
O18 0.00074 -0.00022 -0.00260
O19 -0.00095 0.00121 0.00052
O20 -0.00117 0.00216 -0.00617
O21 -0.01088 0.00211 0.00224
O22 -0.00068 -0.00161 -0.00128
O23 -0.00002 0.00021 -0.00114
O24 0.02781 0.02545 -0.00781
O25 0.00313 0.00381 0.01339
O26 0.00356 0.00184 0.00008
O27 -0.00629 0.00413 0.00122
O28 0.00054 -0.00132 -0.00364
O29 -0.00538 0.00464 -0.00054
O30 0.00000 -0.00182 0.00202
O31 -0.00839 0.00374 0.00043
O32 -0.00157 0.00151 0.00252
O33 -0.00017 -0.00134 -0.00176
O34 -0.01550 0.00487 -0.00304
O35 0.03809 -0.03238 -0.01494
O36 0.02754 -0.00153 -0.00079
O37 -0.01849 -0.00613 0.00367
O38 -0.00230 -0.00603 -0.00072
O39 -0.03006 0.03377 -0.01568
O40 -0.00385 -0.00369 -0.00009
O41 0.00246 -0.00058 -0.00104
O42 0.01492 -0.00717 -0.00927

Nb1 moved by 0.00253 0.01479 -0.00001; energy -89162.614976
V1 0.00210 -0.00532 -0.00887
V2 -0.00126 -0.00798 0.04515
V3 0.00273 -0.00960 -0.00828
V4 -0.00415 0.01228 -0.00236
V5 -0.00145 0.00379 0.00183
V6 -0.00102 -0.02175 0.04184
V7 -0.00284 -0.00099 -0.00339
V8 0.00286 0.02483 -0.00472
V9 -0.03781 0.07468 0.05018
V10 0.10015 -0.05222 -0.00929
V11 0.05216 0.13613 -0.02647
V12 0.00056 0.03234 0.01322
Sn1 -0.00540 0.00644 -0.05711
Sn2 0.02253 0.06195 0.01299
Nb1 -0.07196 -0.46143 -0.00610
Nb2 -0.00464 0.01638 -0.00296
Nb3 -0.00708 -0.00388 0.00771
Nb4 0.00416 -0.00363 0.00986
O1 0.00494 -0.00409 -0.00047
O2 0.00136 -0.00224 0.00138
O3 0.00992 -0.00698 0.00476
O4 0.00010 0.00082 0.00184
O5 0.00037 -0.01680 0.01091
O6 -0.00688 0.01021 -0.00618
O7 0.01027 0.00021 -0.00428
O8 -0.00471 0.00912 0.00445
O9 -0.00118 -0.00188 -0.00210
O10 0.00409 0.01799 -0.00076
O11 -0.00116 0.00250 0.00086
O12 -0.00004 -0.00034 0.00129
O13 0.07418 0.06697 0.02001
O14 -0.02493 0.07848 0.08522
O15 0.00163 0.00066 0.00122
O16 0.00358 -0.01273 0.02727
O17 0.00171 -0.00159 0.00048
O18 0.00111 -0.00198 0.00291
O19 0.00065 -0.00135 0.00352
O20 -0.00125 0.00262 -0.00861
O21 -0.00870 0.00312 -0.00332
O22 -0.00100 -0.00417 -0.00150
O23 0.00038 0.00361 -0.00243
O24 0.00213 -0.00167 0.00301
O25 -0.00113 -0.00632 -0.01103
O26 0.00312 -0.01460 -0.00227
O27 -0.00260 0.01228 0.00238
O28 0.00212 -0.00317 -0.01064
O29 -0.02524 -0.00360 0.00067
O30 0.00421 -0.01396 0.00293
O31 -0.01299 -0.04513 -0.01305
O32 0.00393 -0.01338 -0.02002
O33 0.00616 -0.01965 -0.00694
O34 -0.00246 0.02439 -0.02069
O35 -0.04819 0.02117 0.00391
O36 0.00942 0.00144 -0.00199
O37 -0.03643 0.10375 -0.09450
O38 -0.00224 -0.00640 -0.00320
O39 -0.00091 0.03231 -0.02018
O40 -0.00910 -0.01658 0.00226
O41 0.00417 -0.00175 -0.00332
O42 -0.00800 0.00665 0.00295

Nb1 moved by -0.00253 -0.01479 0.00001; energy -89162.614949
V1 -0.00343 0.00214 0.00762
V2 0.00093 0.00906 -0.04417
V3 -0.00349 0.01059 0.00998
V4 0.00460 -0.01358 0.00188
V5 -0.00036 -0.00404 -0.00013
V6 -0.00007 0.02075 -0.04142
V7 0.00318 0.00087 0.00626
V8 -0.00173 -0.02398 0.00343
V9 0.03793 -0.07226 -0.04958
V10 -0.10172 0.05088 0.00751
V11 -0.05193 -0.13552 0.02599
V12 -0.00142 -0.03259 -0.01414
Sn1 0.00592 -0.00743 0.05555
Sn2 -0.02115 -0.06053 -0.01250
Nb1 0.06649 0.46770 -0.00095
Nb2 0.00424 -0.01491 0.00425
Nb3 0.00807 0.00366 -0.00833
Nb4 -0.00373 0.00367 -0.00960
O1 -0.00515 0.00456 0.00028
O2 -0.00149 0.00263 -0.00266
O3 -0.00911 0.00624 -0.00494
O4 0.00054 -0.00159 -0.00381
O5 0.00019 0.01605 -0.01101
O6 0.00654 -0.00945 0.00466
O7 -0.00913 0.00033 0.00429
O8 0.00622 -0.00831 -0.00450
O9 0.00108 0.00303 0.00184
O10 -0.00308 -0.01575 0.00023
O11 0.00067 -0.00184 -0.00036
O12 -0.00033 0.00003 -0.00173
O13 -0.06986 -0.06601 -0.01887
O14 0.02606 -0.07929 -0.08895
O15 -0.00120 -0.00041 -0.00114
O16 -0.00332 0.01184 -0.02640
O17 -0.00233 0.00122 -0.00064
O18 -0.00143 0.00267 -0.00265
O19 0.00033 0.00059 -0.00403
O20 0.00121 -0.00177 0.00756
O21 0.00773 -0.00286 0.00334
O22 0.00258 0.00372 0.00098
O23 -0.00078 -0.00393 0.00195
O24 -0.00185 0.00035 -0.00247
O25 0.00041 0.00728 0.01244
O26 -0.00429 0.01398 0.00170
O27 0.00209 -0.01212 -0.00210
O28 -0.00237 0.00306 0.00997
O29 0.02532 0.00402 -0.00060
O30 -0.00397 0.01299 -0.00263
O31 0.01203 0.04470 0.01347
O32 -0.00388 0.01410 0.02085
O33 -0.00594 0.01887 0.00690
O34 0.00239 -0.02393 0.02213
O35 0.05001 -0.02245 -0.00437
O36 -0.00991 -0.00087 0.00168
O37 0.03697 -0.11752 0.10496
O38 0.00225 0.00676 0.00282
O39 -0.00120 -0.02718 0.01908
O40 0.00919 0.01589 -0.00264
O41 -0.00307 0.00217 0.00340
O42 0.00760 -0.00629 0.00027

Nb1 moved by 0.00291 0.00333 0.01433; energy -89162.614736
V1 -0.01525 -0.01656 -0.00016
V2 -0.00532 0.01042 0.14222
V3 0.00080 -0.01004 0.02380
V4 0.00614 -0.01071 0.01787
V5 -0.00576 0.00370 0.01358
V6 -0.00674 -0.01085 0.09475
V7 0.00232 -0.00458 0.01540
V8 -0.00279 0.00395 -0.01416
V9 -0.01308 0.02531 -0.05683
V10 0.07965 -0.01660 -0.03550
V11 -0.03142 -0.05595 -0.00136
V12 -0.00321 0.02351 -0.01219
Sn1 0.00912 -0.02634 0.02625
Sn2 0.01621 0.03020 -0.01040
Nb1 -0.03527 -0.10955 -0.48635
Nb2 -0.00366 0.00675 -0.00312
Nb3 -0.00033 0.00742 0.02517
Nb4 0.00795 0.00407 0.02159
O1 0.00599 -0.00482 0.00001
O2 -0.00097 0.00484 -0.01211
O3 0.00094 0.00437 -0.00152
O4 0.00167 -0.00332 -0.01232
O5 0.00283 -0.00645 0.01300
O6 -0.00237 0.00393 0.00528
O7 0.02422 -0.00182 -0.01234
O8 0.01450 0.01962 -0.00721
O9 -0.00161 -0.00409 -0.00069
O10 0.00587 0.02023 -0.01244
O11 0.00037 0.00353 -0.01027
O12 0.00111 0.00035 -0.00253
O13 0.05194 0.03879 0.03768
O14 -0.06695 0.11903 0.24120
O15 -0.00452 0.00104 -0.00274
O16 -0.00334 0.00778 -0.01639
O17 -0.00076 0.00014 -0.00318
O18 -0.00095 0.00208 0.00065
O19 -0.00199 0.00422 -0.01009
O20 -0.00377 0.01117 -0.03352
O21 -0.01245 -0.00196 -0.01231
O22 0.00303 -0.00464 -0.00696
O23 0.00048 0.00458 -0.00632
O24 -0.00543 -0.01620 0.01240
O25 -0.00316 -0.00365 -0.00961
O26 -0.00513 0.00324 0.00271
O27 -0.02167 0.00307 -0.01294
O28 0.00513 -0.01128 -0.03607
O29 0.01830 -0.00107 0.00283
O30 0.00252 -0.00638 0.01590
O31 0.00141 0.00216 0.00821
O32 0.00049 0.00208 0.01282
O33 0.00188 0.00089 0.00255
O34 0.00958 -0.01266 -0.01986
O35 -0.02538 0.01121 0.02257
O36 -0.00400 0.00075 0.00679
O37 0.02186 -0.02744 0.05893
O38 -0.00750 -0.02818 -0.00342
O39 -0.00400 0.01090 0.04334
O40 -0.00153 0.00036 -0.00152
O41 0.00841 -0.00337 -0.00836
O42 -0.00437 0.00282 0.00726

Nb1 moved by -0.00291 -0.00333 -0.01433; energy -89162.614614
V1 0.01405 0.01368 -0.00087
V2 0.00491 -0.00927 -0.14296
V3 -0.00154 0.01098 -0.02214
V4 -0.00567 0.00952 -0.01846
V5 0.00396 -0.00382 -0.01210
V6 0.00515 0.01005 -0.09362
V7 -0.00197 0.00441 -0.01256
V8 0.00378 -0.00329 0.01280
V9 0.01394 -0.02365 0.05635
V10 -0.08131 0.01533 0.03378
V11 0.03169 0.05713 0.00040
V12 0.00222 -0.02409 0.01152
Sn1 -0.00858 0.02586 -0.02698
Sn2 -0.01536 -0.02932 0.01048
Nb1 0.02501 0.12221 0.51066
Nb2 0.00334 -0.00552 0.00461
Nb3 0.00099 -0.00770 -0.02576
Nb4 -0.00741 -0.00399 -0.02138
O1 -0.00620 0.00541 -0.00022
O2 0.00083 -0.00450 0.01077
O3 -0.00018 -0.00512 0.00127
O4 -0.00103 0.00258 0.01037
O5 -0.00218 0.00582 -0.01332
O6 0.00201 -0.00329 -0.00692
O7 -0.02289 0.00234 0.01244
O8 -0.01310 -0.01918 0.00727
O9 0.00155 0.00542 0.00036
O10 -0.00488 -0.01783 0.01195
O11 -0.00080 -0.00296 0.01078
O12 -0.00149 -0.00067 0.00209
O13 -0.05119 -0.03870 -0.03840
O14 0.07571 -0.13164 -0.26599
O15 0.00492 -0.00076 0.00283
O16 0.00363 -0.00861 0.01724
O17 0.00011 -0.00055 0.00306
O18 0.00063 -0.00132 -0.00025
O19 0.00299 -0.00503 0.00958
O20 0.00376 -0.01047 0.03264
O21 0.01162 0.00213 0.01209
O22 -0.00143 0.00411 0.00650
O23 -0.00089 -0.00482 0.00583
O24 0.00586 0.01499 -0.01196
O25 0.00243 0.00457 0.01120
O26 0.00407 -0.00388 -0.00325
O27 0.02138 -0.00305 0.01348
O28 -0.00532 0.01111 0.03524
O29 -0.01814 0.00153 -0.00281
O30 -0.00235 0.00550 -0.01573
O31 -0.00228 -0.00244 -0.00769
O32 -0.00037 -0.00139 -0.01217
O33 -0.00174 -0.00153 -0.00233
O34 -0.01036 0.01427 0.02315
O35 0.02761 -0.01244 -0.02323
O36 0.00352 -0.00020 -0.00702
O37 -0.02258 0.02381 -0.05896
O38 0.00749 0.02867 0.00312
O39 0.00383 -0.01073 -0.04224
O40 0.00158 -0.00097 0.00106
O41 -0.00729 0.00372 0.00844
O42 0.00396 -0.00245 -0.00404

Nb2 moved by 0.01500 -0.00002 0.00000; energy -89162.614405
V1 0.02554 0.03112 0.01301
V2 0.00318 -0.01009 0.00386
V3 -0.00416 0.00052 -0.00003
V4 0.00294 -0.00117 -0.00097
V5 -0.00231 0.00113 0.00013
V6 -0.00118 -0.00219 -0.00977
V7 0.00734 -0.00225 0.01460
V8 -0.01159 0.00666 0.00492
V9 -0.00172 -0.01232 0.01115
V10 -0.00736 -0.00178 0.00228
V11 0.00637 0.00240 -0.00261
V12 0.25220 0.06072 0.02233
Sn1 -0.01716 -0.04349 -0.00778
Sn2 0.00284 0.00507 -0.01002
Nb1 0.00477 -0.00529 -0.00322
Nb2 -0.53820 0.01476 0.01089
Nb3 -0.01189 0.06074 -0.05054
Nb4 0.00032 -0.00225 0.00300
O1 0.26806 -0.10357 -0.01917
O2 -0.01136 -0.00457 -0.01397
O3 0.02163 -0.01289 -0.00482
O4 0.01376 -0.00117 -0.01422
O5 -0.01736 -0.01615 -0.00045
O6 0.00237 -0.01035 -0.00175
O7 0.01026 0.00131 0.00157
O8 -0.01074 -0.00034 -0.00178
O9 0.06114 0.06277 0.02390
O10 0.00148 0.00473 -0.00051
O11 0.00570 -0.01323 0.00082
O12 -0.00029 -0.00135 -0.00098
O13 -0.00099 -0.00088 0.00065
O14 -0.00352 0.00406 0.00310
O15 -0.00576 0.00172 0.00046
O16 0.00018 -0.00072 -0.00012
O17 -0.00092 -0.00191 -0.00093
O18 0.00059 -0.00103 -0.00499
O19 0.00331 0.00052 0.00323
O20 -0.00076 0.00118 -0.00228
O21 -0.00319 0.00034 0.00067
O22 0.00075 -0.00135 0.00032
O23 -0.00015 0.00290 -0.00318
O24 0.00548 0.00407 0.00134
O25 -0.00066 0.00046 0.00072
O26 0.00508 0.00021 0.00369
O27 -0.01064 -0.01008 -0.00130
O28 -0.00164 0.00406 0.01679
O29 -0.00167 0.00033 -0.00051
O30 0.03323 -0.00776 0.02604
O31 -0.00463 -0.00062 -0.00032
O32 -0.02171 0.00138 0.01085
O33 0.00079 -0.00090 -0.00206
O34 -0.00043 0.00129 0.00098
O35 0.00266 -0.00186 -0.00174
O36 0.00544 0.00281 0.00115
O37 -0.00123 -0.00096 0.00125
O38 -0.01525 0.01004 -0.00835
O39 0.00081 0.00608 -0.00198
O40 -0.04261 -0.02171 -0.01495
O41 0.00283 0.00045 0.00045
O42 0.00002 0.00040 0.00111

Nb2 moved by -0.01500 0.00002 0.00000; energy -89162.614241
V1 -0.02638 -0.03425 -0.01404
V2 -0.00413 0.01126 -0.00461
V3 0.00321 0.00081 0.00186
V4 -0.00246 -0.00016 0.00032
V5 0.00061 -0.00132 0.00130
V6 0.00010 0.00123 0.00969
V7 -0.00699 0.00216 -0.01218
V8 0.01282 -0.00653 -0.00662
V9 0.00239 0.01404 -0.01128
V10 0.00576 0.00053 -0.00399
V11 -0.00654 -0.00143 0.00189
V12 -0.25135 -0.06095 -0.02307
Sn1 0.01723 0.04136 0.00716
Sn2 -0.00209 -0.00456 0.01044
Nb1 -0.00400 0.00527 0.00346
Nb2 0.57165 -0.02660 -0.00989
Nb3 0.01311 -0.06056 0.04972
Nb4 0.00008 0.00240 -0.00296
O1 -0.30256 0.11476 0.02025
O2 0.01135 0.00509 0.01294
O3 -0.02174 0.01247 0.00462
O4 -0.01352 0.00051 0.01276
O5 0.01811 0.01540 0.00022
O6 -0.00276 0.01102 0.00040
O7 -0.00925 -0.00117 -0.00121
O8 0.01202 0.00089 0.00167
O9 -0.06253 -0.05858 -0.02420
O10 -0.00050 -0.00249 0.00009
O11 -0.00626 0.01380 -0.00024
O12 -0.00015 0.00101 0.00054
O13 -0.00062 0.00082 -0.00044
O14 0.00336 -0.00464 -0.00334
O15 0.00621 -0.00146 -0.00029
O16 0.00007 -0.00014 0.00079
O17 0.00023 0.00155 0.00083
O18 -0.00092 0.00184 0.00557
O19 -0.00220 -0.00133 -0.00354
O20 0.00079 -0.00045 0.00157
O21 0.00226 -0.00006 -0.00056
O22 0.00083 0.00093 -0.00074
O23 -0.00026 -0.00326 0.00279
O24 -0.00501 -0.00519 -0.00108
O25 -0.00004 0.00054 0.00094
O26 -0.00633 -0.00074 -0.00434
O27 0.01030 0.00999 0.00164
O28 0.00138 -0.00423 -0.01744
O29 0.00223 0.00008 0.00057
O30 -0.03446 0.00758 -0.02597
O31 0.00386 0.00050 0.00084
O32 0.02135 -0.00082 -0.00974
O33 -0.00064 0.00031 0.00233
O34 0.00049 -0.00099 0.00016
O35 -0.00040 0.00085 0.00133
O36 -0.00609 -0.00238 -0.00142
O37 0.00027 -0.00032 -0.00112
O38 0.01541 -0.00893 0.00774
O39 -0.00132 -0.00538 0.00277
O40 0.04629 0.02006 0.01350
O41 -0.00181 -0.00006 -0.00032
O42 -0.00042 -0.00008 0.00191

Nb2 moved by 0.00253 0.01479 -0.00001; energy -89162.614863
V1 0.08186 0.05845 0.02208
V2 -0.01280 0.01319 -0.00152
V3 0.00208 -0.01545 0.00560
V4 -0.00119 0.00846 0.00079
V5 -0.00306 0.00377 -0.00511
V6 -0.00219 -0.00205 -0.02739
V7 0.00194 -0.00640 0.01177
V8 0.00205 -0.01869 -0.00497
V9 -0.01002 0.01536 -0.02838
V10 -0.00012 0.02443 0.00466
V11 -0.00066 -0.00525 -0.00046
V12 -0.00351 -0.04087 0.00090
Sn1 -0.06157 0.06038 0.02112
Sn2 0.00605 0.00416 -0.00991
Nb1 0.00113 0.01468 0.00225
Nb2 -0.08016 -0.47983 0.04103
Nb3 -0.00122 0.14690 -0.10292
Nb4 0.00043 -0.00124 -0.00260
O1 -0.02022 0.03388 -0.00206
O2 -0.00768 0.00664 -0.01209
O3 -0.00528 0.02989 -0.00194
O4 -0.00004 0.01484 0.02242
O5 -0.00928 0.00793 0.00170
O6 0.00382 -0.02944 0.00318
O7 0.02654 -0.00779 0.00282
O8 -0.01759 -0.01278 -0.00479
O9 0.11904 0.18623 0.03928
O10 0.00237 0.00819 -0.00037
O11 0.01218 -0.03697 0.00211
O12 0.00121 0.00012 -0.00113
O13 -0.00041 -0.00470 0.00016
O14 0.00043 -0.00462 -0.00850
O15 -0.00332 0.00211 -0.00065
O16 -0.00064 0.00076 0.00274
O17 0.00030 -0.00206 -0.00014
O18 -0.00015 0.00218 0.00301
O19 0.00378 -0.00139 -0.01526
O20 0.00046 -0.00392 0.00701
O21 -0.00329 0.00027 0.00246
O22 0.00089 -0.00354 0.00111
O23 0.00127 0.00634 -0.00156
O24 -0.00044 -0.00587 -0.01124
O25 0.00004 -0.00215 0.00277
O26 -0.00153 0.00281 0.00181
O27 -0.02200 -0.03148 -0.00465
O28 -0.00492 0.00732 0.03720
O29 0.00188 0.00222 0.00080
O30 -0.00207 0.02913 -0.03380
O31 0.00305 0.00213 0.00303
O32 -0.00315 0.00667 0.00392
O33 -0.00046 0.00118 0.00536
O34 0.00252 -0.00630 0.00943
O35 -0.00157 -0.00518 -0.00385
O36 -0.00287 -0.00633 0.00479
O37 -0.00005 0.00086 -0.00013
O38 -0.00303 0.00986 -0.00305
O39 0.00749 -0.01120 0.01292
O40 0.00111 0.03669 0.00528
O41 0.00303 -0.00105 0.00200
O42 -0.00046 -0.00146 0.00094

Nb2 moved by -0.00253 -0.01479 0.00001; energy -89162.614934
V1 -0.08442 -0.06184 -0.02334
V2 0.01207 -0.01241 0.00092
V3 -0.00291 0.01686 -0.00391
V4 0.00174 -0.00983 -0.00149
V5 0.00127 -0.00395 0.00646
V6 0.00114 0.00110 0.02724
V7 -0.00160 0.00631 -0.00904
V8 -0.00099 0.01868 0.00320
V9 0.01098 -0.01338 0.02825
V10 -0.00148 -0.02549 -0.00604
V11 0.00047 0.00617 -0.00032
V12 0.00455 0.04092 -0.00099
Sn1 0.06415 -0.06246 -0.02205
Sn2 -0.00534 -0.00341 0.01017
Nb1 -0.00023 -0.01487 -0.00205
Nb2 0.06773 0.46521 -0.03510
Nb3 0.00225 -0.14581 0.10140
Nb4 -0.00007 0.00134 0.00277
O1 0.02149 -0.03302 0.00167
O2 0.00766 -0.00644 0.01074
O3 0.00328 -0.03939 -0.00019
O4 0.00078 -0.01523 -0.02341
O5 0.00996 -0.00911 -0.00193
O6 -0.00407 0.03008 -0.00460
O7 -0.02521 0.00811 -0.00253
O8 0.01904 0.01323 0.00470
O9 -0.10810 -0.16321 -0.04131
O10 -0.00141 -0.00599 0.00000
O11 -0.01254 0.03768 -0.00148
O12 -0.00162 -0.00048 0.00071
O13 -0.00116 0.00459 0.00004
O14 -0.00069 0.00419 0.00834
O15 0.00375 -0.00186 0.00077
O16 0.00087 -0.00160 -0.00195
O17 -0.00099 0.00164 0.00003
O18 -0.00015 -0.00138 -0.00254
O19 -0.00284 0.00050 0.01511
O20 -0.00045 0.00467 -0.00777
O21 0.00234 0.00001 -0.00235
O22 0.00070 0.00310 -0.00152
O23 -0.00166 -0.00658 0.00109
O24 0.00109 0.00472 0.01121
O25 -0.00073 0.00313 -0.00110
O26 0.00039 -0.00333 -0.00225
O27 0.02169 0.03164 0.00505
O28 0.00468 -0.00749 -0.03772
O29 -0.00121 -0.00175 -0.00069
O30 0.00251 -0.02865 0.03388
O31 -0.00381 -0.00227 -0.00247
O32 0.00299 -0.00632 -0.00334
O33 0.00060 -0.00180 -0.00517
O34 -0.00250 0.00665 -0.00830
O35 0.00374 0.00416 0.00338
O36 0.00216 0.00663 -0.00516
O37 -0.00090 -0.00207 0.00025
O38 0.00302 -0.00859 0.00239
O39 -0.00825 0.01186 -0.01221
O40 -0.00180 -0.03634 -0.00563
O41 -0.00198 0.00145 -0.00185
O42 0.00007 0.00174 0.00198

Nb2 moved by 0.00291 0.00333 0.01433; energy -89162.615514
V1 0.03062 0.02642 -0.00501
V2 0.00318 -0.00062 -0.00688
V3 -0.01803 0.05341 0.10977
V4 -0.00536 0.00775 0.01480
V5 0.00475 0.01211 0.01698
V6 -0.01017 -0.01973 0.01463
V7 0.00570 -0.00494 0.02257
V8 -0.01816 0.03918 0.08022
V9 0.02604 -0.07511 0.04988
V10 0.00393 0.01460 -0.00410
V11 0.01399 0.00503 0.01650
V12 0.03321 -0.00186 -0.02201
Sn1 -0.02691 0.02093 -0.02254
Sn2 -0.01017 -0.00605 0.00053
Nb1 0.00401 -0.00149 -0.00366
Nb2 -0.09620 -0.06319 -0.38439
Nb3 -0.00187 0.01810 -0.03203
Nb4 -0.00102 -0.00406 0.01661
O1 0.03056 -0.00732 0.01904
O2 -0.00771 0.00098 -0.00156
O3 0.00762 0.03190 0.02320
O4 0.01987 -0.03476 -0.02652
O5 -0.00289 -0.00335 0.01071
O6 0.00118 -0.01060 0.01351
O7 0.00136 0.00162 0.00302
O8 -0.00507 -0.00385 0.00158
O9 0.02281 0.03039 0.02478
O10 0.00720 0.03070 -0.01513
O11 0.00167 -0.00981 0.00015
O12 -0.02616 -0.01782 -0.01159
O13 0.00137 -0.00004 -0.00007
O14 -0.00171 0.00192 0.00885
O15 0.01006 -0.00104 -0.00417
O16 0.00228 -0.00335 -0.02645
O17 0.00016 -0.00203 -0.00407
O18 0.00279 -0.01092 -0.03105
O19 0.01197 -0.01773 -0.00338
O20 0.00069 -0.00084 -0.00158
O21 0.00326 0.00059 -0.00197
O22 -0.00059 -0.00180 -0.00328
O23 -0.00088 0.00859 -0.00745
O24 -0.00204 -0.02332 -0.00440
O25 0.00050 0.00034 -0.00971
O26 0.01102 -0.00092 -0.00473
O27 -0.00482 -0.00843 0.00200
O28 -0.00066 0.00463 0.00684
O29 -0.01398 -0.00111 -0.00561
O30 0.03566 -0.02580 0.20357
O31 -0.01423 -0.00185 -0.00504
O32 -0.00822 0.00576 0.01416
O33 -0.00143 0.00214 -0.02087
O34 -0.00730 0.01582 -0.01979
O35 -0.00385 -0.00060 -0.00058
O36 0.01535 0.01513 -0.00090
O37 -0.00104 -0.00287 -0.00007
O38 -0.00390 0.00203 0.00103
O39 -0.00273 0.00641 0.01284
O40 -0.01578 0.01406 0.01760
O41 -0.00121 -0.00064 -0.00203
O42 0.00126 -0.00270 -0.01278

Nb2 moved by -0.00291 -0.00333 -0.01433; energy -89162.615581
V1 -0.03220 -0.02948 0.00424
V2 -0.00370 0.00133 0.00644
V3 0.01801 -0.05380 -0.11100
V4 0.00594 -0.00931 -0.01538
V5 -0.00653 -0.01256 -0.01556
V6 0.00932 0.01922 -0.01458
V7 -0.00544 0.00478 -0.01966
V8 0.01888 -0.03858 -0.08111
V9 -0.02493 0.07620 -0.04966
V10 -0.00530 -0.01556 0.00207
V11 -0.01388 -0.00397 -0.01750
V12 -0.03266 0.00187 0.02203
Sn1 0.02783 -0.02206 0.02245
Sn2 0.01085 0.00660 -0.00048
Nb1 -0.00316 0.00144 0.00342
Nb2 0.09042 0.07267 0.36598
Nb3 0.00302 -0.01979 0.03286
Nb4 0.00139 0.00430 -0.01641
O1 -0.02938 0.00729 -0.01824
O2 0.00760 -0.00066 -0.00011
O3 -0.00697 -0.03376 -0.02265
O4 -0.01953 0.03494 0.02091
O5 0.00358 0.00236 -0.01096
O6 -0.00160 0.01130 -0.01472
O7 -0.00067 -0.00107 -0.00291
O8 0.00655 0.00441 -0.00170
O9 -0.02276 -0.02842 -0.02534
O10 -0.00641 -0.02908 0.01505
O11 -0.00212 0.01067 0.00028
O12 0.02611 0.01779 0.01132
O13 -0.00294 -0.00005 0.00034
O14 0.00146 -0.00234 -0.00883
O15 -0.00992 0.00135 0.00432
O16 -0.00210 0.00258 0.02732
O17 -0.00081 0.00170 0.00393
O18 -0.00308 0.01170 0.03162
O19 -0.01117 0.01724 0.00276
O20 -0.00069 0.00166 0.00056
O21 -0.00427 -0.00032 0.00205
O22 0.00216 0.00144 0.00292
O23 0.00054 -0.00896 0.00702
O24 0.00261 0.02158 0.00463
O25 -0.00123 0.00069 0.01138
O26 -0.01203 0.00039 0.00425
O27 0.00467 0.00866 -0.00174
O28 0.00047 -0.00488 -0.00794
O29 0.01436 0.00150 0.00561
O30 -0.03207 0.01926 -0.18218
O31 0.01337 0.00184 0.00559
O32 0.00780 -0.00541 -0.01330
O33 0.00152 -0.00269 0.02111
O34 0.00734 -0.01551 0.02109
O35 0.00596 -0.00034 0.00027
O36 -0.01602 -0.01459 0.00060
O37 0.00003 0.00143 0.00035
O38 0.00413 -0.00089 -0.00161
O39 0.00210 -0.00577 -0.01177
O40 0.01498 -0.01437 -0.01736
O41 0.00223 0.00105 0.00211
O42 -0.00166 0.00300 0.01581

Nb3 moved by 0.01500 -0.00002 0.00000; energy -89162.615705
V1 0.00962 -0.04189 -0.01433
V2 0.23000 -0.02931 -0.01921
V3 -0.00414 0.00157 0.00065
V4 0.00784 -0.00524 -0.00496
V5 -0.00876 -0.00534 0.02179
V6 -0.00763 -0.00092 -0.03527
V7 0.00342 -0.00013 0.00419
V8 -0.00095 0.00343 -0.00172
V9 -0.00473 0.00523 0.00405
V10 -0.01198 0.00580 -0.02454
V11 0.00027 0.00067 -0.00205
V12 0.00461 0.00455 -0.00485
Sn1 0.02978 0.06471 0.01017
Sn2 0.00080 0.00033 -0.00157
Nb1 0.00622 -0.00859 0.00047
Nb2 -0.01210 0.00161 0.00049
Nb3 -0.37329 0.00004 0.03345
Nb4 0.00673 0.00338 0.00618
O1 0.00364 -0.00390 0.00043
O2 -0.00037 0.00231 -0.00350
O3 0.01281 -0.00280 0.00072
O4 0.00181 -0.00146 -0.00276
O5 -0.00001 0.00146 0.00215
O6 0.01665 -0.00536 0.00321
O7 -0.05039 0.03090 0.01383
O8 -0.02909 0.00206 0.00128
O9 0.01184 0.00585 -0.00320
O10 0.00266 0.00725 0.00012
O11 0.03174 -0.04009 0.02023
O12 0.00429 0.00265 0.00030
O13 -0.00334 0.00058 0.00125
O14 -0.01447 0.00618 0.00863
O15 -0.00420 0.00107 0.00001
O16 -0.00063 0.00068 0.00168
O17 -0.00244 0.00084 -0.00120
O18 -0.00012 0.00029 0.00051
O19 -0.00006 -0.01080 0.01245
O20 -0.01573 0.01021 -0.01195
O21 -0.00886 0.00052 0.00354
O22 0.00764 -0.00436 -0.00104
O23 -0.00171 -0.00283 -0.00208
O24 -0.00010 -0.00581 0.00180
O25 -0.00062 0.00029 0.00036
O26 -0.00072 -0.00058 0.00003
O27 0.13852 0.06854 0.03037
O28 0.03736 -0.03268 -0.05098
O29 0.00087 0.00003 0.00021
O30 0.00073 -0.00018 -0.00280
O31 -0.00177 -0.00105 0.00013
O32 -0.00108 0.00079 0.00224
O33 0.00035 -0.00125 -0.00275
O34 0.00136 -0.00191 0.00636
O35 0.01181 -0.00210 -0.00168
O36 0.00378 0.00246 0.00126
O37 -0.00047 -0.00040 0.00059
O38 -0.02503 -0.02137 0.00644
O39 -0.00350 -0.00292 -0.01281
O40 -0.00426 -0.00187 -0.00068
O41 0.00632 -0.00273 -0.00105
O42 -0.00097 0.00159 0.00537

Nb3 moved by -0.01500 0.00002 0.00000; energy -89162.615749
V1 -0.01045 0.03944 0.01311
V2 -0.23467 0.03120 0.01896
V3 0.00324 -0.00008 0.00090
V4 -0.00749 0.00419 0.00411
V5 0.00728 0.00515 -0.02044
V6 0.00664 0.00018 0.03709
V7 -0.00312 0.00002 -0.00148
V8 0.00190 -0.00297 0.00035
V9 0.00563 -0.00386 -0.00400
V10 0.01039 -0.00729 0.02320
V11 -0.00041 0.00029 0.00151
V12 -0.00551 -0.00556 0.00525
Sn1 -0.02886 -0.06471 -0.01054
Sn2 -0.00003 0.00030 0.00189
Nb1 -0.00553 0.00879 0.00023
Nb2 0.01303 0.00118 0.00065
Nb3 0.36211 -0.01049 -0.03607
Nb4 -0.00644 -0.00344 -0.00644
O1 -0.00461 0.00460 -0.00071
O2 0.00020 -0.00200 0.00230
O3 -0.01213 0.00179 -0.00099
O4 -0.00119 0.00065 0.00073
O5 0.00058 -0.00212 -0.00248
O6 -0.01654 0.00588 -0.00485
O7 0.04751 -0.03280 -0.01458
O8 0.03059 -0.00175 -0.00144
O9 -0.01163 -0.00443 0.00247
O10 -0.00178 -0.00543 -0.00054
O11 -0.03105 0.04151 -0.01976
O12 -0.00475 -0.00296 -0.00080
O13 0.00176 -0.00067 -0.00113
O14 0.01445 -0.00691 -0.00936
O15 0.00475 -0.00086 0.00010
O16 0.00090 -0.00159 -0.00106
O17 0.00174 -0.00130 0.00113
O18 -0.00019 0.00045 -0.00016
O19 0.00116 0.00982 -0.01291
O20 0.01604 -0.00970 0.01180
O21 0.00835 -0.00027 -0.00369
O22 -0.00605 0.00406 0.00075
O23 0.00135 0.00259 0.00176
O24 0.00068 0.00486 -0.00139
O25 -0.00011 0.00078 0.00133
O26 -0.00042 0.00005 -0.00056
O27 -0.12220 -0.06029 -0.02686
O28 -0.03802 0.03257 0.04933
O29 -0.00032 0.00038 -0.00019
O30 -0.00056 -0.00075 0.00329
O31 0.00098 0.00098 0.00038
O32 0.00127 -0.00057 -0.00192
O33 -0.00025 0.00068 0.00288
O34 -0.00135 0.00234 -0.00554
O35 -0.00949 0.00111 0.00115
O36 -0.00435 -0.00195 -0.00157
O37 -0.00050 -0.00088 -0.00051
O38 0.02506 0.02332 -0.00736
O39 0.00294 0.00338 0.01377
O40 0.00454 0.00117 0.00019
O41 -0.00568 0.00323 0.00111
O42 0.00060 -0.00128 -0.00243

Nb3 moved by 0.00253 0.01479 -0.00001; energy -89162.614955
V1 -0.04452 0.07517 0.05151
V2 0.09900 -0.05412 -0.00992
V3 -0.00006 0.03661 0.01177
V4 0.00529 -0.00479 -0.00644
V5 -0.00273 0.00649 -0.06785
V6 -0.00168 -0.00868 0.06160
V7 -0.00199 0.01243 -0.00459
V8 0.00200 -0.00342 -0.00971
V9 0.00021 0.01008 -0.00136
V10 0.00129 -0.02336 0.03994
V11 -0.00221 0.00174 -0.00600
V12 0.00439 0.02647 -0.00685
Sn1 0.02650 0.05917 0.01203
Sn2 0.00066 0.00331 0.00161
Nb1 0.00421 -0.00574 0.00832
Nb2 0.05781 0.13655 -0.02340
Nb3 -0.05982 -0.46686 -0.00438
Nb4 -0.00647 -0.00310 0.00860
O1 -0.02885 -0.00337 0.00075
O2 0.00443 -0.01207 0.00555
O3 -0.01413 -0.04343 -0.01380
O4 0.00366 -0.01649 -0.02264
O5 0.00732 -0.02016 -0.00747
O6 -0.00179 0.02394 -0.02499
O7 -0.04968 0.02314 0.00583
O8 0.01022 0.00337 -0.00156
O9 -0.04556 0.08240 -0.09945
O10 -0.00253 -0.01005 -0.00328
O11 -0.01158 0.05242 -0.02457
O12 -0.00936 -0.01201 -0.00017
O13 0.00336 -0.00096 -0.00355
O14 -0.00726 0.00691 0.00433
O15 0.00377 -0.00335 -0.00017
O16 0.00173 -0.00419 0.00192
O17 0.00768 -0.00407 0.00338
O18 -0.00016 0.00035 0.00143
O19 0.00158 -0.01696 0.01061
O20 -0.00748 0.01243 -0.00762
O21 0.01190 -0.00013 -0.00596
O22 -0.01175 0.01090 0.00768
O23 -0.00169 -0.00451 -0.00109
O24 0.00292 0.01455 0.00164
O25 -0.00150 0.00394 0.00107
O26 0.00036 -0.00010 0.00128
O27 0.08674 0.06669 0.02332
O28 -0.02899 0.08057 0.08522
O29 0.00061 0.00024 0.00090
O30 0.00190 -0.01109 0.02624
O31 0.00016 -0.00230 0.00097
O32 0.00193 -0.00199 0.00468
O33 0.00291 -0.00403 0.01199
O34 -0.00132 0.00483 -0.01040
O35 -0.00779 0.00316 -0.00263
O36 -0.00406 -0.00455 -0.00241
O37 -0.00024 0.00180 -0.00162
O38 0.00254 -0.00046 0.00303
O39 -0.00200 -0.00420 -0.01071
O40 0.00261 -0.01773 -0.00260
O41 -0.00426 0.01140 -0.00139
O42 0.00180 -0.00283 -0.00863

Nb3 moved by -0.00253 -0.01479 0.00001; energy -89162.614944
V1 0.04224 -0.07695 -0.05202
V2 -0.10004 0.05522 0.00929
V3 -0.00065 -0.03535 -0.01077
V4 -0.00479 0.00330 0.00572
V5 0.00086 -0.00668 0.06864
V6 0.00072 0.00812 -0.06010
V7 0.00228 -0.01241 0.00723
V8 -0.00109 0.00390 0.00842
V9 0.00079 -0.00877 0.00149
V10 -0.00293 0.02189 -0.04104
V11 0.00215 -0.00070 0.00540
V12 -0.00525 -0.02673 0.00655
Sn1 -0.02528 -0.05947 -0.01233
Sn2 0.00008 -0.00275 -0.00118
Nb1 -0.00341 0.00569 -0.00811
Nb2 -0.05795 -0.13588 0.02514
Nb3 0.05442 0.47004 -0.00062
Nb4 0.00672 0.00324 -0.00844
O1 0.02839 0.00392 -0.00094
O2 -0.00449 0.01225 -0.00664
O3 0.01476 0.04246 0.01350
O4 -0.00310 0.01615 0.02108
O5 -0.00658 0.01930 0.00700
O6 0.00155 -0.02346 0.02360
O7 0.05074 -0.02281 -0.00580
O8 -0.00866 -0.00284 0.00143
O9 0.04735 -0.09083 0.10836
O10 0.00332 0.01166 0.00301
O11 0.00872 -0.04625 0.02163
O12 0.00898 0.01170 -0.00020
O13 -0.00488 0.00094 0.00370
O14 0.00708 -0.00741 -0.00438
O15 -0.00330 0.00358 0.00029
O16 -0.00152 0.00335 -0.00126
O17 -0.00830 0.00369 -0.00343
O18 -0.00015 0.00039 -0.00108
O19 -0.00063 0.01612 -0.01097
O20 0.00753 -0.01160 0.00682
O21 -0.01249 0.00039 0.00590
O22 0.01341 -0.01119 -0.00799
O23 0.00129 0.00408 0.00071
O24 -0.00231 -0.01556 -0.00134
O25 0.00078 -0.00286 0.00054
O26 -0.00148 -0.00044 -0.00183
O27 -0.08108 -0.06585 -0.02197
O28 0.03041 -0.08151 -0.09011
O29 -0.00011 0.00016 -0.00088
O30 -0.00173 0.01026 -0.02592
O31 -0.00099 0.00222 -0.00046
O32 -0.00183 0.00227 -0.00421
O33 -0.00277 0.00343 -0.01184
O34 0.00131 -0.00436 0.01125
O35 0.01001 -0.00418 0.00215
O36 0.00349 0.00504 0.00200
O37 -0.00076 -0.00319 0.00178
O38 -0.00259 0.00126 -0.00344
O39 0.00137 0.00478 0.01158
O40 -0.00257 0.01705 0.00211
O41 0.00511 -0.01091 0.00150
O42 -0.00216 0.00310 0.01146

Nb3 moved by 0.00291 0.00333 0.01433; energy -89162.614779
V1 -0.01451 0.02227 -0.06497
V2 0.08162 -0.01615 -0.03645
V3 -0.00680 0.02372 -0.01540
V4 -0.00408 -0.01039 -0.00018
V5 0.01309 -0.02534 0.03244
V6 -0.00360 0.01566 0.14740
V7 -0.00159 0.00587 -0.00411
V8 0.00152 -0.01268 0.02354
V9 0.01030 -0.00656 0.02123
V10 -0.00449 -0.01367 0.09573
V11 0.00194 -0.00418 0.01325
V12 -0.00467 0.00192 -0.01376
Sn1 0.01920 0.03251 -0.00909
Sn2 -0.00178 0.00364 0.01242
Nb1 0.00877 0.00402 0.02452
Nb2 -0.03710 -0.05963 -0.00641
Nb3 -0.04205 -0.10569 -0.47996
Nb4 0.00045 0.00985 0.02215
O1 0.02131 -0.00183 0.00375
O2 0.00242 -0.00578 0.01617
O3 0.00507 0.00113 0.00968
O4 0.00042 0.00241 0.01545
O5 0.00175 0.00087 0.00334
O6 0.00845 -0.00915 -0.02195
O7 -0.03253 0.01166 0.02190
O8 -0.00537 0.00046 0.00789
O9 0.02876 -0.03640 0.07447
O10 -0.00779 -0.03145 -0.00178
O11 -0.00151 0.00163 0.04217
O12 0.00051 0.00388 -0.00032
O13 0.00743 -0.00434 -0.00971
O14 -0.00439 0.00203 0.00422
O15 0.00558 -0.00335 0.00020
O16 -0.00056 0.00164 -0.00931
O17 -0.00382 0.00428 -0.00169
O18 0.00089 -0.00191 -0.00976
O19 0.00396 -0.00820 0.01372
O20 -0.00263 0.00482 0.00687
O21 0.02565 -0.00235 -0.01298
O22 0.00057 0.01333 -0.00684
O23 -0.00172 -0.00738 0.00090
O24 0.00612 0.01903 -0.01367
O25 -0.00027 0.00436 -0.00666
O26 0.00058 0.00158 -0.00294
O27 0.06192 0.04083 0.03892
O28 -0.07098 0.13147 0.21596
O29 -0.00355 0.00103 -0.00302
O30 -0.00231 0.00684 -0.01784
O31 -0.00170 0.00032 -0.00303
O32 -0.00150 0.00204 0.00021
O33 -0.00377 0.00506 -0.01413
O34 -0.00458 0.01112 -0.03601
O35 -0.01297 -0.00149 -0.01145
O36 -0.00533 -0.00487 -0.00846
O37 0.00009 0.00468 -0.00685
O38 -0.00580 -0.01494 0.01241
O39 -0.00292 -0.00337 -0.01058
O40 -0.00487 0.00454 0.00351
O41 -0.02157 0.00104 -0.01216
O42 0.00478 -0.01039 -0.03295

Nb3 moved by -0.00291 -0.00333 -0.01433; energy -89162.614678
V1 0.01314 -0.02496 0.06312
V2 -0.08220 0.01726 0.03582
V3 0.00608 -0.02269 0.01663
V4 0.00462 0.00909 -0.00031
V5 -0.01500 0.02566 -0.03091
V6 0.00259 -0.01635 -0.14757
V7 0.00193 -0.00606 0.00698
V8 -0.00065 0.01313 -0.02478
V9 -0.00924 0.00795 -0.02119
V10 0.00244 0.01246 -0.09610
V11 -0.00197 0.00516 -0.01389
V12 0.00373 -0.00229 0.01344
Sn1 -0.01842 -0.03324 0.00839
Sn2 0.00248 -0.00298 -0.01218
Nb1 -0.00784 -0.00403 -0.02442
Nb2 0.03681 0.06063 0.00776
Nb3 0.03174 0.11945 0.50101
Nb4 -0.00061 -0.00984 -0.02189
O1 -0.02174 0.00243 -0.00398
O2 -0.00254 0.00609 -0.01746
O3 -0.00434 -0.00198 -0.00990
O4 0.00021 -0.00277 -0.01716
O5 -0.00111 -0.00155 -0.00354
O6 -0.00968 0.01103 0.02294
O7 0.03355 -0.01135 -0.02197
O8 0.00686 0.00003 -0.00791
O9 -0.02837 0.03479 -0.07502
O10 0.00859 0.03321 0.00155
O11 0.00131 -0.00095 -0.04197
O12 -0.00094 -0.00424 -0.00014
O13 -0.00893 0.00425 0.00989
O14 0.00416 -0.00250 -0.00418
O15 -0.00515 0.00363 -0.00009
O16 0.00078 -0.00250 0.00991
O17 0.00316 -0.00466 0.00154
O18 -0.00118 0.00265 0.01007
O19 -0.00294 0.00742 -0.01428
O20 0.00263 -0.00408 -0.00789
O21 -0.02608 0.00260 0.01300
O22 0.00104 -0.01392 0.00656
O23 0.00136 0.00715 -0.00139
O24 -0.00552 -0.01996 0.01398
O25 -0.00040 -0.00336 0.00824
O26 -0.00165 -0.00209 0.00243
O27 -0.05939 -0.04046 -0.03956
O28 0.07954 -0.14459 -0.23881
O29 0.00401 -0.00061 0.00304
O30 0.00251 -0.00762 0.01811
O31 0.00085 -0.00043 0.00357
O32 0.00160 -0.00171 0.00034
O33 0.00390 -0.00565 0.01423
O34 0.00457 -0.01075 0.03701
O35 0.01532 0.00041 0.01080
O36 0.00478 0.00532 0.00810
O37 -0.00109 -0.00603 0.00701
O38 0.00580 0.01570 -0.01285
O39 0.00228 0.00390 0.01162
O40 0.00496 -0.00521 -0.00399
O41 0.02275 -0.00059 0.01260
O42 -0.00509 0.01062 0.03563

Nb4 moved by 0.01500 -0.00002 0.00000; energy -89162.615662
V1 -0.00515 0.00183 0.00182
V2 -0.01262 0.00534 -0.02333
V3 0.00867 0.00724 -0.00174
V4 0.00764 -0.03511 -0.01104
V5 0.03271 0.06304 0.00912
V6 0.22198 -0.02915 -0.01686
V7 -0.01042 0.00220 -0.00187
V8 -0.00392 0.00175 -0.00024
V9 0.01045 -0.00194 -0.00538
V10 -0.00769 -0.00146 -0.03050
V11 0.00326 0.00046 0.00072
V12 -0.00163 0.00315 -0.00216
Sn1 0.00106 -0.00067 -0.00154
Sn2 -0.00316 -0.00485 0.01582
Nb1 0.00688 0.00281 0.00583
Nb2 -0.00007 0.00083 -0.00056
Nb3 0.00711 -0.00780 0.00102
Nb4 -0.37855 -0.01661 0.04002
O1 0.00125 -0.00002 0.00015
O2 0.00073 0.00043 -0.00112
O3 -0.00063 -0.00121 -0.00015
O4 -0.00035 -0.00083 -0.00033
O5 0.00117 -0.00135 -0.00060
O6 0.00106 -0.00168 0.00501
O7 0.01114 -0.00189 -0.00302
O8 0.00415 0.00249 0.00159
O9 -0.00010 0.00086 0.00017
O10 -0.02493 -0.02106 0.00593
O11 -0.00179 -0.00050 -0.00852
O12 -0.00714 -0.01301 -0.00305
O13 0.00424 -0.00403 -0.00146
O14 -0.00092 0.00105 0.00322
O15 0.00238 -0.00331 0.00075
O16 -0.00146 0.00042 -0.00106
O17 0.01078 0.00273 0.00135
O18 0.00136 -0.00074 -0.00199
O19 -0.00109 0.00098 0.00151
O20 0.01695 -0.00647 0.00029
O21 -0.05190 0.02705 0.01179
O22 -0.02822 0.00463 0.00200
O23 0.02115 0.00549 -0.00196
O24 0.00239 0.00517 0.00042
O25 0.03239 -0.03366 0.02127
O26 0.00358 0.00365 -0.00039
O27 -0.00213 0.00075 0.00091
O28 -0.01440 0.00754 0.01023
O29 -0.00341 0.00118 0.00008
O30 -0.00058 0.00000 0.00127
O31 -0.00300 0.00161 -0.00014
O32 0.00000 0.00009 0.00068
O33 0.00043 -0.00697 0.00777
O34 -0.01557 0.01069 -0.01203
O35 -0.00600 -0.00016 0.00241
O36 0.00012 -0.00343 0.00089
O37 -0.00209 -0.00308 -0.00144
O38 -0.00029 -0.00399 0.00221
O39 -0.00110 0.00059 0.00046
O40 -0.00057 -0.00066 -0.00006
O41 0.13501 0.06719 0.02468
O42 0.04085 -0.02761 -0.04885

Nb4 moved by -0.01500 0.00002 0.00000; energy -89162.615713
V1 0.00375 -0.00458 -0.00291
V2 0.01216 -0.00453 0.02305
V3 -0.00937 -0.00685 0.00401
V4 -0.00691 0.03425 0.01040
V5 -0.03446 -0.06273 -0.00763
V6 -0.22723 0.02911 0.01699
V7 0.01197 -0.00066 0.00434
V8 0.00469 -0.00085 -0.00113
V9 -0.00977 0.00350 0.00504
V10 0.00617 0.00021 0.03051
V11 -0.00336 0.00054 -0.00145
V12 0.00068 -0.00370 0.00185
Sn1 -0.00037 -0.00022 0.00111
Sn2 0.00406 0.00545 -0.01567
Nb1 -0.00619 -0.00296 -0.00623
Nb2 -0.00033 0.00037 0.00212
Nb3 -0.00603 0.00783 -0.00101
Nb4 0.36750 0.00595 -0.04203
O1 -0.00143 0.00058 -0.00037
O2 -0.00084 -0.00030 0.00020
O3 0.00139 0.00047 -0.00010
O4 0.00103 0.00005 -0.00179
O5 -0.00052 0.00070 0.00032
O6 -0.00139 0.00234 -0.00669
O7 -0.01019 0.00245 0.00304
O8 -0.00273 -0.00204 -0.00170
O9 0.00002 0.00054 -0.00060
O10 0.02579 0.02440 -0.00675
O11 0.00136 0.00093 0.00900
O12 0.00699 0.01267 0.00258
O13 -0.00616 0.00411 0.00166
O14 0.00072 -0.00158 -0.00343
O15 -0.00268 0.00366 -0.00067
O16 0.00165 -0.00122 0.00173
O17 -0.01151 -0.00335 -0.00152
O18 -0.00165 0.00138 0.00220
O19 0.00202 -0.00179 -0.00206
O20 -0.01650 0.00709 -0.00121
O21 0.04746 -0.02884 -0.01260
O22 0.03016 -0.00535 -0.00248
O23 -0.02115 -0.00619 0.00177
O24 -0.00187 -0.00651 -0.00004
O25 -0.03242 0.03556 -0.01976
O26 -0.00474 -0.00419 -0.00015
O27 0.00171 -0.00085 -0.00071
O28 0.01436 -0.00791 -0.01137
O29 0.00402 -0.00080 -0.00002
O30 0.00079 -0.00087 -0.00109
O31 0.00216 -0.00177 0.00072
O32 0.00011 0.00021 -0.00020
O33 -0.00021 0.00619 -0.00750
O34 0.01591 -0.01058 0.01390
O35 0.00864 -0.00086 -0.00303
O36 -0.00038 0.00419 -0.00116
O37 0.00114 0.00176 0.00175
O38 0.00045 0.00502 -0.00270
O39 0.00049 0.00002 0.00063
O40 0.00061 0.00006 -0.00040
O41 -0.11800 -0.05755 -0.02177
O42 -0.04160 0.02804 0.05103

Nb4 moved by 0.00253 0.01479 -0.00001; energy -89162.615010
V1 -0.00249 0.01377 -0.00209
V2 -0.00019 -0.01954 0.04177
V3 0.00634 0.02911 -0.00213
V4 -0.02446 0.08414 0.05152
V5 0.02862 0.05423 0.01176
V6 0.09802 -0.04961 -0.01055
V7 0.05361 0.13687 -0.02395
V8 0.00197 0.03453 0.01030
V9 0.00435 -0.00337 -0.00869
V10 -0.00086 -0.00712 0.05038
V11 -0.00252 0.01522 -0.00605
V12 0.00335 -0.00941 -0.00808
Sn1 0.00121 0.00357 0.00198
Sn2 -0.00526 0.00561 -0.05231
Nb1 -0.00717 -0.00167 0.00744
Nb2 -0.00242 -0.00021 -0.00312
Nb3 0.00507 -0.00519 0.01021
Nb4 -0.07771 -0.45615 -0.02575
O1 -0.00012 0.00126 0.00098
O2 0.00324 -0.01486 0.02841
O3 0.00220 -0.00214 0.00003
O4 0.00188 -0.00354 0.00065
O5 0.00028 -0.00117 0.00312
O6 -0.00109 0.00298 -0.01002
O7 -0.00699 0.00323 -0.00327
O8 -0.00440 -0.00630 -0.00283
O9 0.00049 0.00406 -0.00296
O10 0.00248 -0.00228 0.00355
O11 -0.00203 -0.00239 -0.01165
O12 -0.00133 -0.02265 -0.00430
O13 -0.00500 0.01226 0.00100
O14 0.00217 -0.00324 -0.01020
O15 -0.02844 -0.00433 -0.00047
O16 0.00487 -0.01345 0.00496
O17 -0.02078 -0.03946 -0.01277
O18 0.00309 -0.01467 -0.02006
O19 0.00814 -0.01927 -0.00746
O20 -0.00404 0.02412 -0.02033
O21 -0.05690 0.02062 0.00433
O22 -0.00119 -0.00076 -0.00197
O23 -0.03316 0.07938 -0.08185
O24 -0.00230 -0.01004 -0.00250
O25 -0.00417 0.03413 -0.02329
O26 -0.01101 -0.01517 0.00153
O27 0.00372 -0.00158 -0.00356
O28 -0.00839 0.00698 0.00413
O29 0.00470 -0.00362 -0.00022
O30 0.00160 -0.00282 0.00132
O31 0.00780 -0.00762 0.00460
O32 -0.00057 0.00087 0.00305
O33 0.00100 -0.01371 0.01131
O34 -0.00676 0.01027 -0.00481
O35 0.01237 -0.00075 -0.00520
O36 -0.00519 0.00901 0.00383
O37 -0.00181 -0.00529 -0.00027
O38 0.00369 0.01624 -0.00113
O39 -0.00134 0.00238 0.00094
O40 -0.00024 -0.00023 0.00129
O41 0.08791 0.07742 0.02099
O42 -0.02384 0.08135 0.08845

Nb4 moved by -0.00253 -0.01479 0.00001; energy -89162.614991
V1 0.00123 -0.01669 0.00109
V2 -0.00028 0.02046 -0.04190
V3 -0.00686 -0.02775 0.00375
V4 0.02400 -0.08426 -0.05153
V5 -0.02989 -0.05397 -0.01010
V6 -0.09926 0.04883 0.01034
V7 -0.05311 -0.13786 0.02698
V8 -0.00098 -0.03385 -0.01217
V9 -0.00336 0.00444 0.00851
V10 -0.00068 0.00595 -0.05059
V11 0.00238 -0.01403 0.00526
V12 -0.00436 0.00892 0.00791
Sn1 -0.00057 -0.00456 -0.00232
Sn2 0.00587 -0.00507 0.05163
Nb1 0.00776 0.00173 -0.00737
Nb2 0.00213 0.00150 0.00462
Nb3 -0.00385 0.00489 -0.01079
Nb4 0.07099 0.46090 0.02019
O1 -0.00012 -0.00072 -0.00123
O2 -0.00335 0.01515 -0.02953
O3 -0.00145 0.00141 -0.00030
O4 -0.00127 0.00276 -0.00265
O5 0.00035 0.00055 -0.00341
O6 0.00071 -0.00226 0.00837
O7 0.00783 -0.00270 0.00336
O8 0.00580 0.00677 0.00267
O9 -0.00059 -0.00282 0.00263
O10 -0.00179 0.00421 -0.00383
O11 0.00151 0.00300 0.01205
O12 0.00084 0.02219 0.00381
O13 0.00328 -0.01213 -0.00078
O14 -0.00235 0.00269 0.00988
O15 0.02851 0.00463 0.00060
O16 -0.00457 0.01249 -0.00418
O17 0.02010 0.03902 0.01260
O18 -0.00344 0.01578 0.02069
O19 -0.00703 0.01831 0.00678
O20 0.00396 -0.02336 0.01990
O21 0.05571 -0.02070 -0.00430
O22 0.00288 0.00038 0.00151
O23 0.03413 -0.09044 0.09036
O24 0.00274 0.00847 0.00301
O25 0.00167 -0.02873 0.02266
O26 0.00991 0.01456 -0.00198
O27 -0.00404 0.00157 0.00379
O28 0.00811 -0.00701 -0.00441
O29 -0.00417 0.00398 0.00028
O30 -0.00145 0.00204 -0.00112
O31 -0.00856 0.00753 -0.00401
O32 0.00071 -0.00060 -0.00262
O33 -0.00094 0.01309 -0.01104
O34 0.00677 -0.00978 0.00586
O35 -0.00980 -0.00026 0.00464
O36 0.00469 -0.00818 -0.00406
O37 0.00083 0.00377 0.00052
O38 -0.00350 -0.01532 0.00055
O39 0.00073 -0.00174 0.00009
O40 0.00031 -0.00038 -0.00177
O41 -0.07963 -0.07523 -0.01965
O42 0.02486 -0.08160 -0.08930

Nb4 moved by 0.00291 0.00333 0.01433; energy -89162.614705
V1 0.01040 -0.01018 0.01838
V2 -0.00766 -0.00863 0.09109
V3 -0.00144 0.00531 -0.01266
V4 -0.00927 0.02561 -0.05987
V5 0.01749 0.02899 -0.00990
V6 0.07572 -0.01732 -0.03555
V7 -0.03002 -0.05312 -0.00257
V8 -0.00299 0.02141 -0.01486
V9 -0.01465 -0.01439 -0.00217
V10 -0.00554 0.01099 0.13836
V11 -0.00384 0.00662 -0.00693
V12 -0.00013 -0.01162 0.02138
Sn1 -0.00228 0.00180 0.01225
Sn2 0.00976 -0.02540 0.02584
Nb1 -0.00163 0.00967 0.02214
Nb2 0.00221 -0.00261 0.01626
Nb3 0.00874 0.00478 0.02131
Nb4 -0.04098 -0.12802 -0.48537
O1 -0.00529 0.00132 -0.00399
O2 -0.00256 0.00796 -0.01652
O3 -0.00150 0.00011 -0.00359
O4 -0.00073 0.00121 -0.00030
O5 -0.00179 0.00405 -0.01001
O6 -0.00421 0.01089 -0.03446
O7 -0.01019 -0.00240 -0.01211
O8 -0.00391 -0.00474 -0.00814
O9 0.00050 0.00444 -0.00677
O10 -0.00424 -0.01460 0.01160
O11 -0.00248 -0.00237 -0.00644
O12 -0.00589 -0.00131 0.00136
O13 -0.02216 0.00327 -0.01248
O14 0.00520 -0.00988 -0.03379
O15 0.01743 -0.00093 0.00353
O16 0.00408 -0.00627 0.01698
O17 0.00148 0.00136 0.00865
O18 0.00008 0.00295 0.01443
O19 0.00135 -0.00004 0.00310
O20 0.00691 -0.01342 -0.01734
O21 -0.03208 0.01120 0.02190
O22 -0.00793 0.00051 0.00613
O23 0.02208 -0.02003 0.05522
O24 -0.00678 -0.02942 -0.00317
O25 -0.00182 0.00928 0.04918
O26 -0.00113 0.00061 -0.00100
O27 0.00784 -0.00384 -0.00886
O28 -0.00425 0.00301 0.00690
O29 0.00599 -0.00354 0.00029
O30 -0.00036 0.00349 -0.00981
O31 0.00033 0.00493 -0.00066
O32 0.00154 -0.00207 -0.00877
O33 0.00240 -0.00453 0.01269
O34 -0.00221 0.00357 0.00728
O35 0.02585 -0.00237 -0.01226
O36 0.01319 0.01841 -0.00606
O37 -0.00173 -0.00744 0.00090
O38 0.00547 0.01885 -0.01306
O39 0.00038 0.00291 -0.00820
O40 0.00237 0.00158 -0.00284
O41 0.05933 0.04409 0.04069
O42 -0.06443 0.12531 0.24266

Nb4 moved by -0.00291 -0.00333 -0.01433; energy -89162.614584
V1 -0.01163 0.00740 -0.01952
V2 0.00663 0.00976 -0.09051
V3 0.00077 -0.00416 0.01427
V4 0.00960 -0.02659 0.05878
V5 -0.01917 -0.02908 0.01092
V6 -0.07699 0.01656 0.03540
V7 0.03062 0.05298 0.00515
V8 0.00391 -0.02095 0.01311
V9 0.01581 0.01577 0.00222
V10 0.00395 -0.01213 -0.14022
V11 0.00382 -0.00566 0.00635
V12 -0.00088 0.01103 -0.02162
Sn1 0.00289 -0.00269 -0.01277
Sn2 -0.00917 0.02648 -0.02586
Nb1 0.00191 -0.00972 -0.02200
Nb2 -0.00250 0.00385 -0.01483
Nb3 -0.00739 -0.00496 -0.02199
Nb4 0.03027 0.14073 0.50951
O1 0.00504 -0.00074 0.00375
O2 0.00248 -0.00762 0.01544
O3 0.00220 -0.00089 0.00337
O4 0.00133 -0.00192 -0.00156
O5 0.00243 -0.00472 0.00975
O6 0.00385 -0.01028 0.03300
O7 0.01117 0.00281 0.01191
O8 0.00536 0.00517 0.00797
O9 -0.00061 -0.00314 0.00645
O10 0.00505 0.01667 -0.01200
O11 0.00204 0.00282 0.00708
O12 0.00552 0.00093 -0.00185
O13 0.02065 -0.00324 0.01296
O14 -0.00533 0.00928 0.03331
O15 -0.01732 0.00125 -0.00346
O16 -0.00384 0.00539 -0.01643
O17 -0.00218 -0.00177 -0.00870
O18 -0.00038 -0.00183 -0.01390
O19 -0.00032 -0.00077 -0.00356
O20 -0.00776 0.01535 0.01873
O21 0.03129 -0.01114 -0.02208
O22 0.00962 -0.00094 -0.00634
O23 -0.02209 0.01778 -0.05593
O24 0.00719 0.02796 0.00375
O25 0.00136 -0.00842 -0.04750
O26 0.00000 -0.00117 0.00048
O27 -0.00814 0.00374 0.00911
O28 0.00396 -0.00304 -0.00717
O29 -0.00554 0.00399 -0.00024
O30 0.00052 -0.00432 0.01000
O31 -0.00114 -0.00504 0.00119
O32 -0.00143 0.00238 0.00924
O33 -0.00227 0.00393 -0.01244
O34 0.00222 -0.00320 -0.00635
O35 -0.02311 0.00134 0.01180
O36 -0.01381 -0.01798 0.00592
O37 0.00079 0.00611 -0.00074
O38 -0.00528 -0.01777 0.01249
O39 -0.00096 -0.00234 0.00921
O40 -0.00227 -0.00216 0.00240
O41 -0.05550 -0.04314 -0.04152
O42 0.07276 -0.13796 -0.26392

O1 moved by 0.01500 -0.00002 0.00000; energy -89162.614433
V1 0.02463 -0.01077 -0.01205
V2 0.02071 0.02630 -0.00446
V3 -0.00578 0.01051 0.01556
V4 -0.00237 0.00112 -0.00086
V5 0.00040 0.00139 0.00054
V6 -0.00225 -0.00144 0.00428
V7 -0.00080 0.00307 -0.01242
V8 0.00987 -0.01103 -0.01883
V9 -0.00889 0.02004 -0.01035
V10 -0.00072 -0.00455 -0.00409
V11 -0.00285 -0.00284 0.02086
V12 -0.00533 -0.03235 -0.02937
Sn1 -0.01300 -0.00484 -0.00050
Sn2 0.00686 -0.00213 0.01430
Nb1 -0.00492 0.00600 0.00612
Nb2 0.30241 -0.07450 -0.01021
Nb3 0.00478 -0.02978 0.02817
Nb4 0.00152 -0.00012 -0.00554
O1 -0.54375 0.06660 0.00614
O2 0.00368 0.01242 0.02173
O3 -0.00514 -0.03193 -0.00841
O4 0.00730 -0.01006 -0.03080
O5 0.00532 0.05041 -0.01109
O6 -0.00376 0.00424 -0.00026
O7 -0.01642 0.00638 -0.00149
O8 -0.00036 0.00005 0.00125
O9 0.03111 0.07011 -0.02555
O10 0.00092 0.00265 -0.00208
O11 -0.00576 0.00628 0.00027
O12 -0.00379 -0.00176 -0.00116
O13 -0.00188 0.00246 -0.00131
O14 0.00195 -0.00592 -0.00548
O15 0.00506 -0.00053 0.00043
O16 -0.00005 -0.00012 -0.00395
O17 -0.00106 0.00079 0.00115
O18 -0.00128 0.00282 0.00722
O19 0.00353 -0.00242 0.00008
O20 0.00042 -0.00194 0.00589
O21 0.00238 0.00000 0.00000
O22 0.00213 0.00024 -0.00055
O23 -0.00164 -0.00296 0.00240
O24 0.00056 0.00474 0.00371
O25 -0.00042 0.00047 0.00143
O26 -0.00922 -0.00161 -0.00386
O27 0.00840 0.00009 -0.00013
O28 0.00139 -0.00283 -0.00832
O29 0.00558 0.00025 -0.00089
O30 0.01360 -0.01894 0.06863
O31 0.00636 0.00263 -0.00199
O32 0.03544 -0.00696 -0.03463
O33 0.00018 -0.00055 0.00436
O34 0.00196 -0.00251 0.00057
O35 0.00512 -0.00060 0.00045
O36 -0.00675 -0.00278 -0.00025
O37 -0.00040 -0.00206 -0.00319
O38 0.02067 -0.04933 0.03052
O39 0.00400 -0.00148 -0.00072
O40 0.11262 0.01901 0.00423
O41 -0.00142 -0.00033 0.00017
O42 -0.00080 0.00085 0.00431

O1 moved by -0.01500 0.00002 0.00000; energy -89162.614545
V1 -0.02633 0.00769 0.01119
V2 -0.02247 -0.02590 0.00381
V3 0.00510 -0.00963 -0.01417
V4 0.00283 -0.00248 0.00028
V5 -0.00216 -0.00168 0.00100
V6 0.00123 0.00055 -0.00445
V7 0.00104 -0.00322 0.01515
V8 -0.00878 0.01156 0.01789
V9 0.01007 -0.01875 0.01040
V10 -0.00074 0.00347 0.00240
V11 0.00261 0.00389 -0.02247
V12 -0.00492 0.02963 0.02868
Sn1 0.01388 0.00408 0.00009
Sn2 -0.00635 0.00264 -0.01418
Nb1 0.00574 -0.00607 -0.00601
Nb2 -0.26832 0.06556 0.01035
Nb3 -0.00343 0.02965 -0.02902
Nb4 -0.00116 0.00034 0.00571
O1 0.52180 -0.05404 -0.00532
O2 -0.00351 -0.01200 -0.02304
O3 0.00531 0.03141 0.00823
O4 -0.00700 0.00950 0.02898
O5 -0.00402 -0.05200 0.01106
O6 0.00344 -0.00367 -0.00107
O7 0.01783 -0.00638 0.00185
O8 0.00191 0.00047 -0.00135
O9 -0.03111 -0.06837 0.02525
O10 0.00003 -0.00051 0.00172
O11 0.00532 -0.00571 0.00025
O12 0.00349 0.00153 0.00076
O13 0.00033 -0.00260 0.00156
O14 -0.00207 0.00536 0.00534
O15 -0.00461 0.00077 -0.00032
O16 0.00033 -0.00075 0.00478
O17 0.00044 -0.00113 -0.00127
O18 0.00098 -0.00212 -0.00695
O19 -0.00260 0.00169 -0.00063
O20 -0.00038 0.00274 -0.00681
O21 -0.00336 0.00027 0.00011
O22 -0.00057 -0.00066 0.00012
O23 0.00128 0.00262 -0.00283
O24 -0.00016 -0.00607 -0.00349
O25 -0.00025 0.00051 0.00021
O26 0.00829 0.00112 0.00316
O27 -0.00881 -0.00003 0.00043
O28 -0.00171 0.00277 0.00781
O29 -0.00520 0.00017 0.00101
O30 -0.01386 0.01809 -0.06794
O31 -0.00726 -0.00286 0.00262
O32 -0.03685 0.00789 0.03743
O33 -0.00008 0.00001 -0.00424
O34 -0.00196 0.00288 0.00060
O35 -0.00306 -0.00037 -0.00084
O36 0.00623 0.00330 -0.00004
O37 -0.00052 0.00088 0.00342
O38 -0.02091 0.05227 -0.03238
O39 -0.00466 0.00203 0.00177
O40 -0.11319 -0.02053 -0.00523
O41 0.00247 0.00072 -0.00004
O42 0.00041 -0.00055 -0.00135

O1 moved by 0.00253 0.01479 -0.00001; energy -89162.617558
V1 -0.00024 -0.01228 -0.00878
V2 0.00403 -0.00294 0.00130
V3 -0.00166 0.00302 0.00202
V4 0.00005 -0.00288 -0.00014
V5 -0.00072 -0.00047 0.00058
V6 -0.00065 -0.00048 0.00122
V7 -0.00026 0.00327 -0.00528
V8 0.00091 0.00134 -0.00448
V9 -0.00004 0.00148 0.00041
V10 -0.00266 -0.00580 -0.00049
V11 0.00091 0.00216 0.00267
V12 0.05371 0.02426 0.00139
Sn1 0.00108 -0.00422 -0.00129
Sn2 0.00149 -0.00094 0.00735
Nb1 0.00062 -0.00351 -0.00347
Nb2 -0.06109 0.04117 0.00128
Nb3 -0.00293 -0.00801 0.00376
Nb4 0.00012 0.00106 0.00000
O1 -0.02840 -0.12066 0.00787
O2 0.00651 0.00776 0.01571
O3 -0.00897 0.01066 0.00255
O4 0.00087 -0.00273 -0.00418
O5 0.01933 0.03679 -0.00954
O6 -0.00082 0.00303 -0.00239
O7 -0.00098 0.01242 -0.00709
O8 0.00427 0.00410 0.00163
O9 0.01273 -0.00182 -0.00352
O10 0.00051 0.00076 -0.00029
O11 -0.00114 0.00388 0.00104
O12 -0.00079 -0.00024 -0.00009
O13 -0.00013 0.00244 -0.00025
O14 -0.00313 0.00483 0.00349
O15 0.00188 -0.00037 0.00028
O16 -0.00003 -0.00028 -0.00015
O17 0.00022 0.00088 0.00055
O18 -0.00044 0.00086 0.00179
O19 0.00080 -0.00050 0.00164
O20 -0.00037 0.00169 -0.00306
O21 -0.00020 0.00003 -0.00010
O22 0.00080 0.00011 -0.00021
O23 -0.00108 -0.00306 0.00058
O24 0.00339 0.00426 0.00465
O25 -0.00042 0.00083 0.00055
O26 -0.00215 -0.00177 -0.00082
O27 0.00058 0.00317 0.00064
O28 -0.00007 -0.00021 -0.00200
O29 0.00069 -0.00007 -0.00029
O30 -0.00187 -0.00315 0.00493
O31 0.00053 -0.00039 -0.00087
O32 -0.00098 -0.00659 -0.00722
O33 0.00035 -0.00071 0.00029
O34 -0.00007 0.00068 0.00051
O35 0.00200 -0.00035 -0.00017
O36 -0.00119 0.00104 -0.00068
O37 -0.00100 -0.00246 0.00063
O38 -0.01118 -0.00114 -0.00524
O39 -0.00011 0.00213 -0.00144
O40 0.01730 0.00691 -0.00009
O41 0.00042 0.00036 -0.00015
O42 -0.00030 0.00065 0.00244

O1 moved by -0.00253 -0.01479 0.00001; energy -89162.617549
V1 -0.00117 0.00931 0.00779
V2 -0.00450 0.00394 -0.00190
V3 0.00090 -0.00198 -0.00043
V4 0.00045 0.00153 -0.00043
V5 -0.00105 0.00021 0.00098
V6 -0.00038 -0.00045 -0.00137
V7 0.00057 -0.00342 0.00814
V8 -0.00006 -0.00071 0.00335
V9 0.00106 -0.00030 -0.00037
V10 0.00102 0.00443 -0.00120
V11 -0.00098 -0.00114 -0.00335
V12 -0.05549 -0.02399 -0.00189
Sn1 -0.00045 0.00307 0.00082
Sn2 -0.00080 0.00148 -0.00711
Nb1 0.00021 0.00349 0.00340
Nb2 0.05772 -0.03891 0.00025
Nb3 0.00406 0.00786 -0.00454
Nb4 0.00027 -0.00094 0.00013
O1 0.03251 0.12071 -0.00781
O2 -0.00678 -0.00755 -0.01736
O3 0.01019 -0.01164 -0.00287
O4 -0.00028 0.00202 0.00240
O5 -0.01940 -0.03877 0.00969
O6 0.00049 -0.00240 0.00098
O7 0.00191 -0.01154 0.00699
O8 -0.00282 -0.00360 -0.00174
O9 -0.01269 0.00289 0.00325
O10 0.00045 0.00142 -0.00009
O11 0.00069 -0.00326 -0.00050
O12 0.00045 -0.00005 -0.00034
O13 -0.00143 -0.00249 0.00049
O14 0.00280 -0.00515 -0.00355
O15 -0.00146 0.00063 -0.00018
O16 0.00024 -0.00053 0.00080
O17 -0.00088 -0.00126 -0.00069
O18 0.00016 -0.00017 -0.00157
O19 0.00019 -0.00025 -0.00216
O20 0.00037 -0.00093 0.00223
O21 -0.00080 0.00025 0.00021
O22 0.00077 -0.00053 -0.00024
O23 0.00069 0.00278 -0.00104
O24 -0.00276 -0.00528 -0.00417
O25 -0.00027 0.00017 0.00108
O26 0.00109 0.00124 0.00029
O27 -0.00097 -0.00321 -0.00036
O28 -0.00022 0.00015 0.00152
O29 -0.00019 0.00047 0.00032
O30 0.00201 0.00246 -0.00507
O31 -0.00138 0.00031 0.00141
O32 0.00122 0.00689 0.00777
O33 -0.00021 0.00016 -0.00022
O34 0.00007 -0.00028 0.00063
O35 0.00021 -0.00065 -0.00023
O36 0.00069 -0.00047 0.00040
O37 0.00001 0.00105 -0.00043
O38 0.01134 0.00196 0.00468
O39 -0.00050 -0.00151 0.00250
O40 -0.01735 -0.00723 -0.00023
O41 0.00064 0.00004 0.00028
O42 -0.00010 -0.00032 0.00059

O1 moved by 0.00291 0.00333 0.01433; energy -89162.617861
V1 0.00227 -0.00603 0.00251
V2 0.00615 0.00757 0.00238
V3 -0.00097 -0.00174 -0.00345
V4 -0.00085 -0.00072 -0.00229
V5 -0.00077 -0.00101 -0.00085
V6 -0.00037 0.00079 -0.00094
V7 -0.00151 0.00279 -0.00989
V8 -0.00040 -0.00360 -0.01124
V9 -0.00213 0.00772 -0.00472
V10 -0.00312 -0.00608 -0.00147
V11 0.00059 0.00001 -0.00016
V12 0.01598 0.00868 0.02337
Sn1 -0.00003 0.00019 0.00201
Sn2 0.00280 0.00239 0.00056
Nb1 -0.00052 -0.00021 0.00041
Nb2 0.01052 0.00044 0.02127
Nb3 0.00099 -0.00576 0.00858
Nb4 0.00064 0.00126 -0.00498
O1 -0.08331 -0.01117 -0.06736
O2 0.00939 0.01550 0.01850
O3 -0.00657 0.00027 -0.00238
O4 -0.00722 0.00257 0.00306
O5 -0.00167 0.00128 -0.00835
O6 -0.00103 0.00231 -0.00341
O7 -0.00271 -0.00276 0.00042
O8 0.00049 -0.00044 -0.00087
O9 0.00860 0.01392 -0.00770
O10 0.00014 -0.00060 0.00056
O11 -0.00112 0.00152 -0.00025
O12 0.00091 0.00135 0.00067
O13 -0.00108 0.00080 0.00006
O14 -0.00099 0.00065 -0.00285
O15 0.00205 -0.00027 0.00073
O16 0.00010 -0.00044 0.00245
O17 0.00016 0.00118 0.00127
O18 -0.00092 0.00244 0.00544
O19 0.00064 0.00038 -0.00038
O20 -0.00003 -0.00012 0.00164
O21 0.00011 0.00002 0.00041
O22 0.00118 0.00001 0.00007
O23 -0.00107 -0.00364 0.00193
O24 0.00398 0.00695 0.00514
O25 -0.00031 0.00023 0.00254
O26 -0.00110 -0.00087 0.00396
O27 0.00166 -0.00030 -0.00042
O28 0.00027 -0.00092 -0.00236
O29 0.00173 0.00021 0.00022
O30 0.01736 -0.00948 0.01567
O31 0.00161 0.00035 0.00034
O32 -0.01073 -0.00558 -0.00888
O33 0.00055 -0.00085 0.00225
O34 0.00076 -0.00108 0.00243
O35 0.00299 -0.00050 -0.00003
O36 -0.00166 -0.00061 0.00015
O37 -0.00064 -0.00098 0.00005
O38 0.01564 -0.01894 0.00828
O39 0.00023 -0.00015 -0.00061
O40 0.02282 -0.00027 0.00098
O41 0.00013 0.00011 0.00040
O42 -0.00060 0.00124 0.00512

O1 moved by -0.00291 -0.00333 -0.01433; energy -89162.617861
V1 -0.00365 0.00305 -0.00365
V2 -0.00674 -0.00667 -0.00297
V3 0.00021 0.00282 0.00508
V4 0.00136 -0.00062 0.00171
V5 -0.00101 0.00077 0.00237
V6 -0.00066 -0.00173 0.00077
V7 0.00184 -0.00297 0.01279
V8 0.00123 0.00417 0.01008
V9 0.00312 -0.00643 0.00473
V10 0.00147 0.00467 -0.00017
V11 -0.00063 0.00100 -0.00055
V12 -0.01609 -0.00908 -0.02315
Sn1 0.00068 -0.00132 -0.00250
Sn2 -0.00207 -0.00180 -0.00026
Nb1 0.00132 0.00017 -0.00038
Nb2 -0.01406 0.00140 -0.02003
Nb3 0.00020 0.00564 -0.00939
Nb4 -0.00025 -0.00117 0.00513
O1 0.08565 0.01111 0.06713
O2 -0.00979 -0.01566 -0.02031
O3 0.00739 -0.00091 0.00220
O4 0.00803 -0.00334 -0.00503
O5 0.00242 -0.00174 0.00799
O6 0.00068 -0.00167 0.00197
O7 0.00359 0.00328 -0.00022
O8 0.00100 0.00099 0.00080
O9 -0.00876 -0.01293 0.00745
O10 0.00082 0.00280 -0.00094
O11 0.00066 -0.00094 0.00082
O12 -0.00127 -0.00165 -0.00110
O13 -0.00049 -0.00084 0.00016
O14 0.00076 -0.00112 0.00270
O15 -0.00164 0.00053 -0.00062
O16 0.00012 -0.00038 -0.00181
O17 -0.00084 -0.00159 -0.00142
O18 0.00064 -0.00174 -0.00520
O19 0.00034 -0.00114 -0.00010
O20 0.00003 0.00087 -0.00243
O21 -0.00111 0.00027 -0.00030
O22 0.00039 -0.00043 -0.00051
O23 0.00069 0.00339 -0.00240
O24 -0.00331 -0.00785 -0.00463
O25 -0.00039 0.00076 -0.00091
O26 0.00005 0.00033 -0.00433
O27 -0.00206 0.00029 0.00071
O28 -0.00057 0.00088 0.00192
O29 -0.00122 0.00019 -0.00019
O30 -0.01683 0.00851 -0.01562
O31 -0.00243 -0.00044 0.00019
O32 0.01062 0.00588 0.00940
O33 -0.00041 0.00030 -0.00216
O34 -0.00075 0.00146 -0.00129
O35 -0.00076 -0.00050 -0.00038
O36 0.00114 0.00116 -0.00043
O37 -0.00034 -0.00037 0.00014
O38 -0.01576 0.02024 -0.00880
O39 -0.00083 0.00076 0.00162
O40 -0.02281 -0.00002 -0.00131
O41 0.00093 0.00029 -0.00027
O42 0.00020 -0.00092 -0.00211

O2 moved by 0.01500 -0.00002 0.00000; energy -89162.617633
V1 0.01758 -0.00787 -0.00254
V2 0.00138 0.00359 0.00095
V3 -0.01430 -0.00313 0.00144
V4 -0.00449 -0.00271 -0.00065
V5 0.00141 0.00166 0.00536
V6 -0.00161 -0.00014 0.00066
V7 0.05344 -0.00797 0.02344
V8 0.00222 -0.00275 -0.00739
V9 0.00001 -0.00019 -0.00175
V10 -0.00012 0.00121 -0.00770
V11 0.00021 0.00030 0.00111
V12 0.01098 0.00169 0.01114
Sn1 -0.00794 -0.00453 0.00288
Sn2 0.00032 -0.00071 -0.00154
Nb1 -0.00021 0.00157 -0.00119
Nb2 -0.01147 -0.00529 -0.00365
Nb3 0.00032 0.00452 0.00123
Nb4 0.00098 0.00335 -0.00353
O1 0.00343 0.00642 0.00778
O2 -0.11348 0.03022 -0.05905
O3 0.02073 -0.00202 0.01042
O4 0.00330 -0.00055 -0.00361
O5 -0.00526 0.00318 -0.00151
O6 0.00292 -0.00657 0.00782
O7 -0.00221 -0.00005 -0.00026
O8 -0.00332 0.00957 -0.00359
O9 0.00085 0.00088 -0.00032
O10 0.00119 0.00201 -0.00064
O11 0.00123 -0.00591 -0.00207
O12 0.00976 -0.00010 -0.01046
O13 -0.00106 -0.00004 0.00063
O14 -0.00008 -0.00065 -0.00058
O15 0.01346 -0.00879 0.02745
O16 0.00125 -0.00031 0.00010
O17 -0.00015 0.00706 0.00557
O18 -0.00279 0.00408 0.01440
O19 0.00264 -0.00055 -0.00128
O20 0.00023 0.00025 -0.00097
O21 0.00080 -0.00030 0.00006
O22 0.00164 -0.00031 -0.00078
O23 -0.00617 -0.00641 -0.00368
O24 -0.00023 -0.00295 0.00172
O25 -0.00016 0.00078 0.00146
O26 0.00042 0.00045 0.00029
O27 0.00052 -0.00153 -0.00028
O28 0.00029 -0.00105 -0.00231
O29 0.00022 0.00017 -0.00010
O30 0.00063 0.00000 0.00370
O31 0.00006 0.00081 0.00054
O32 0.00184 -0.00168 -0.00673
O33 -0.00090 0.00096 -0.00012
O34 0.00005 0.00016 0.00105
O35 0.00197 -0.00076 0.00048
O36 -0.00032 0.00054 0.00060
O37 -0.00061 -0.00192 0.00061
O38 -0.00065 -0.00593 -0.00152
O39 0.00063 -0.00002 0.00235
O40 0.01977 -0.00202 -0.00991
O41 -0.00042 -0.00048 -0.00014
O42 -0.00071 0.00078 0.00457

O2 moved by -0.01500 0.00002 0.00000; energy -89162.617636
V1 -0.01918 0.00497 0.00129
V2 -0.00183 -0.00264 -0.00153
V3 0.01362 0.00420 0.00025
V4 0.00488 0.00138 0.00011
V5 -0.00309 -0.00186 -0.00382
V6 0.00051 -0.00084 -0.00080
V7 -0.05247 0.00750 -0.01931
V8 -0.00132 0.00323 0.00600
V9 0.00096 0.00149 0.00169
V10 -0.00150 -0.00256 0.00598
V11 -0.00029 0.00070 -0.00176
V12 -0.01202 -0.00205 -0.01117
Sn1 0.00854 0.00365 -0.00335
Sn2 0.00041 0.00129 0.00177
Nb1 0.00100 -0.00153 0.00118
Nb2 0.01123 0.00642 0.00505
Nb3 0.00089 -0.00472 -0.00194
Nb4 -0.00060 -0.00310 0.00355
O1 -0.00374 -0.00582 -0.00796
O2 0.11314 -0.02985 0.05651
O3 -0.01952 0.00116 -0.01033
O4 -0.00260 -0.00018 0.00159
O5 0.00589 -0.00376 0.00104
O6 -0.00324 0.00722 -0.00918
O7 0.00301 0.00060 0.00043
O8 0.00481 -0.00913 0.00351
O9 -0.00095 0.00044 0.00000
O10 -0.00021 0.00026 0.00022
O11 -0.00169 0.00639 0.00260
O12 -0.01008 -0.00024 0.00983
O13 -0.00050 -0.00001 -0.00040
O14 -0.00015 0.00014 0.00043
O15 -0.01322 0.00935 -0.02810
O16 -0.00101 -0.00053 0.00054
O17 -0.00040 -0.00734 -0.00564
O18 0.00246 -0.00328 -0.01393
O19 -0.00163 -0.00026 0.00069
O20 -0.00022 0.00051 0.00016
O21 -0.00174 0.00058 0.00006
O22 -0.00008 -0.00013 0.00035
O23 0.00569 0.00585 0.00341
O24 0.00082 0.00191 -0.00129
O25 -0.00052 0.00019 0.00019
O26 -0.00150 -0.00097 -0.00081
O27 -0.00089 0.00147 0.00055
O28 -0.00058 0.00099 0.00181
O29 0.00027 0.00023 0.00014
O30 -0.00047 -0.00080 -0.00343
O31 -0.00087 -0.00089 0.00000
O32 -0.00175 0.00197 0.00720
O33 0.00103 -0.00151 0.00026
O34 -0.00004 0.00022 0.00011
O35 0.00023 -0.00024 -0.00086
O36 -0.00020 0.00000 -0.00088
O37 -0.00038 0.00054 -0.00042
O38 0.00084 0.00688 0.00104
O39 -0.00121 0.00057 -0.00125
O40 -0.02026 0.00155 0.00981
O41 0.00143 0.00086 0.00026
O42 0.00031 -0.00046 -0.00150

O2 moved by 0.00253 0.01479 -0.00001; energy -89162.617295
V1 -0.00447 0.03869 -0.00903
V2 -0.00893 -0.01916 -0.00323
V3 0.00568 0.00853 0.00201
V4 -0.00346 -0.00203 -0.00361
V5 -0.00014 -0.00023 -0.00724
V6 -0.00010 -0.00338 -0.00051
V7 -0.00229 0.03658 -0.01244
V8 -0.00114 0.00425 0.00839
V9 0.00062 0.00310 0.00241
V10 -0.00153 -0.00487 0.01540
V11 -0.00050 0.00091 -0.00181
V12 0.00535 0.00860 -0.01951
Sn1 -0.00720 0.00335 0.00119
Sn2 0.00074 0.00200 0.00424
Nb1 0.00043 -0.00220 0.00511
Nb2 -0.00684 0.00704 0.00013
Nb3 0.00264 -0.01182 -0.00368
Nb4 0.00068 -0.01441 0.01092
O1 0.01267 0.00698 0.01371
O2 0.00955 -0.16196 0.06954
O3 -0.01091 -0.00617 -0.00304
O4 0.00110 -0.00168 -0.00141
O5 0.00270 -0.00843 -0.00971
O6 -0.00767 0.01835 -0.01954
O7 0.00366 0.00217 0.00126
O8 0.02369 0.03055 -0.00710
O9 0.00036 0.00475 -0.00120
O10 0.00048 0.00239 -0.00058
O11 -0.00575 0.01038 0.00552
O12 -0.00182 -0.00465 0.00165
O13 -0.00036 0.00020 -0.00119
O14 0.00110 0.00195 -0.00271
O15 -0.01619 -0.00067 -0.00566
O16 0.00002 -0.00252 -0.00013
O17 0.00584 0.00422 0.01421
O18 0.00369 -0.00452 -0.02150
O19 0.00181 -0.00458 0.00315
O20 -0.00049 0.00321 0.00095
O21 -0.00285 0.00107 -0.00008
O22 0.00044 0.00015 0.00113
O23 0.00192 0.02670 -0.02590
O24 0.00151 0.00494 -0.00225
O25 -0.00192 0.00350 0.00070
O26 -0.00245 -0.00199 -0.00113
O27 0.00056 0.00297 0.00084
O28 -0.00091 0.00229 0.00417
O29 0.00069 0.00013 -0.00004
O30 0.00070 -0.00222 -0.00116
O31 -0.00056 -0.00155 -0.00055
O32 -0.00209 0.00316 0.01120
O33 0.00101 -0.00234 0.00109
O34 0.00007 0.00033 -0.00145
O35 -0.00042 -0.00002 -0.00158
O36 -0.00122 -0.00026 -0.00150
O37 -0.00004 0.00235 -0.00125
O38 0.00009 0.02060 0.00197
O39 0.00011 0.00007 -0.00281
O40 -0.00172 -0.00602 -0.00054
O41 0.00309 0.00253 0.00063
O42 0.00095 -0.00129 -0.00647

O2 moved by -0.00253 -0.01479 0.00001; energy -89162.617268
V1 0.00503 -0.04504 0.01047
V2 0.00856 0.02034 0.00270
V3 -0.00653 -0.00747 -0.00038
V4 0.00388 0.00059 0.00305
V5 -0.00150 -0.00008 0.00873
V6 -0.00096 0.00252 0.00037
V7 0.00276 -0.03768 0.01618
V8 0.00205 -0.00376 -0.00993
V9 0.00035 -0.00183 -0.00247
V10 -0.00010 0.00356 -0.01729
V11 0.00044 0.00014 0.00108
V12 -0.00656 -0.00877 0.01983
Sn1 0.00794 -0.00449 -0.00162
Sn2 -0.00002 -0.00144 -0.00402
Nb1 0.00037 0.00221 -0.00523
Nb2 0.00642 -0.00573 0.00139
Nb3 -0.00152 0.01173 0.00303
Nb4 -0.00027 0.01464 -0.01082
O1 -0.01259 -0.00626 -0.01359
O2 -0.01120 0.16707 -0.07522
O3 0.01168 0.00551 0.00276
O4 -0.00043 0.00092 -0.00063
O5 -0.00210 0.00798 0.00926
O6 0.00741 -0.01801 0.01852
O7 -0.00280 -0.00165 -0.00110
O8 -0.02307 -0.03108 0.00721
O9 -0.00046 -0.00352 0.00090
O10 0.00049 -0.00027 0.00022
O11 0.00544 -0.01002 -0.00507
O12 0.00124 0.00442 -0.00198
O13 -0.00120 -0.00023 0.00144
O14 -0.00136 -0.00248 0.00269
O15 0.01697 0.00074 0.00587
O16 0.00022 0.00170 0.00084
O17 -0.00655 -0.00459 -0.01457
O18 -0.00405 0.00544 0.02214
O19 -0.00081 0.00393 -0.00378
O20 0.00049 -0.00244 -0.00185
O21 0.00188 -0.00081 0.00020
O22 0.00107 -0.00055 -0.00149
O23 -0.00234 -0.02692 0.02501
O24 -0.00095 -0.00607 0.00272
O25 0.00120 -0.00249 0.00093
O26 0.00139 0.00148 0.00063
O27 -0.00098 -0.00302 -0.00057
O28 0.00064 -0.00241 -0.00475
O29 -0.00021 0.00028 0.00009
O30 -0.00054 0.00142 0.00144
O31 -0.00027 0.00149 0.00110
O32 0.00219 -0.00280 -0.01066
O33 -0.00088 0.00177 -0.00089
O34 -0.00005 0.00005 0.00266
O35 0.00266 -0.00099 0.00121
O36 0.00073 0.00081 0.00121
O37 -0.00097 -0.00380 0.00148
O38 -0.00007 -0.01944 -0.00237
O39 -0.00074 0.00053 0.00391
O40 0.00195 0.00540 -0.00004
O41 -0.00205 -0.00213 -0.00052
O42 -0.00135 0.00163 0.00956

O2 moved by 0.00291 0.00333 0.01433; energy -89162.616104
V1 -0.01310 0.03548 0.01884
V2 -0.00159 0.00144 0.01270
V3 -0.01765 -0.00327 0.00726
V4 -0.01743 -0.01157 -0.00095
V5 0.00529 -0.00717 0.00657
V6 -0.00192 0.00599 -0.00075
V7 0.03437 -0.02262 0.19223
V8 0.00211 -0.01075 -0.02678
V9 0.00129 0.00151 -0.01033
V10 0.00015 0.00463 -0.02410
V11 -0.00343 0.00310 -0.02437
V12 0.02036 -0.03454 -0.03872
Sn1 0.00518 0.00401 0.00862
Sn2 -0.00290 0.00109 -0.02019
Nb1 0.00194 0.00142 -0.01107
Nb2 -0.01628 -0.00764 0.00390
Nb3 -0.00171 0.00425 0.01502
Nb4 -0.00018 0.02528 -0.02031
O1 0.02493 0.01532 0.01655
O2 -0.06878 0.04435 -0.32522
O3 0.02225 -0.00092 0.00477
O4 0.00615 -0.00417 -0.01661
O5 0.00084 -0.01166 0.04609
O6 0.00923 -0.01929 0.01313
O7 0.00160 -0.00131 -0.00290
O8 -0.01625 -0.01280 -0.00461
O9 0.00181 0.00720 -0.00471
O10 0.00060 -0.00444 0.00185
O11 0.00166 -0.00145 -0.01496
O12 -0.01813 0.00465 0.00986
O13 -0.00074 -0.00273 0.00369
O14 -0.00106 -0.00009 0.00425
O15 0.05857 -0.01133 0.01317
O16 0.00472 -0.00118 0.01314
O17 0.01523 0.02975 0.02031
O18 -0.00650 0.01199 0.03869
O19 0.00180 0.00635 -0.01062
O20 0.00010 0.00317 -0.01203
O21 0.00553 -0.00237 0.00093
O22 0.00220 0.00101 -0.00076
O23 -0.01611 -0.05266 0.01703
O24 -0.00055 -0.00613 0.00545
O25 0.00189 -0.00049 0.00702
O26 0.00677 0.00411 0.00531
O27 -0.00163 -0.00196 -0.00203
O28 0.00132 -0.00443 -0.01220
O29 -0.00108 0.00059 0.00251
O30 -0.00070 -0.00026 0.01295
O31 -0.00178 0.00100 0.00562
O32 -0.00573 0.00929 0.03480
O33 -0.00226 0.00274 0.00437
O34 0.00025 -0.00148 0.00893
O35 0.00056 -0.00058 0.00250
O36 0.00181 -0.00087 0.00374
O37 -0.00060 -0.00352 0.00494
O38 0.00002 0.01426 -0.00714
O39 -0.00064 -0.00135 0.00747
O40 -0.01589 0.00010 0.00027
O41 -0.00366 -0.00216 -0.00066
O42 -0.00224 0.00311 0.01756

O2 moved by -0.00291 -0.00333 -0.01433; energy -89162.616046
V1 0.01216 -0.03970 -0.01824
V2 0.00114 -0.00052 -0.01340
V3 0.01762 0.00467 -0.00572
V4 0.01797 0.01032 0.00027
V5 -0.00701 0.00689 -0.00535
V6 0.00089 -0.00700 0.00055
V7 -0.03698 0.02801 -0.20985
V8 -0.00130 0.01141 0.02574
V9 -0.00033 -0.00020 0.01041
V10 -0.00182 -0.00604 0.02268
V11 0.00337 -0.00212 0.02372
V12 -0.02206 0.03513 0.03980
Sn1 -0.00476 -0.00505 -0.00902
Sn2 0.00363 -0.00047 0.02053
Nb1 -0.00114 -0.00143 0.01129
Nb2 0.01598 0.00905 -0.00234
Nb3 0.00298 -0.00469 -0.01575
Nb4 0.00056 -0.02555 0.02067
O1 -0.02472 -0.01433 -0.01642
O2 0.07232 -0.05005 0.34052
O3 -0.02155 0.00012 -0.00510
O4 -0.00565 0.00345 0.01485
O5 -0.00023 0.01058 -0.04537
O6 -0.00959 0.02005 -0.01478
O7 -0.00082 0.00189 0.00308
O8 0.01792 0.01374 0.00431
O9 -0.00190 -0.00586 0.00436
O10 0.00036 0.00668 -0.00224
O11 -0.00225 0.00232 0.01553
O12 0.01777 -0.00508 -0.01029
O13 -0.00086 0.00263 -0.00349
O14 0.00086 -0.00042 -0.00457
O15 -0.05997 0.01187 -0.01301
O16 -0.00451 0.00031 -0.01250
O17 -0.01608 -0.03069 -0.02076
O18 0.00629 -0.01138 -0.03902
O19 -0.00080 -0.00726 0.01022
O20 -0.00009 -0.00242 0.01141
O21 -0.00659 0.00269 -0.00081
O22 -0.00066 -0.00143 0.00038
O23 0.01617 0.05326 -0.01729
O24 0.00116 0.00518 -0.00508
O25 -0.00261 0.00152 -0.00540
O26 -0.00789 -0.00465 -0.00585
O27 0.00126 0.00193 0.00231
O28 -0.00164 0.00443 0.01186
O29 0.00158 -0.00018 -0.00249
O30 0.00088 -0.00058 -0.01286
O31 0.00090 -0.00110 -0.00509
O32 0.00586 -0.00895 -0.03382
O33 0.00243 -0.00337 -0.00421
O34 -0.00024 0.00186 -0.00784
O35 0.00166 -0.00041 -0.00291
O36 -0.00229 0.00140 -0.00405
O37 -0.00038 0.00223 -0.00480
O38 0.00017 -0.01360 0.00658
O39 0.00005 0.00194 -0.00652
O40 0.01615 -0.00079 -0.00093
O41 0.00476 0.00262 0.00081
O42 0.00188 -0.00283 -0.01472

O3 moved by 0.01500 -0.00002 0.00000; energy -89162.616556
V1 -0.00375 -0.00771 -0.00407
V2 -0.01059 -0.01322 0.00121
V3 0.00182 -0.00312 0.01062
V4 -0.00547 0.00516 0.00193
V5 0.00053 0.00262 -0.00682
V6 -0.00203 -0.00254 -0.00201
V7 -0.00328 0.00442 -0.01628
V8 0.00340 -0.00418 -0.00475
V9 0.00476 0.00045 -0.00959
V10 0.00163 -0.00444 0.01076
V11 -0.00059 0.00104 -0.00038
V12 -0.02664 0.00831 -0.00592
Sn1 0.08772 -0.02617 -0.00755
Sn2 0.00007 -0.00075 0.00736
Nb1 -0.00221 0.01010 -0.00128
Nb2 0.02183 -0.00697 0.00563
Nb3 0.01292 -0.01660 0.00579
Nb4 -0.00081 0.00207 -0.00210
O1 -0.00514 -0.00848 -0.00431
O2 0.01982 -0.01448 0.02128
O3 -0.25845 0.00432 0.00794
O4 -0.00032 0.00347 -0.01380
O5 0.02859 -0.01789 -0.01265
O6 -0.00136 0.02125 -0.01406
O7 0.00230 0.00280 -0.00045
O8 0.04747 0.01525 0.00551
O9 0.00867 0.01352 -0.00599
O10 0.00137 0.00446 -0.00175
O11 -0.00279 0.01821 0.01418
O12 -0.00477 -0.00176 -0.00020
O13 0.00223 0.00013 -0.00053
O14 0.00165 -0.00034 -0.00465
O15 0.00701 -0.00087 0.00155
O16 0.00068 -0.00069 -0.00149
O17 0.00262 0.00108 0.00165
O18 -0.00076 0.00171 0.00378
O19 0.00825 -0.00231 -0.02169
O20 0.00099 0.00071 0.00134
O21 0.00139 -0.00003 0.00038
O22 -0.00139 -0.00025 0.00080
O23 -0.00112 -0.00370 0.00156
O24 0.00074 0.00329 -0.00082
O25 0.00033 -0.00111 0.00035
O26 -0.00099 -0.00087 -0.00072
O27 0.00256 -0.01017 -0.00365
O28 -0.00110 0.00138 0.00082
O29 0.00006 0.00056 0.00048
O30 -0.00120 0.00471 0.01354
O31 0.00169 -0.00036 0.00004
O32 0.00081 0.00017 0.00101
O33 -0.00034 0.00023 0.00272
O34 0.00009 -0.00113 0.00336
O35 -0.00357 -0.00025 -0.00070
O36 -0.00547 -0.00087 -0.00182
O37 -0.00071 -0.00163 0.00109
O38 0.00346 0.00518 -0.00216
O39 0.01309 -0.01152 0.02071
O40 0.05431 0.02776 0.00346
O41 -0.00010 0.00049 0.00077
O42 0.00006 -0.00039 0.00059

O3 moved by -0.01500 0.00002 0.00000; energy -89162.616573
V1 -0.00202 0.00221 0.00219
V2 0.01026 0.01440 -0.00180
V3 -0.00244 0.00403 -0.00937
V4 0.00602 -0.00654 -0.00247
V5 -0.00226 -0.00290 0.00833
V6 0.00102 0.00166 0.00184
V7 0.00363 -0.00465 0.01954
V8 -0.00261 0.00488 0.00360
V9 -0.00360 0.00067 0.00975
V10 -0.00332 0.00311 -0.01261
V11 0.00056 -0.00003 -0.00036
V12 0.02548 -0.00917 0.00577
Sn1 -0.07536 0.01984 0.00524
Sn2 0.00054 0.00135 -0.00722
Nb1 0.00304 -0.01012 0.00120
Nb2 -0.02148 0.00933 -0.00449
Nb3 -0.01195 0.01684 -0.00673
Nb4 0.00121 -0.00199 0.00231
O1 0.00522 0.00919 0.00409
O2 -0.02040 0.01528 -0.02327
O3 0.25371 0.00220 -0.00551
O4 0.00068 -0.00431 0.01249
O5 -0.02871 0.01769 0.01290
O6 0.00124 -0.02097 0.01296
O7 -0.00142 -0.00230 0.00063
O8 -0.04745 -0.01505 -0.00574
O9 -0.00917 -0.01330 0.00609
O10 -0.00042 -0.00236 0.00141
O11 0.00263 -0.01790 -0.01388
O12 0.00449 0.00149 -0.00024
O13 -0.00381 -0.00018 0.00078
O14 -0.00190 -0.00019 0.00458
O15 -0.00676 0.00116 -0.00149
O16 -0.00047 -0.00014 0.00217
O17 -0.00330 -0.00150 -0.00182
O18 0.00047 -0.00101 -0.00354
O19 -0.00742 0.00162 0.02091
O20 -0.00100 0.00004 -0.00219
O21 -0.00244 0.00032 -0.00027
O22 0.00292 -0.00017 -0.00116
O23 0.00075 0.00349 -0.00206
O24 -0.00016 -0.00441 0.00124
O25 -0.00105 0.00213 0.00126
O26 -0.00006 0.00035 0.00020
O27 -0.00318 0.01006 0.00395
O28 0.00081 -0.00147 -0.00126
O29 0.00038 -0.00016 -0.00046
O30 0.00116 -0.00559 -0.01385
O31 -0.00260 0.00028 0.00052
O32 -0.00073 0.00020 -0.00042
O33 0.00048 -0.00082 -0.00259
O34 -0.00010 0.00154 -0.00220
O35 0.00583 -0.00076 0.00031
O36 0.00502 0.00146 0.00142
O37 -0.00029 0.00021 -0.00087
O38 -0.00332 -0.00420 0.00166
O39 -0.01369 0.01204 -0.01931
O40 -0.05340 -0.02753 -0.00395
O41 0.00117 -0.00008 -0.00066
O42 -0.00046 0.00072 0.00243

O3 moved by 0.00253 0.01479 -0.00001; energy -89162.616789
V1 -0.02531 0.00882 -0.00244
V2 -0.00203 -0.01705 -0.00026
V3 -0.00363 0.01667 0.01737
V4 0.00006 0.00049 -0.00291
V5 0.00003 0.00411 -0.00866
V6 -0.00250 -0.00490 0.00008
V7 0.00021 0.00192 -0.00339
V8 0.00400 -0.00823 -0.00999
V9 -0.00231 0.01754 -0.00259
V10 -0.00009 -0.01109 0.01675
V11 -0.00243 -0.00066 -0.00303
V12 0.00696 0.00599 -0.00023
Sn1 -0.01540 0.03407 0.00418
Sn2 0.00126 0.00408 0.00188
Nb1 0.00156 -0.00534 0.00602
Nb2 -0.00803 0.04040 0.03074
Nb3 0.00031 -0.04576 0.01286
Nb4 -0.00080 -0.00123 0.00075
O1 -0.03285 0.01552 0.00235
O2 0.00189 -0.00795 0.00429
O3 -0.04232 -0.22340 -0.02956
O4 0.01096 0.00662 -0.04329
O5 0.00759 -0.01352 -0.00584
O6 0.00867 0.03457 -0.01914
O7 0.00065 0.00380 -0.00073
O8 0.02738 0.01301 0.00430
O9 0.02632 0.06557 -0.02515
O10 0.00162 0.00672 -0.00276
O11 0.00308 0.02643 0.01901
O12 -0.00504 -0.00387 -0.00079
O13 -0.00035 -0.00052 -0.00122
O14 0.00012 0.00186 -0.00198
O15 0.00251 -0.00067 0.00018
O16 0.00126 -0.00213 0.00067
O17 -0.00013 -0.00140 0.00095
O18 -0.00059 0.00177 0.00346
O19 -0.00001 -0.00686 0.00864
O20 -0.00007 0.00136 0.00116
O21 0.00114 0.00036 0.00026
O22 -0.00061 -0.00012 0.00126
O23 -0.00046 0.00046 -0.00040
O24 0.00184 0.00861 -0.00148
O25 -0.00026 0.00041 0.00138
O26 -0.00114 -0.00041 0.00082
O27 0.00283 0.01970 0.00429
O28 -0.00009 0.00210 0.00060
O29 0.00218 0.00085 0.00121
O30 0.00699 0.00100 0.03778
O31 0.00057 -0.00205 0.00044
O32 -0.00133 0.00053 0.00366
O33 0.00056 -0.00215 0.00322
O34 0.00074 -0.00114 -0.00076
O35 -0.00182 0.00108 -0.00106
O36 -0.00335 -0.00311 -0.00420
O37 0.00021 0.00341 -0.00170
O38 0.00258 0.01167 -0.00505
O39 -0.00491 -0.00114 -0.00990
O40 0.03134 0.00282 -0.00158
O41 0.00019 0.00082 0.00085
O42 0.00025 -0.00040 -0.00135

O3 moved by -0.00253 -0.01479 0.00001; energy -89162.616843
V1 0.02142 -0.01216 0.00098
V2 0.00166 0.01789 -0.00033
V3 0.00281 -0.01525 -0.01585
V4 0.00048 -0.00199 0.00223
V5 -0.00174 -0.00438 0.01010
V6 0.00145 0.00397 -0.00013
V7 0.00012 -0.00196 0.00604
V8 -0.00304 0.00873 0.00840
V9 0.00324 -0.01585 0.00272
V10 -0.00162 0.00968 -0.01864
V11 0.00232 0.00168 0.00229
V12 -0.00742 -0.00605 0.00005
Sn1 0.01735 -0.03498 -0.00482
Sn2 -0.00056 -0.00344 -0.00156
Nb1 -0.00075 0.00505 -0.00591
Nb2 0.00945 -0.03041 -0.02682
Nb3 0.00069 0.04501 -0.01325
Nb4 0.00120 0.00134 -0.00063
O1 0.03139 -0.01444 -0.00249
O2 -0.00181 0.00818 -0.00543
O3 0.04254 0.21353 0.02751
O4 -0.01018 -0.00725 0.04061
O5 -0.00672 0.01272 0.00551
O6 -0.00930 -0.03458 0.01819
O7 0.00009 -0.00323 0.00090
O8 -0.02591 -0.01266 -0.00444
O9 -0.02574 -0.06284 0.02437
O10 -0.00066 -0.00456 0.00239
O11 -0.00366 -0.02596 -0.01891
O12 0.00464 0.00356 0.00035
O13 -0.00127 0.00051 0.00145
O14 -0.00037 -0.00232 0.00189
O15 -0.00206 0.00090 -0.00006
O16 -0.00102 0.00127 0.00006
O17 -0.00058 0.00101 -0.00107
O18 0.00028 -0.00100 -0.00300
O19 0.00084 0.00610 -0.00862
O20 0.00007 -0.00056 -0.00201
O21 -0.00211 -0.00007 -0.00015
O22 0.00217 -0.00027 -0.00159
O23 0.00004 -0.00083 -0.00003
O24 -0.00126 -0.00968 0.00193
O25 -0.00047 0.00064 0.00029
O26 0.00000 -0.00015 -0.00133
O27 -0.00296 -0.01954 -0.00398
O28 -0.00016 -0.00222 -0.00124
O29 -0.00163 -0.00044 -0.00115
O30 -0.00664 -0.00200 -0.03663
O31 -0.00141 0.00193 0.00009
O32 0.00140 -0.00026 -0.00313
O33 -0.00041 0.00149 -0.00300
O34 -0.00071 0.00152 0.00187
O35 0.00415 -0.00206 0.00068
O36 0.00282 0.00364 0.00376
O37 -0.00120 -0.00474 0.00185
O38 -0.00243 -0.01071 0.00456
O39 0.00406 0.00198 0.01047
O40 -0.03105 -0.00380 0.00098
O41 0.00084 -0.00041 -0.00075
O42 -0.00066 0.00074 0.00443

O3 moved by 0.00291 0.00333 0.01433; energy -89162.617522
V1 -0.01038 0.00012 0.01768
V2 -0.00358 -0.01008 0.00351
V3 -0.00085 0.00550 -0.00531
V4 0.00201 -0.00430 -0.00599
V5 -0.00112 -0.00028 -0.00962
V6 0.00028 0.00099 -0.00357
V7 -0.00136 0.00438 -0.00915
V8 0.00312 -0.00618 -0.01183
V9 -0.00448 0.00701 -0.01187
V10 0.00058 -0.00139 0.00225
V11 -0.00226 0.00066 -0.00554
V12 0.00139 0.00074 0.00441
Sn1 -0.00434 0.01248 0.01782
Sn2 0.00294 0.00096 -0.00244
Nb1 -0.00088 0.00529 -0.00113
Nb2 -0.00318 0.00800 0.03177
Nb3 0.00321 -0.02631 0.01624
Nb4 -0.00020 0.00025 -0.00364
O1 -0.01618 0.00627 -0.00185
O2 0.01329 -0.00843 0.00786
O3 -0.04231 -0.07907 -0.10725
O4 -0.00372 -0.01045 0.00244
O5 -0.00253 -0.00484 -0.00565
O6 -0.00166 0.00624 -0.00947
O7 0.00148 0.00245 -0.00150
O8 0.01932 0.00821 0.00187
O9 0.01595 0.03710 -0.01268
O10 -0.00023 -0.00246 0.00161
O11 0.00524 0.02662 0.01451
O12 0.00035 -0.00043 0.00149
O13 0.00018 -0.00060 0.00034
O14 0.00057 -0.00021 -0.00360
O15 0.00131 -0.00078 0.00122
O16 0.00090 -0.00153 0.00565
O17 -0.00020 -0.00027 0.00147
O18 -0.00066 0.00246 0.00646
O19 -0.00803 0.00025 0.01339
O20 -0.00022 0.00211 -0.00065
O21 -0.00019 0.00011 0.00059
O22 -0.00017 0.00049 0.00153
O23 -0.00075 -0.00322 0.00134
O24 0.00044 0.00216 0.00050
O25 -0.00084 0.00146 0.00423
O26 -0.00103 0.00012 0.00092
O27 0.00137 0.00689 -0.00095
O28 -0.00026 0.00042 -0.00142
O29 0.00244 0.00068 0.00136
O30 0.00583 0.01204 0.02810
O31 0.00201 0.00045 0.00150
O32 -0.00029 0.00027 0.00118
O33 0.00013 -0.00021 0.00525
O34 0.00114 -0.00265 0.00547
O35 -0.00065 -0.00034 -0.00004
O36 -0.00189 -0.00229 0.00560
O37 -0.00061 -0.00146 0.00128
O38 0.00185 0.00725 -0.00391
O39 0.00976 -0.00842 0.00793
O40 0.01760 0.00403 -0.00521
O41 0.00085 0.00123 0.00119
O42 -0.00049 0.00050 0.00430

O3 moved by -0.00291 -0.00333 -0.01433; energy -89162.617529
V1 0.00838 -0.00318 -0.01850
V2 0.00319 0.01104 -0.00414
V3 0.00010 -0.00443 0.00676
V4 -0.00151 0.00295 0.00541
V5 -0.00061 0.00005 0.01113
V6 -0.00132 -0.00190 0.00342
V7 0.00170 -0.00453 0.01202
V8 -0.00219 0.00665 0.01041
V9 0.00541 -0.00555 0.01187
V10 -0.00223 -0.00001 -0.00389
V11 0.00217 0.00034 0.00489
V12 -0.00226 -0.00110 -0.00464
Sn1 0.00448 -0.01320 -0.01811
Sn2 -0.00221 -0.00035 0.00275
Nb1 0.00169 -0.00532 0.00117
Nb2 0.00303 -0.00519 -0.03049
Nb3 -0.00219 0.02613 -0.01706
Nb4 0.00061 -0.00013 0.00378
O1 0.01578 -0.00568 0.00157
O2 -0.01360 0.00890 -0.00923
O3 0.04390 0.07653 0.10657
O4 0.00435 0.00976 -0.00419
O5 0.00325 0.00418 0.00532
O6 0.00138 -0.00551 0.00809
O7 -0.00069 -0.00192 0.00169
O8 -0.01796 -0.00777 -0.00202
O9 -0.01591 -0.03571 0.01245
O10 0.00119 0.00462 -0.00198
O11 -0.00586 -0.02663 -0.01430
O12 -0.00070 0.00014 -0.00195
O13 -0.00175 0.00055 -0.00011
O14 -0.00080 -0.00030 0.00344
O15 -0.00092 0.00105 -0.00113
O16 -0.00068 0.00069 -0.00497
O17 -0.00048 -0.00012 -0.00160
O18 0.00036 -0.00171 -0.00609
O19 0.00921 -0.00106 -0.01401
O20 0.00022 -0.00136 -0.00014
O21 -0.00081 0.00018 -0.00048
O22 0.00173 -0.00091 -0.00192
O23 0.00036 0.00292 -0.00179
O24 0.00015 -0.00315 -0.00010
O25 0.00012 -0.00045 -0.00260
O26 -0.00009 -0.00065 -0.00145
O27 -0.00168 -0.00680 0.00127
O28 -0.00002 -0.00051 0.00094
O29 -0.00190 -0.00026 -0.00132
O30 -0.00548 -0.01241 -0.02723
O31 -0.00283 -0.00055 -0.00098
O32 0.00041 0.00001 -0.00074
O33 0.00001 -0.00039 -0.00508
O34 -0.00111 0.00301 -0.00431
O35 0.00287 -0.00066 -0.00036
O36 0.00137 0.00279 -0.00578
O37 -0.00038 0.00008 -0.00110
O38 -0.00170 -0.00634 0.00345
O39 -0.01024 0.00892 -0.00690
O40 -0.01761 -0.00473 0.00462
O41 0.00019 -0.00084 -0.00108
O42 0.00010 -0.00018 -0.00129

O4 moved by 0.01500 -0.00002 0.00000; energy -89162.617727
V1 -0.00543 -0.00337 -0.00173
V2 -0.00313 0.00148 -0.00092
V3 0.06163 -0.05041 -0.09512
V4 -0.00146 0.00284 0.00271
V5 -0.00095 0.00003 0.00204
V6 -0.00136 -0.00296 0.00011
V7 -0.01297 -0.00124 -0.00186
V8 0.00001 0.00217 0.00269
V9 0.00208 -0.00153 0.00154
V10 -0.00084 -0.00101 0.00010
V11 0.00050 0.00031 0.00261
V12 -0.01067 -0.00429 -0.00143
Sn1 0.00300 0.00065 -0.00456
Sn2 -0.00008 0.00028 0.00112
Nb1 0.00039 -0.00021 0.00146
Nb2 0.01341 -0.00218 0.01879
Nb3 0.00209 0.00307 -0.00129
Nb4 -0.00049 0.00176 -0.00125
O1 0.00703 -0.00036 -0.00926
O2 0.00283 0.00042 0.00488
O3 -0.00009 0.01044 -0.00674
O4 -0.10087 0.05017 0.08159
O5 0.00150 -0.00038 0.00014
O6 0.00008 0.00096 -0.00110
O7 0.00316 -0.00211 -0.00050
O8 0.00222 0.00012 0.00048
O9 -0.00270 -0.00048 0.00289
O10 -0.00122 0.00668 -0.00325
O11 -0.00007 0.00002 0.00117
O12 -0.00723 0.01132 0.01818
O13 -0.00072 -0.00011 -0.00011
O14 0.00005 -0.00049 -0.00081
O15 0.02431 -0.00554 -0.01017
O16 0.00202 -0.00147 -0.00255
O17 0.00012 -0.00083 -0.00012
O18 0.00018 -0.00023 -0.00220
O19 0.00503 -0.01500 -0.00326
O20 0.00039 -0.00071 0.00097
O21 0.00003 -0.00001 0.00007
O22 -0.00027 -0.00057 -0.00039
O23 0.00680 0.00077 0.00356
O24 0.00027 -0.00036 -0.00017
O25 0.00009 -0.00064 -0.00021
O26 -0.00038 -0.00047 -0.00086
O27 -0.00059 -0.00070 0.00045
O28 -0.00054 0.00219 0.00020
O29 -0.00048 0.00026 -0.00062
O30 -0.00106 0.00311 -0.00806
O31 -0.00077 -0.00033 -0.00001
O32 0.00076 0.00026 -0.00024
O33 0.00019 -0.00010 -0.00093
O34 -0.00035 0.00106 -0.00107
O35 0.00090 -0.00047 -0.00038
O36 0.00011 0.00062 -0.00054
O37 -0.00031 0.00003 -0.00055
O38 0.00092 0.00116 -0.00020
O39 -0.00078 0.00050 0.00014
O40 0.01396 -0.00414 0.01332
O41 -0.00001 -0.00011 0.00002
O42 -0.00016 0.00015 0.00117

O4 moved by -0.01500 0.00002 0.00000; energy -89162.617708
V1 0.00410 0.00050 0.00063
V2 0.00271 -0.00057 0.00031
V3 -0.06436 0.05228 0.09814
V4 0.00196 -0.00423 -0.00321
V5 -0.00082 -0.00026 -0.00047
V6 0.00036 0.00211 -0.00024
V7 0.01326 0.00114 0.00474
V8 0.00083 -0.00160 -0.00388
V9 -0.00110 0.00276 -0.00155
V10 -0.00079 -0.00035 -0.00181
V11 -0.00062 0.00072 -0.00341
V12 0.00975 0.00385 0.00120
Sn1 -0.00233 -0.00165 0.00411
Sn2 0.00082 0.00030 -0.00089
Nb1 0.00041 0.00024 -0.00148
Nb2 -0.01388 0.00334 -0.01829
Nb3 -0.00093 -0.00331 0.00060
Nb4 0.00089 -0.00169 0.00143
O1 -0.00731 0.00092 0.00932
O2 -0.00307 -0.00014 -0.00615
O3 0.00091 -0.01118 0.00648
O4 0.10339 -0.05114 -0.08408
O5 -0.00084 -0.00028 -0.00043
O6 -0.00042 -0.00034 -0.00028
O7 -0.00237 0.00269 0.00069
O8 -0.00075 0.00037 -0.00056
O9 0.00257 0.00179 -0.00319
O10 0.00211 -0.00460 0.00302
O11 -0.00039 0.00057 -0.00063
O12 0.00679 -0.01186 -0.01880
O13 -0.00085 0.00006 0.00034
O14 -0.00028 0.00000 0.00069
O15 -0.02337 0.00567 0.00988
O16 -0.00188 0.00079 0.00344
O17 -0.00081 0.00043 -0.00004
O18 -0.00046 0.00092 0.00242
O19 -0.00407 0.01405 0.00261
O20 -0.00039 0.00148 -0.00177
O21 -0.00105 0.00029 0.00003
O22 0.00186 0.00015 -0.00007
O23 -0.00734 -0.00096 -0.00417
O24 0.00032 -0.00068 0.00060
O25 -0.00080 0.00165 0.00184
O26 -0.00072 -0.00005 0.00035
O27 0.00023 0.00068 -0.00017
O28 0.00026 -0.00223 -0.00072
O29 0.00103 0.00014 0.00066
O30 0.00117 -0.00382 0.00810
O31 -0.00005 0.00027 0.00056
O32 -0.00066 0.00003 0.00071
O33 -0.00005 -0.00044 0.00101
O34 0.00036 -0.00067 0.00221
O35 0.00132 -0.00052 -0.00001
O36 -0.00061 -0.00007 0.00026
O37 -0.00068 -0.00144 0.00077
O38 -0.00075 -0.00023 -0.00028
O39 0.00019 0.00008 0.00093
O40 -0.01360 0.00335 -0.01346
O41 0.00107 0.00051 0.00011
O42 -0.00024 0.00017 0.00183

O4 moved by 0.00253 0.01479 -0.00001; energy -89162.617084
V1 -0.00180 -0.00143 0.00181
V2 0.00330 -0.00369 0.00136
V3 -0.03808 0.13173 0.16672
V4 0.00532 -0.00923 -0.00380
V5 -0.00342 -0.01109 0.00068
V6 0.00161 0.00183 0.00699
V7 -0.00533 0.00732 0.00391
V8 -0.00003 -0.00106 -0.00732
V9 -0.00062 0.00229 -0.00303
V10 -0.00032 -0.00091 -0.00308
V11 -0.00227 0.00315 -0.01269
V12 0.00182 0.00217 -0.00150
Sn1 0.00195 0.00025 0.00791
Sn2 0.00087 -0.00015 -0.00294
Nb1 0.00021 0.00121 -0.00303
Nb2 0.00139 0.01538 -0.03574
Nb3 -0.00021 -0.01574 0.00617
Nb4 -0.00037 -0.00272 0.00224
O1 -0.00852 -0.00057 0.00348
O2 0.00026 -0.00105 -0.00331
O3 0.00408 0.00760 -0.01378
O4 0.03162 -0.19451 -0.16774
O5 0.00101 -0.00250 0.00057
O6 -0.00070 0.00191 -0.00004
O7 -0.00472 0.00438 0.00080
O8 -0.00030 0.00099 -0.00080
O9 0.00352 0.01532 0.00962
O10 0.00151 -0.01244 -0.00603
O11 -0.00102 0.00404 -0.00349
O12 0.02052 0.01784 0.01980
O13 -0.00075 0.00015 0.00059
O14 -0.00041 0.00052 0.00203
O15 0.00094 -0.00357 -0.00275
O16 -0.00405 0.00605 0.01522
O17 -0.00095 -0.00043 -0.00020
O18 0.00025 0.00073 0.00265
O19 -0.01453 0.02378 0.00214
O20 -0.00076 0.00331 -0.00422
O21 -0.00002 0.00000 -0.00031
O22 0.00092 0.00308 0.00009
O23 -0.00295 -0.00147 -0.00265
O24 0.00001 -0.00119 0.00174
O25 -0.00137 0.00330 0.00287
O26 -0.00112 0.00012 0.00145
O27 0.00168 0.00352 -0.00026
O28 0.00362 0.00841 -0.01127
O29 0.00256 0.00006 0.00131
O30 0.00285 -0.00422 0.01300
O31 0.00075 0.00150 0.00206
O32 -0.00075 0.00078 0.00309
O33 0.00043 0.00017 0.00330
O34 -0.00004 0.00038 0.00026
O35 0.00122 -0.00025 0.00048
O36 -0.00071 0.00003 0.00034
O37 -0.00137 -0.00392 0.00227
O38 0.00019 0.00161 -0.00062
O39 -0.00034 -0.00007 0.00127
O40 0.00222 -0.00579 0.00021
O41 0.00134 0.00269 -0.00023
O42 -0.00014 0.00036 0.00237

O4 moved by -0.00253 -0.01479 0.00001; energy -89162.617093
V1 0.00044 -0.00156 -0.00289
V2 -0.00370 0.00463 -0.00200
V3 0.03946 -0.13078 -0.17056
V4 -0.00485 0.00789 0.00333
V5 0.00168 0.01095 0.00084
V6 -0.00263 -0.00263 -0.00705
V7 0.00569 -0.00750 -0.00112
V8 0.00089 0.00162 0.00614
V9 0.00159 -0.00107 0.00306
V10 -0.00131 -0.00045 0.00138
V11 0.00218 -0.00214 0.01200
V12 -0.00283 -0.00256 0.00131
Sn1 -0.00122 -0.00136 -0.00837
Sn2 -0.00013 0.00072 0.00321
Nb1 0.00059 -0.00119 0.00305
Nb2 -0.00159 -0.01400 0.03658
Nb3 0.00139 0.01549 -0.00677
Nb4 0.00074 0.00285 -0.00212
O1 0.00833 0.00109 -0.00374
O2 -0.00037 0.00140 0.00202
O3 -0.00344 -0.00862 0.01380
O4 -0.03329 0.19424 0.17215
O5 -0.00037 0.00187 -0.00088
O6 0.00036 -0.00127 -0.00135
O7 0.00544 -0.00375 -0.00059
O8 0.00179 -0.00047 0.00072
O9 -0.00352 -0.01383 -0.00963
O10 -0.00063 0.01469 0.00581
O11 0.00056 -0.00343 0.00406
O12 -0.02127 -0.01846 -0.02081
O13 -0.00082 -0.00020 -0.00036
O14 0.00018 -0.00102 -0.00217
O15 -0.00063 0.00386 0.00293
O16 0.00427 -0.00689 -0.01456
O17 0.00029 0.00007 0.00006
O18 -0.00054 -0.00002 -0.00239
O19 0.01595 -0.02517 -0.00291
O20 0.00077 -0.00257 0.00344
O21 -0.00092 0.00027 0.00041
O22 0.00066 -0.00348 -0.00052
O23 0.00257 0.00112 0.00222
O24 0.00058 0.00014 -0.00132
O25 0.00068 -0.00232 -0.00126
O26 0.00003 -0.00065 -0.00197
O27 -0.00206 -0.00356 0.00054
O28 -0.00371 -0.00813 0.01048
O29 -0.00204 0.00035 -0.00128
O30 -0.00271 0.00350 -0.01293
O31 -0.00157 -0.00157 -0.00153
O32 0.00089 -0.00051 -0.00267
O33 -0.00031 -0.00073 -0.00323
O34 0.00004 0.00001 0.00083
O35 0.00099 -0.00074 -0.00087
O36 0.00020 0.00052 -0.00063
O37 0.00038 0.00253 -0.00208
O38 -0.00004 -0.00073 0.00017
O39 -0.00026 0.00067 -0.00023
O40 -0.00227 0.00521 -0.00077
O41 -0.00031 -0.00230 0.00037
O42 -0.00026 -0.00004 0.00064

O4 moved by 0.00291 0.00333 0.01433; energy -89162.614970
V1 0.01341 0.00747 0.01010
V2 0.00201 -0.00804 0.00600
V3 -0.07480 0.17294 0.31351
V4 0.00765 -0.01380 0.00040
V5 -0.00766 -0.02067 0.00204
V6 0.01463 0.02539 0.00449
V7 -0.00633 0.00564 0.01276
V8 -0.00005 -0.00722 -0.02112
V9 -0.00662 0.01409 -0.01461
V10 -0.00029 0.00028 -0.01079
V11 -0.00735 0.00519 -0.03244
V12 0.00112 -0.00101 -0.00053
Sn1 -0.00508 0.01153 0.01365
Sn2 0.00234 0.00054 -0.01040
Nb1 0.00067 0.00290 -0.01252
Nb2 -0.01085 0.02829 -0.02913
Nb3 -0.00104 -0.02417 0.02285
Nb4 0.00065 0.00128 0.00037
O1 -0.03009 0.00171 0.00880
O2 -0.00199 0.00002 -0.01577
O3 -0.01158 -0.03565 0.01043
O4 0.06594 -0.20614 -0.45121
O5 0.00189 -0.00599 0.00283
O6 -0.00123 -0.00110 0.00226
O7 -0.00437 0.00418 -0.00072
O8 -0.00376 -0.00074 -0.00265
O9 0.00913 0.03836 0.00614
O10 -0.01291 -0.04548 0.03387
O11 -0.00139 0.00424 -0.00997
O12 0.04651 0.03388 0.01876
O13 -0.00118 -0.00051 0.00217
O14 -0.00084 0.00163 0.00525
O15 -0.01227 -0.00036 -0.00204
O16 -0.01137 0.01480 0.04328
O17 0.00037 0.00139 -0.00034
O18 0.00019 0.00277 0.00871
O19 -0.01109 0.01827 -0.02110
O20 -0.00138 0.00470 -0.00996
O21 -0.00684 -0.00025 -0.00060
O22 0.00103 0.00340 -0.00022
O23 0.00145 -0.00308 -0.00114
O24 -0.00010 -0.00149 0.00390
O25 -0.00179 0.00201 0.00428
O26 -0.00197 0.00125 0.00503
O27 0.00245 0.00395 -0.00193
O28 0.00245 -0.00112 -0.01918
O29 0.00677 -0.00001 0.00354
O30 0.01354 -0.02444 0.05125
O31 0.00286 0.00334 0.00571
O32 -0.00281 0.00317 0.00943
O33 0.00084 0.00042 0.00892
O34 0.00205 -0.00487 0.01206
O35 0.00195 -0.00021 0.00194
O36 -0.00130 -0.00193 0.00270
O37 -0.00235 -0.00692 0.00644
O38 0.00125 0.00844 -0.00416
O39 0.00095 -0.00280 0.00544
O40 0.03567 -0.01310 0.01620
O41 0.00339 0.00252 -0.00068
O42 -0.00048 0.00112 0.00768

O4 moved by -0.00291 -0.00333 -0.01433; energy -89162.614892
V1 -0.01464 -0.01045 -0.01093
V2 -0.00253 0.00889 -0.00647
V3 0.08478 -0.18965 -0.33837
V4 -0.00715 0.01241 -0.00107
V5 0.00593 0.02063 -0.00058
V6 -0.01565 -0.02611 -0.00483
V7 0.00674 -0.00605 -0.00997
V8 0.00098 0.00760 0.01952
V9 0.00751 -0.01251 0.01442
V10 -0.00133 -0.00167 0.00895
V11 0.00730 -0.00424 0.03168
V12 -0.00174 0.00074 0.00054
Sn1 0.00580 -0.01261 -0.01386
Sn2 -0.00159 0.00009 0.01053
Nb1 0.00013 -0.00292 0.01246
Nb2 0.01001 -0.02632 0.03489
Nb3 0.00224 0.02371 -0.02280
Nb4 -0.00028 -0.00097 -0.00045
O1 0.02861 -0.00110 -0.00882
O2 0.00192 0.00043 0.01418
O3 0.01209 0.03437 -0.01090
O4 -0.07490 0.22277 0.46954
O5 -0.00123 0.00523 -0.00314
O6 0.00087 0.00176 -0.00366
O7 0.00521 -0.00365 0.00084
O8 0.00522 0.00125 0.00252
O9 -0.00880 -0.03567 -0.00625
O10 0.01388 0.04806 -0.03461
O11 0.00090 -0.00359 0.01042
O12 -0.04785 -0.03487 -0.01930
O13 -0.00039 0.00045 -0.00191
O14 0.00061 -0.00211 -0.00540
O15 0.01227 0.00083 0.00243
O16 0.01179 -0.01594 -0.04312
O17 -0.00107 -0.00173 0.00022
O18 -0.00050 -0.00198 -0.00822
O19 0.01194 -0.01880 0.02104
O20 0.00138 -0.00394 0.00909
O21 0.00590 0.00050 0.00072
O22 0.00059 -0.00383 -0.00019
O23 -0.00169 0.00267 0.00085
O24 0.00069 0.00049 -0.00344
O25 0.00110 -0.00103 -0.00255
O26 0.00088 -0.00176 -0.00549
O27 -0.00278 -0.00394 0.00217
O28 -0.00274 0.00075 0.01853
O29 -0.00631 0.00043 -0.00346
O30 -0.01303 0.02312 -0.04976
O31 -0.00365 -0.00344 -0.00513
O32 0.00286 -0.00288 -0.00891
O33 -0.00071 -0.00101 -0.00870
O34 -0.00200 0.00516 -0.01073
O35 0.00027 -0.00077 -0.00230
O36 0.00072 0.00240 -0.00296
O37 0.00137 0.00559 -0.00623
O38 -0.00108 -0.00736 0.00358
O39 -0.00153 0.00336 -0.00439
O40 -0.03496 0.01216 -0.01658
O41 -0.00237 -0.00217 0.00083
O42 0.00007 -0.00076 -0.00450

O5 moved by 0.01500 -0.00002 0.00000; energy -89162.617542
V1 0.02167 -0.01433 -0.00438
V2 0.00682 0.01297 -0.00138
V3 -0.00098 -0.00061 0.00068
V4 0.00007 -0.00039 -0.00045
V5 -0.00057 -0.00146 0.00446
V6 -0.00072 0.00038 -0.00010
V7 0.00044 -0.00062 0.00134
V8 -0.00343 -0.00145 -0.00199
V9 -0.01485 -0.00354 0.00037
V10 -0.00140 0.00337 -0.00493
V11 0.00317 0.00451 0.00778
V12 0.03276 -0.00008 -0.01567
Sn1 -0.01226 -0.00855 -0.00580
Sn2 0.01364 -0.00525 0.01164
Nb1 0.00060 0.00005 0.00257
Nb2 -0.01766 -0.00618 0.00249
Nb3 0.00038 0.00700 -0.00039
Nb4 0.00105 -0.00012 -0.00226
O1 0.00434 0.01913 -0.00758
O2 -0.00564 0.00362 0.00038
O3 0.02937 0.00200 -0.00961
O4 0.00147 0.00012 0.00029
O5 -0.12584 0.04418 0.00154
O6 0.00106 -0.00543 0.00134
O7 -0.00411 0.00029 0.00029
O8 -0.00561 0.00285 0.00420
O9 0.00203 0.00064 -0.00021
O10 0.00039 0.00061 -0.00016
O11 0.00436 -0.00526 -0.00928
O12 0.00037 0.00063 -0.00018
O13 -0.00477 -0.00125 0.00026
O14 -0.00038 -0.00200 -0.00189
O15 0.00003 0.00034 0.00015
O16 -0.00078 0.00014 -0.00183
O17 -0.00117 -0.00013 -0.00020
O18 0.00010 0.00089 0.00110
O19 0.00150 0.00043 -0.00165
O20 0.00011 -0.00106 0.00247
O21 -0.00017 0.00007 0.00021
O22 0.00195 -0.00035 -0.00091
O23 -0.00033 -0.00017 0.00034
O24 0.00006 -0.00134 0.00053
O25 -0.00037 0.00055 0.00160
O26 -0.00028 0.00420 0.00367
O27 0.00114 -0.00238 -0.00008
O28 0.00035 -0.00121 -0.00109
O29 0.00228 -0.00017 -0.00044
O30 0.00204 0.00095 -0.00063
O31 0.00538 -0.00294 -0.00946
O32 0.00324 -0.01368 -0.00584
O33 0.00072 0.00024 -0.00020
O34 0.00124 -0.00054 0.00083
O35 0.00392 -0.00099 -0.00019
O36 0.01556 -0.00282 0.00871
O37 -0.00132 -0.00242 -0.00031
O38 -0.00399 -0.02043 0.01316
O39 0.00779 0.00479 -0.00306
O40 0.03566 -0.00796 0.01669
O41 0.00015 -0.00017 0.00006
O42 -0.00058 0.00032 0.00297

O5 moved by -0.01500 0.00002 0.00000; energy -89162.617530
V1 -0.02308 0.01079 0.00286
V2 -0.00730 -0.01203 0.00077
V3 0.00024 0.00169 0.00107
V4 0.00037 -0.00091 -0.00007
V5 -0.00111 0.00128 -0.00312
V6 -0.00035 -0.00134 -0.00005
V7 -0.00011 0.00048 0.00153
V8 0.00438 0.00201 0.00065
V9 0.01574 0.00480 -0.00044
V10 -0.00019 -0.00472 0.00322
V11 -0.00323 -0.00344 -0.00844
V12 -0.03359 0.00028 0.01516
Sn1 0.01281 0.00770 0.00531
Sn2 -0.01313 0.00586 -0.01184
Nb1 0.00010 -0.00005 -0.00257
Nb2 0.01764 0.00726 -0.00108
Nb3 0.00083 -0.00723 -0.00030
Nb4 -0.00065 0.00023 0.00243
O1 -0.00485 -0.01842 0.00730
O2 0.00546 -0.00326 -0.00151
O3 -0.02788 -0.00284 0.00903
O4 -0.00085 -0.00089 -0.00232
O5 0.12689 -0.04537 -0.00004
O6 -0.00140 0.00603 -0.00272
O7 0.00492 0.00024 -0.00011
O8 0.00711 -0.00235 -0.00433
O9 -0.00214 0.00063 -0.00009
O10 0.00059 0.00162 -0.00025
O11 -0.00482 0.00590 0.00987
O12 -0.00079 -0.00094 -0.00031
O13 0.00323 0.00132 -0.00007
O14 0.00016 0.00149 0.00175
O15 0.00041 -0.00008 -0.00007
O16 0.00101 -0.00099 0.00244
O17 0.00052 -0.00027 0.00007
O18 -0.00041 -0.00016 -0.00076
O19 -0.00049 -0.00119 0.00101
O20 -0.00009 0.00180 -0.00327
O21 -0.00081 0.00021 -0.00009
O22 -0.00043 -0.00007 0.00060
O23 -0.00007 -0.00011 -0.00080
O24 0.00051 0.00031 -0.00011
O25 -0.00035 0.00046 -0.00001
O26 -0.00091 -0.00477 -0.00423
O27 -0.00151 0.00230 0.00036
O28 -0.00065 0.00115 0.00061
O29 -0.00179 0.00057 0.00047
O30 -0.00188 -0.00174 0.00089
O31 -0.00616 0.00285 0.01005
O32 -0.00310 0.01421 0.00647
O33 -0.00058 -0.00084 0.00040
O34 -0.00121 0.00090 0.00033
O35 -0.00171 -0.00002 -0.00020
O36 -0.01590 0.00323 -0.00887
O37 0.00033 0.00104 0.00050
O38 0.00410 0.02142 -0.01373
O39 -0.00856 -0.00434 0.00422
O40 -0.03637 0.00772 -0.01766
O41 0.00088 0.00057 0.00005
O42 0.00018 0.00000 0.00003

O5 moved by 0.00253 0.01479 -0.00001; energy -89162.616918
V1 -0.00245 0.03301 -0.00779
V2 -0.01290 -0.03006 0.00057
V3 0.00005 0.00324 0.00404
V4 0.00017 0.00028 -0.00029
V5 -0.00148 0.00307 -0.00580
V6 -0.00090 -0.00257 0.00198
V7 0.00039 0.00090 0.00096
V8 -0.00414 -0.00351 -0.00410
V9 0.00410 0.01049 0.00177
V10 0.00472 -0.00988 0.00558
V11 -0.00016 -0.00056 -0.01390
V12 -0.02125 0.04294 0.01558
Sn1 -0.00763 0.01042 -0.00316
Sn2 -0.00165 0.02002 -0.00064
Nb1 -0.00936 -0.01485 -0.00053
Nb2 -0.01878 0.01084 -0.00146
Nb3 0.00226 -0.01906 0.00523
Nb4 -0.00067 -0.00067 0.00462
O1 0.05199 0.03311 -0.01710
O2 0.00241 -0.00812 -0.01062
O3 -0.01252 -0.01017 -0.00039
O4 0.00047 -0.00249 -0.00609
O5 0.02344 -0.21637 0.01507
O6 -0.00558 0.01021 -0.00167
O7 0.00563 0.00385 -0.00092
O8 0.02024 0.02185 0.02014
O9 0.00184 0.01268 -0.00462
O10 0.00085 0.00300 -0.00094
O11 -0.00825 0.01273 0.01847
O12 -0.00127 -0.00190 -0.00049
O13 0.00716 0.02207 -0.01096
O14 -0.00003 0.00503 0.00546
O15 0.00000 -0.00013 0.00003
O16 0.00084 -0.00170 0.00218
O17 0.00044 -0.00125 0.00044
O18 0.00007 0.00102 0.00138
O19 0.00104 -0.00259 0.00060
O20 0.00032 0.00331 -0.00323
O21 -0.00049 0.00029 -0.00045
O22 -0.00074 -0.00004 0.00071
O23 0.00017 0.00108 -0.00157
O24 0.00117 0.00564 -0.00074
O25 -0.00024 0.00013 -0.00090
O26 0.00496 0.00340 0.00829
O27 0.00057 0.00415 0.00100
O28 -0.00076 0.00155 -0.00057
O29 0.00025 0.00031 0.00101
O30 0.00056 -0.00412 0.00865
O31 -0.00150 -0.00637 0.00169
O32 -0.01244 0.02323 0.01319
O33 0.00151 -0.00316 0.00147
O34 -0.00014 0.00051 -0.00121
O35 -0.00001 0.00090 -0.00070
O36 -0.01137 -0.00105 -0.00542
O37 0.00078 0.00634 -0.00133
O38 0.01100 0.03832 -0.02082
O39 0.00577 0.00140 -0.00171
O40 -0.01883 -0.01105 -0.00823
O41 0.00085 0.00066 0.00008
O42 -0.00043 -0.00028 -0.00185

O5 moved by -0.00253 -0.01479 0.00001; energy -89162.616949
V1 0.00269 -0.03741 0.00445
V2 0.01239 0.03078 -0.00115
V3 -0.00082 -0.00211 -0.00226
V4 0.00031 -0.00161 -0.00018
V5 -0.00026 -0.00328 0.00737
V6 -0.00015 0.00158 -0.00202
V7 -0.00008 -0.00103 0.00194
V8 0.00521 0.00415 0.00283
V9 -0.00306 -0.00911 -0.00177
V10 -0.00632 0.00843 -0.00735
V11 0.00010 0.00186 0.01294
V12 0.01742 -0.03871 -0.01822
Sn1 0.00829 -0.01135 0.00256
Sn2 0.00244 -0.01936 0.00134
Nb1 0.01009 0.01465 0.00046
Nb2 0.01826 -0.00925 0.00272
Nb3 -0.00111 0.01862 -0.00581
Nb4 0.00107 0.00076 -0.00437
O1 -0.05063 -0.03152 0.01634
O2 -0.00253 0.00839 0.00936
O3 0.01287 0.00937 0.00025
O4 0.00017 0.00169 0.00402
O5 -0.02163 0.21078 -0.01004
O6 0.00531 -0.00967 0.00028
O7 -0.00473 -0.00325 0.00107
O8 -0.01901 -0.02157 -0.02057
O9 -0.00192 -0.01125 0.00424
O10 0.00013 -0.00075 0.00052
O11 0.00770 -0.01202 -0.01798
O12 0.00086 0.00156 0.00004
O13 -0.00871 -0.02220 0.01144
O14 -0.00019 -0.00545 -0.00547
O15 0.00046 0.00038 0.00006
O16 -0.00060 0.00084 -0.00156
O17 -0.00110 0.00087 -0.00060
O18 -0.00037 -0.00033 -0.00114
O19 -0.00006 0.00180 -0.00116
O20 -0.00033 -0.00254 0.00232
O21 -0.00050 0.00000 0.00055
O22 0.00230 -0.00038 -0.00116
O23 -0.00057 -0.00136 0.00108
O24 -0.00059 -0.00669 0.00118
O25 -0.00046 0.00088 0.00241
O26 -0.00619 -0.00415 -0.00887
O27 -0.00095 -0.00413 -0.00070
O28 0.00048 -0.00162 0.00001
O29 0.00022 0.00007 -0.00095
O30 -0.00041 0.00322 -0.00823
O31 0.00094 0.00599 -0.00141
O32 0.01202 -0.02206 -0.01204
O33 -0.00136 0.00258 -0.00140
O34 0.00012 -0.00007 0.00230
O35 0.00220 -0.00186 0.00033
O36 0.01054 0.00170 0.00502
O37 -0.00177 -0.00773 0.00155
O38 -0.01067 -0.03678 0.02001
O39 -0.00640 -0.00078 0.00284
O40 0.01864 0.01009 0.00772
O41 0.00019 -0.00026 0.00004
O42 0.00004 0.00060 0.00483

O5 moved by 0.00291 0.00333 0.01433; energy -89162.616284
V1 -0.00376 0.01391 0.06156
V2 -0.00345 -0.00670 0.00382
V3 -0.00195 0.00028 -0.00588
V4 -0.00074 -0.00077 -0.00899
V5 -0.00141 0.00176 -0.01368
V6 -0.00011 0.00098 -0.00904
V7 -0.00363 0.00540 -0.01860
V8 -0.01500 -0.00819 -0.00576
V9 -0.00402 0.00041 0.00027
V10 -0.00446 0.00237 0.00698
V11 -0.00104 -0.01473 -0.00325
V12 0.01171 -0.00901 0.05672
Sn1 -0.00885 -0.00181 0.00468
Sn2 0.01331 -0.00745 0.09669
Nb1 0.00912 0.00547 0.00928
Nb2 -0.00728 0.00363 0.01106
Nb3 0.00313 -0.01054 0.00551
Nb4 -0.00029 0.00308 -0.00986
O1 0.00122 0.00276 -0.00924
O2 -0.00153 -0.00997 0.04473
O3 -0.01024 -0.00552 -0.00382
O4 0.00081 -0.00009 0.00092
O5 -0.01517 -0.02670 -0.29864
O6 -0.00193 0.00538 -0.01460
O7 0.00119 0.00156 -0.00053
O8 0.01986 0.02282 0.01339
O9 0.00065 0.00326 -0.00244
O10 0.00020 -0.00101 0.00168
O11 -0.01156 0.01816 0.01788
O12 -0.00032 0.00020 0.00179
O13 -0.00753 -0.02039 0.00278
O14 0.00092 -0.00252 -0.01075
O15 0.00485 -0.00058 0.00165
O16 0.00104 -0.00076 0.00861
O17 0.00140 0.00099 0.00299
O18 -0.00028 0.00421 0.00985
O19 0.00111 -0.00069 0.00409
O20 0.00038 0.00071 0.00418
O21 -0.00043 -0.00004 0.00161
O22 -0.00048 0.00011 0.00275
O23 -0.00176 -0.00628 0.00356
O24 0.00161 0.00237 -0.00141
O25 0.00015 -0.00038 0.00889
O26 0.01617 0.02035 0.01591
O27 0.00051 0.00172 -0.00083
O28 -0.00105 0.00223 0.00390
O29 0.00063 0.00223 -0.00007
O30 0.00013 0.00240 -0.00806
O31 -0.01731 0.01308 0.01520
O32 -0.00370 0.00821 -0.01730
O33 0.00006 -0.00097 0.00602
O34 0.00137 -0.00315 0.00589
O35 -0.00013 -0.00102 -0.00115
O36 0.02029 -0.00603 0.00721
O37 -0.00002 0.00268 -0.00147
O38 0.00112 0.00051 0.00080
O39 -0.00029 -0.00095 -0.00765
O40 0.01588 -0.00836 0.00245
O41 0.00116 0.00085 0.00192
O42 -0.00030 0.00056 0.00582

O5 moved by -0.00291 -0.00333 -0.01433; energy -89162.616317
V1 0.00512 -0.02018 -0.06673
V2 0.00323 0.00814 -0.00449
V3 0.00121 0.00076 0.00746
V4 0.00124 -0.00051 0.00839
V5 -0.00032 -0.00197 0.01518
V6 -0.00095 -0.00192 0.00885
V7 0.00400 -0.00558 0.02144
V8 0.01567 0.00869 0.00452
V9 0.00494 0.00089 -0.00019
V10 0.00281 -0.00372 -0.00863
V11 0.00099 0.01558 0.00270
V12 -0.01264 0.00970 -0.05738
Sn1 0.00947 0.00061 -0.00529
Sn2 -0.01128 0.00570 -0.08505
Nb1 -0.00830 -0.00547 -0.00915
Nb2 0.00723 -0.00242 -0.00952
Nb3 -0.00196 0.01056 -0.00638
Nb4 0.00071 -0.00300 0.00995
O1 -0.00214 -0.00265 0.00916
O2 0.00155 0.01057 -0.04719
O3 0.01097 0.00488 0.00371
O4 -0.00018 -0.00063 -0.00277
O5 0.01252 0.03168 0.29176
O6 0.00159 -0.00472 0.01329
O7 -0.00046 -0.00106 0.00074
O8 -0.01894 -0.02292 -0.01380
O9 -0.00080 -0.00217 0.00219
O10 0.00077 0.00322 -0.00206
O11 0.01126 -0.01795 -0.01756
O12 -0.00003 -0.00050 -0.00223
O13 0.00589 0.02006 -0.00259
O14 -0.00115 0.00196 0.01051
O15 -0.00451 0.00086 -0.00155
O16 -0.00083 -0.00007 -0.00795
O17 -0.00209 -0.00139 -0.00312
O18 0.00000 -0.00347 -0.00952
O19 -0.00013 -0.00008 -0.00460
O20 -0.00038 -0.00002 -0.00488
O21 -0.00057 0.00033 -0.00149
O22 0.00206 -0.00055 -0.00316
O23 0.00138 0.00605 -0.00401
O24 -0.00102 -0.00339 0.00180
O25 -0.00087 0.00139 -0.00734
O26 -0.01697 -0.02030 -0.01605
O27 -0.00090 -0.00181 0.00112
O28 0.00077 -0.00230 -0.00432
O29 -0.00012 -0.00180 0.00009
O30 0.00005 -0.00317 0.00806
O31 0.01600 -0.01293 -0.01439
O32 0.00370 -0.00777 0.01768
O33 0.00009 0.00039 -0.00587
O34 -0.00136 0.00352 -0.00474
O35 0.00238 0.00001 0.00075
O36 -0.02046 0.00640 -0.00746
O37 -0.00096 -0.00400 0.00162
O38 -0.00116 -0.00032 -0.00084
O39 -0.00022 0.00159 0.00861
O40 -0.01567 0.00787 -0.00270
O41 -0.00011 -0.00046 -0.00179
O42 -0.00010 -0.00023 -0.00279

O6 moved by 0.01500 -0.00002 0.00000; energy -89162.617532
V1 0.02355 -0.00783 -0.00505
V2 -0.01283 -0.00288 -0.00397
V3 -0.00147 0.00265 0.00031
V4 -0.00096 -0.00135 -0.00120
V5 -0.00048 -0.00115 0.00006
V6 0.00033 -0.00087 0.00644
V7 -0.00007 0.00233 -0.00620
V8 0.00110 0.00100 -0.00235
V9 -0.00232 -0.00074 -0.00074
V10 0.04174 -0.00768 0.00891
V11 -0.00060 0.00089 0.00023
V12 -0.00036 0.00382 0.00028
Sn1 -0.01180 -0.00506 0.00282
Sn2 0.00252 0.00350 0.00389
Nb1 -0.01607 -0.00400 0.00195
Nb2 0.00243 0.00422 0.00081
Nb3 0.01709 -0.00475 0.00670
Nb4 0.00141 -0.00103 -0.00409
O1 -0.00370 0.00022 -0.00026
O2 0.00302 -0.00800 0.01050
O3 -0.00096 0.00899 -0.00365
O4 0.00056 -0.00096 -0.00201
O5 0.00156 -0.00605 -0.00091
O6 -0.12672 0.04415 -0.02383
O7 0.00503 0.00464 0.00559
O8 0.02421 -0.00426 0.01211
O9 -0.00105 -0.00998 -0.00098
O10 0.00020 -0.00067 0.00022
O11 -0.00735 0.00541 -0.00031
O12 -0.00068 -0.00009 0.00004
O13 0.01133 -0.00092 -0.01600
O14 0.00453 0.00022 -0.00171
O15 0.00197 -0.00029 0.00051
O16 0.00029 -0.00052 0.00058
O17 -0.00025 0.00039 0.00074
O18 -0.00055 0.00056 0.00214
O19 0.00199 -0.00092 0.00084
O20 0.00108 0.00068 0.00132
O21 0.00097 -0.00006 -0.00078
O22 0.00085 0.00056 -0.00012
O23 -0.00093 -0.00312 0.00151
O24 -0.00327 -0.00292 -0.00284
O25 -0.00087 0.00086 0.00050
O26 -0.00119 -0.00060 -0.00052
O27 0.02136 -0.00114 -0.00863
O28 0.00362 -0.00564 -0.01923
O29 0.00094 0.00002 -0.00006
O30 0.00039 -0.00076 0.00105
O31 0.00052 -0.00028 -0.00010
O32 0.00048 -0.00058 -0.00095
O33 0.00004 0.00020 0.00043
O34 0.00098 0.00088 -0.00157
O35 0.01522 -0.00957 0.02346
O36 -0.00073 0.00476 0.00443
O37 0.00039 -0.00001 -0.00039
O38 0.00108 0.00112 -0.00048
O39 0.00182 0.00040 -0.00003
O40 0.00155 -0.00187 -0.00057
O41 0.00026 0.00087 0.00016
O42 -0.00110 0.00316 0.01095

O6 moved by -0.01500 0.00002 0.00000; energy -89162.617534
V1 -0.02468 0.00523 0.00377
V2 0.01225 0.00395 0.00337
V3 0.00071 -0.00158 0.00142
V4 0.00143 0.00002 0.00069
V5 -0.00127 0.00094 0.00150
V6 -0.00137 -0.00008 -0.00655
V7 0.00037 -0.00250 0.00905
V8 -0.00021 -0.00057 0.00118
V9 0.00336 0.00204 0.00070
V10 -0.04376 0.00654 -0.01103
V11 0.00055 0.00010 -0.00085
V12 -0.00069 -0.00425 -0.00049
Sn1 0.01251 0.00396 -0.00334
Sn2 -0.00181 -0.00287 -0.00364
Nb1 0.01677 0.00402 -0.00198
Nb2 -0.00274 -0.00297 0.00059
Nb3 -0.01611 0.00440 -0.00774
Nb4 -0.00105 0.00121 0.00435
O1 0.00351 0.00032 0.00004
O2 -0.00316 0.00835 -0.01181
O3 0.00165 -0.00968 0.00338
O4 0.00007 0.00020 0.00002
O5 -0.00092 0.00545 0.00062
O6 0.12684 -0.04379 0.02355
O7 -0.00414 -0.00413 -0.00545
O8 -0.02330 0.00495 -0.01257
O9 0.00091 0.01118 0.00070
O10 0.00078 0.00291 -0.00062
O11 0.00690 -0.00481 0.00096
O12 0.00030 -0.00023 -0.00048
O13 -0.01293 0.00089 0.01646
O14 -0.00486 -0.00075 0.00165
O15 -0.00150 0.00054 -0.00042
O16 -0.00007 -0.00030 0.00004
O17 -0.00040 -0.00076 -0.00089
O18 0.00027 0.00015 -0.00190
O19 -0.00102 0.00017 -0.00143
O20 -0.00105 0.00004 -0.00221
O21 -0.00193 0.00034 0.00087
O22 0.00071 -0.00099 -0.00033
O23 0.00054 0.00286 -0.00198
O24 0.00391 0.00209 0.00317
O25 0.00019 0.00012 0.00111
O26 0.00012 0.00008 -0.00001
O27 -0.02115 0.00100 0.00856
O28 -0.00383 0.00555 0.01872
O29 -0.00046 0.00040 0.00008
O30 -0.00023 -0.00006 -0.00083
O31 -0.00134 0.00019 0.00063
O32 -0.00034 0.00086 0.00139
O33 0.00008 -0.00074 -0.00034
O34 -0.00098 -0.00049 0.00270
O35 -0.01285 0.00832 -0.02336
O36 0.00012 -0.00428 -0.00474
O37 -0.00137 -0.00138 0.00058
O38 -0.00093 -0.00025 0.00003
O39 -0.00241 0.00018 0.00114
O40 -0.00149 0.00129 0.00012
O41 0.00077 -0.00049 -0.00004
O42 0.00076 -0.00293 -0.00813

O6 moved by 0.00253 0.01479 -0.00001; energy -89162.617299
V1 -0.00324 0.03181 -0.00103
V2 -0.00831 0.00745 -0.00104
V3 0.00071 -0.00226 0.00527
V4 0.00057 0.00269 0.00193
V5 -0.00127 0.00168 0.00590
V6 -0.00149 -0.00009 -0.00603
V7 0.00123 -0.00579 0.01771
V8 0.00075 -0.01098 0.00574
V9 -0.00439 -0.00058 -0.00365
V10 -0.00267 0.04244 -0.00209
V11 0.00021 -0.00328 -0.00009
V12 0.00034 -0.01192 0.00060
Sn1 -0.00168 0.00155 0.00010
Sn2 0.00193 -0.00032 -0.00800
Nb1 0.00807 0.00740 0.00008
Nb2 -0.01031 -0.02681 -0.00197
Nb3 -0.00189 0.02371 -0.01479
Nb4 -0.00159 0.00285 0.01010
O1 0.00316 0.00234 0.00064
O2 -0.00638 0.01829 -0.02233
O3 0.02129 0.03268 -0.00619
O4 0.00100 0.00100 -0.00315
O5 -0.00511 0.00966 0.00363
O6 0.02215 -0.16494 0.03804
O7 0.01612 0.00495 0.01070
O8 -0.01778 -0.00533 -0.00535
O9 -0.00147 0.02804 0.00353
O10 0.00112 0.00533 -0.00154
O11 0.00298 -0.01038 -0.01179
O12 0.00001 -0.00027 -0.00109
O13 -0.00286 -0.00731 0.00365
O14 0.00108 -0.00144 0.00182
O15 -0.00240 0.00092 -0.00091
O16 0.00000 -0.00017 -0.00161
O17 -0.00153 -0.00147 -0.00170
O18 0.00064 0.00022 -0.00434
O19 -0.00002 -0.00007 -0.00350
O20 0.00099 -0.00310 -0.00114
O21 -0.00047 0.00023 0.00029
O22 0.00166 -0.00163 -0.00104
O23 0.00157 0.00756 -0.00394
O24 0.00045 0.01761 -0.01482
O25 0.00008 -0.00127 0.00054
O26 0.00132 0.00213 0.00048
O27 -0.00365 -0.00802 -0.00078
O28 -0.00230 0.00736 0.02098
O29 -0.00128 0.00132 -0.00023
O30 -0.00021 0.00220 0.00186
O31 -0.00001 0.00104 0.00149
O32 -0.00083 0.00215 0.00277
O33 -0.00145 0.00263 -0.00045
O34 0.00041 -0.00294 0.00191
O35 -0.01599 -0.00192 -0.00702
O36 0.00661 0.00611 0.01264
O37 -0.00048 0.00124 -0.00050
O38 0.00087 0.00517 -0.00178
O39 0.00054 -0.00328 0.00412
O40 0.00059 0.00358 0.00035
O41 -0.00068 -0.00217 -0.00045
O42 0.00327 -0.00758 -0.02254

O6 moved by -0.00253 -0.01479 0.00001; energy -89162.617306
V1 0.00027 -0.03164 -0.00232
V2 0.00791 -0.00651 0.00034
V3 -0.00146 0.00336 -0.00350
V4 -0.00009 -0.00397 -0.00242
V5 -0.00041 -0.00184 -0.00438
V6 0.00041 -0.00090 0.00594
V7 -0.00088 0.00559 -0.01468
V8 0.00015 0.01138 -0.00699
V9 0.00541 0.00199 0.00363
V10 0.00095 -0.04351 0.00120
V11 -0.00029 0.00420 -0.00054
V12 -0.00131 0.01137 -0.00083
Sn1 0.00235 -0.00239 -0.00065
Sn2 -0.00123 0.00104 0.00818
Nb1 -0.00722 -0.00738 -0.00006
Nb2 0.00998 0.02790 0.00332
Nb3 0.00355 -0.02405 0.01287
Nb4 0.00195 -0.00270 -0.00977
O1 -0.00345 -0.00175 -0.00087
O2 0.00618 -0.01768 0.02074
O3 -0.01996 -0.03259 0.00574
O4 -0.00036 -0.00176 0.00109
O5 0.00564 -0.01016 -0.00381
O6 -0.02152 0.16225 -0.03620
O7 -0.01550 -0.00449 -0.01071
O8 0.01905 0.00568 0.00521
O9 0.00157 -0.02724 -0.00395
O10 -0.00013 -0.00305 0.00110
O11 -0.00341 0.01070 0.01233
O12 -0.00043 -0.00007 0.00061
O13 0.00148 0.00713 -0.00360
O14 -0.00133 0.00094 -0.00186
O15 0.00280 -0.00065 0.00099
O16 0.00022 -0.00067 0.00220
O17 0.00085 0.00105 0.00155
O18 -0.00093 0.00051 0.00463
O19 0.00102 -0.00073 0.00290
O20 -0.00098 0.00384 0.00030
O21 -0.00050 0.00006 -0.00019
O22 -0.00013 0.00120 0.00063
O23 -0.00195 -0.00775 0.00343
O24 0.00021 -0.01860 0.01546
O25 -0.00079 0.00225 0.00104
O26 -0.00241 -0.00264 -0.00100
O27 0.00310 0.00798 0.00116
O28 0.00201 -0.00754 -0.02140
O29 0.00176 -0.00089 0.00026
O30 0.00040 -0.00302 -0.00150
O31 -0.00083 -0.00113 -0.00093
O32 0.00093 -0.00183 -0.00225
O33 0.00158 -0.00321 0.00059
O34 -0.00039 0.00329 -0.00080
O35 0.01794 0.00110 0.00647
O36 -0.00708 -0.00560 -0.01279
O37 -0.00051 -0.00254 0.00065
O38 -0.00070 -0.00420 0.00131
O39 -0.00115 0.00378 -0.00300
O40 -0.00048 -0.00417 -0.00081
O41 0.00170 0.00255 0.00055
O42 -0.00360 0.00771 0.02539

O6 moved by 0.00291 0.00333 0.01433; energy -89162.616712
V1 -0.01117 0.02650 0.03486
V2 -0.01599 -0.00590 0.00881
V3 -0.00038 0.00024 -0.00630
V4 0.00170 0.00046 -0.01005
V5 -0.00378 0.00082 -0.02173
V6 -0.00080 0.00180 -0.03015
V7 0.00033 0.00701 -0.01868
V8 -0.00183 0.02522 -0.01679
V9 -0.01283 -0.00712 -0.00187
V10 0.02147 -0.00356 0.06159
V11 -0.00092 0.00743 -0.00351
V12 -0.00024 -0.00010 0.00945
Sn1 -0.00138 0.00619 0.00969
Sn2 0.00447 -0.00962 0.00234
Nb1 -0.01462 -0.00196 0.01007
Nb2 -0.00302 -0.00087 0.01362
Nb3 0.00726 -0.02081 -0.02135
Nb4 0.00559 -0.00942 -0.03109
O1 0.00045 -0.00100 -0.00234
O2 0.00712 -0.01702 0.01340
O3 -0.00830 -0.00778 -0.00440
O4 0.00010 0.00056 0.00134
O5 0.00123 -0.00038 -0.01347
O6 -0.03888 0.01223 -0.24248
O7 0.02880 0.01056 0.01130
O8 0.02402 -0.00212 0.00454
O9 0.00001 0.01844 -0.01076
O10 0.00124 0.00124 0.00282
O11 0.00119 -0.01387 0.04474
O12 0.00050 -0.00096 0.00191
O13 -0.02739 0.00777 0.01833
O14 0.00471 -0.00373 -0.02153
O15 0.00084 0.00013 0.00183
O16 0.00081 -0.00204 0.00882
O17 0.00122 -0.00127 0.00335
O18 -0.00156 0.00054 0.01021
O19 0.00080 -0.00220 0.00509
O20 -0.00203 0.00143 0.01152
O21 -0.00712 0.00076 0.00370
O22 -0.00110 -0.00065 0.00386
O23 -0.00224 -0.00849 0.00628
O24 -0.01375 -0.04633 0.01052
O25 -0.00208 0.00340 0.00789
O26 -0.00398 -0.00394 -0.00090
O27 -0.01694 -0.00199 0.00004
O28 -0.00534 0.01534 0.05546
O29 0.00462 -0.00228 0.00107
O30 0.00017 0.00023 -0.00934
O31 0.00113 0.00104 -0.00034
O32 0.00112 -0.00241 -0.00660
O33 0.00381 -0.00357 0.00860
O34 0.00224 -0.00179 0.01323
O35 0.05417 -0.01083 0.01575
O36 0.01362 0.02100 0.01692
O37 -0.00003 -0.00676 0.00282
O38 0.00202 0.00711 -0.00471
O39 0.00104 0.00512 -0.00868
O40 -0.00081 -0.00129 -0.00189
O41 0.00749 0.00406 0.00478
O42 -0.00679 0.01545 0.04840

O6 moved by -0.00291 -0.00333 -0.01433; energy -89162.616754
V1 0.00922 -0.02744 -0.03788
V2 0.01550 0.00669 -0.00950
V3 -0.00042 0.00088 0.00776
V4 -0.00125 -0.00181 0.00938
V5 0.00207 -0.00105 0.02310
V6 -0.00030 -0.00268 0.02998
V7 0.00001 -0.00704 0.02117
V8 0.00270 -0.02420 0.01520
V9 0.01380 0.00839 0.00200
V10 -0.02180 -0.00072 -0.05333
V11 0.00086 -0.00631 0.00289
V12 -0.00084 -0.00011 -0.00969
Sn1 0.00214 -0.00709 -0.01022
Sn2 -0.00375 0.01027 -0.00182
Nb1 0.01476 0.00174 -0.00973
Nb2 0.00277 0.00241 -0.01201
Nb3 -0.00428 0.01831 0.01782
Nb4 -0.00514 0.00944 0.03092
O1 -0.00067 0.00150 0.00210
O2 -0.00719 0.01716 -0.01427
O3 0.00865 0.00645 0.00431
O4 0.00051 -0.00130 -0.00317
O5 -0.00045 -0.00049 0.01310
O6 0.03606 -0.00742 0.23576
O7 -0.02836 -0.01030 -0.01137
O8 -0.02229 0.00264 -0.00452
O9 -0.00016 -0.01718 0.01061
O10 -0.00028 0.00086 -0.00316
O11 -0.00172 0.01504 -0.04514
O12 -0.00086 0.00068 -0.00234
O13 0.02544 -0.00766 -0.01793
O14 -0.00476 0.00320 0.02108
O15 -0.00038 0.00013 -0.00171
O16 -0.00058 0.00120 -0.00810
O17 -0.00189 0.00090 -0.00343
O18 0.00123 0.00020 -0.00970
O19 0.00022 0.00140 -0.00553
O20 0.00204 -0.00064 -0.01219
O21 0.00615 -0.00048 -0.00357
O22 0.00269 0.00023 -0.00418
O23 0.00180 0.00804 -0.00664
O24 0.01387 0.04425 -0.01019
O25 0.00135 -0.00236 -0.00624
O26 0.00279 0.00332 0.00035
O27 0.01657 0.00213 0.00041
O28 0.00502 -0.01546 -0.05637
O29 -0.00406 0.00266 -0.00103
O30 -0.00001 -0.00108 0.00936
O31 -0.00196 -0.00115 0.00083
O32 -0.00098 0.00264 0.00695
O33 -0.00365 0.00294 -0.00842
O34 -0.00222 0.00223 -0.01207
O35 -0.05034 0.00957 -0.01601
O36 -0.01397 -0.02010 -0.01696
O37 -0.00093 0.00530 -0.00262
O38 -0.00187 -0.00626 0.00429
O39 -0.00164 -0.00444 0.00955
O40 0.00086 0.00065 0.00142
O41 -0.00643 -0.00363 -0.00464
O42 0.00636 -0.01501 -0.04466

O7 moved by 0.01500 -0.00002 0.00000; energy -89162.614617
V1 0.01582 -0.01454 -0.00970
V2 0.32624 -0.07265 -0.02377
V3 -0.00460 0.00716 0.00482
V4 -0.00458 0.01647 -0.00799
V5 0.00066 -0.00331 0.01372
V6 -0.00493 -0.00014 0.02703
V7 0.00237 0.00017 -0.00129
V8 0.00172 0.00048 -0.00258
V9 -0.00232 0.00098 0.00051
V10 -0.00233 0.00342 -0.01528
V11 -0.00210 -0.00183 0.00428
V12 0.00727 -0.03327 0.02794
Sn1 -0.00448 -0.00391 -0.00207
Sn2 0.00231 0.00085 0.00040
Nb1 -0.00790 0.01134 0.02391
Nb2 0.01005 0.02544 -0.00589
Nb3 -0.04582 -0.04218 -0.01489
Nb4 0.01074 -0.00931 -0.01143
O1 -0.01730 0.00195 -0.00035
O2 -0.00268 0.00390 0.00025
O3 0.00219 -0.00045 0.00064
O4 0.00307 -0.00602 -0.00527
O5 -0.00420 0.00571 0.00023
O6 0.00431 0.01566 0.02490
O7 -0.51117 0.06461 0.02344
O8 -0.00287 -0.01262 -0.00314
O9 0.02248 -0.03445 0.02478
O10 0.00031 -0.00178 -0.00207
O11 0.00652 0.03905 -0.00901
O12 -0.00119 0.00053 -0.00104
O13 -0.00541 -0.00160 -0.00065
O14 0.00904 -0.01296 -0.04665
O15 0.00177 0.00012 0.00070
O16 0.00161 -0.00234 -0.00050
O17 -0.00657 -0.00288 -0.00037
O18 -0.00047 0.00049 0.00110
O19 0.00339 -0.00234 -0.00133
O20 0.01436 -0.01964 0.05287
O21 0.00762 0.00017 -0.00212
O22 0.00617 0.00069 -0.00160
O23 -0.00230 -0.00004 0.00176
O24 -0.00123 -0.00283 0.00165
O25 -0.00079 0.00108 0.00421
O26 -0.00279 -0.00083 -0.00066
O27 0.09371 0.01627 0.00676
O28 0.02572 -0.00772 -0.03781
O29 0.00260 -0.00009 -0.00016
O30 0.00086 -0.00211 0.00384
O31 0.00117 0.00144 -0.00060
O32 0.00098 -0.00075 -0.00611
O33 -0.00033 0.00030 -0.00169
O34 0.00099 0.00010 -0.00694
O35 0.00928 -0.00125 0.00014
O36 -0.00090 0.00103 0.00090
O37 0.00085 0.00320 -0.00351
O38 0.03937 0.06809 -0.02629
O39 0.00197 -0.00183 0.00095
O40 0.00793 0.00266 -0.00038
O41 -0.00521 0.00071 -0.00525
O42 -0.00093 0.00160 0.00668

O7 moved by -0.01500 0.00002 0.00000; energy -89162.614456
V1 -0.01665 0.01173 0.00855
V2 -0.36481 0.08422 0.02757
V3 0.00379 -0.00598 -0.00319
V4 0.00493 -0.01762 0.00729
V5 -0.00228 0.00312 -0.01202
V6 0.00394 -0.00075 -0.02620
V7 -0.00219 -0.00050 0.00415
V8 -0.00081 0.00001 0.00128
V9 0.00328 0.00033 -0.00054
V10 0.00073 -0.00469 0.01348
V11 0.00197 0.00279 -0.00493
V12 -0.00860 0.03291 -0.02828
Sn1 0.00491 0.00279 0.00156
Sn2 -0.00156 -0.00024 -0.00015
Nb1 0.00852 -0.01116 -0.02352
Nb2 -0.00953 -0.02372 0.00737
Nb3 0.05230 0.04292 0.01462
Nb4 -0.01056 0.00937 0.01092
O1 0.01697 -0.00095 -0.00006
O2 0.00252 -0.00352 -0.00162
O3 -0.00154 -0.00034 -0.00089
O4 -0.00246 0.00525 0.00328
O5 0.00485 -0.00634 -0.00054
O6 -0.00488 -0.01486 -0.02593
O7 0.54175 -0.07502 -0.02779
O8 0.00461 0.01269 0.00292
O9 -0.02207 0.03419 -0.02390
O10 0.00061 0.00380 0.00166
O11 -0.00734 -0.03757 0.00926
O12 0.00079 -0.00081 0.00059
O13 0.00376 0.00150 0.00085
O14 -0.00869 0.01221 0.04634
O15 -0.00121 0.00011 -0.00060
O16 -0.00136 0.00149 0.00116
O17 0.00586 0.00248 0.00024
O18 0.00017 0.00025 -0.00076
O19 -0.00235 0.00156 0.00075
O20 -0.01379 0.02027 -0.05384
O21 -0.00832 0.00008 0.00212
O22 -0.00454 -0.00106 0.00115
O23 0.00207 0.00005 -0.00199
O24 0.00178 0.00177 -0.00122
O25 0.00011 -0.00008 -0.00255
O26 0.00169 0.00031 0.00014
O27 -0.09331 -0.01518 -0.00612
O28 -0.02506 0.00718 0.03538
O29 -0.00207 0.00049 0.00020
O30 -0.00071 0.00126 -0.00355
O31 -0.00197 -0.00151 0.00113
O32 -0.00082 0.00104 0.00661
O33 0.00045 -0.00085 0.00179
O34 -0.00098 0.00032 0.00792
O35 -0.00696 0.00025 -0.00052
O36 0.00035 -0.00050 -0.00117
O37 -0.00180 -0.00449 0.00364
O38 -0.03977 -0.06838 0.02605
O39 -0.00251 0.00237 0.00012
O40 -0.00783 -0.00336 -0.00010
O41 0.00607 -0.00035 0.00549
O42 0.00054 -0.00126 -0.00360

O7 moved by 0.00253 0.01479 -0.00001; energy -89162.617656
V1 -0.00134 -0.01119 -0.00699
V2 -0.04569 0.05816 0.00530
V3 -0.00053 -0.00237 -0.00148
V4 -0.00015 -0.00119 0.00019
V5 -0.00082 -0.00110 0.00703
V6 0.00000 0.00069 0.00209
V7 -0.00121 -0.00450 0.00234
V8 0.00066 0.00054 -0.00081
V9 0.00000 -0.00033 0.00004
V10 -0.00105 0.00217 -0.00610
V11 -0.00026 0.00007 0.00109
V12 -0.00507 -0.00983 0.00542
Sn1 0.00210 -0.00267 -0.00093
Sn2 0.00067 -0.00026 0.00038
Nb1 -0.00060 0.00181 0.00190
Nb2 0.00273 -0.00338 0.00262
Nb3 0.02381 0.01004 -0.00141
Nb4 -0.00012 0.00178 -0.00487
O1 0.00320 0.01127 -0.00693
O2 -0.00082 0.00277 -0.00254
O3 0.00322 0.00271 0.00104
O4 -0.00154 0.00308 0.00173
O5 -0.00042 0.00423 0.00045
O6 0.00500 0.00693 0.01270
O7 -0.02156 -0.10856 0.00184
O8 -0.00781 0.01474 0.00392
O9 -0.00552 -0.00402 -0.00078
O10 0.00019 0.00008 0.00019
O11 0.01273 0.02585 -0.00666
O12 0.00069 0.00138 -0.00028
O13 -0.00128 0.00018 0.00037
O14 -0.00154 -0.00375 -0.00350
O15 0.00084 0.00028 0.00018
O16 0.00001 -0.00006 0.00016
O17 -0.00089 0.00080 -0.00027
O18 -0.00016 0.00072 0.00064
O19 0.00027 0.00099 -0.00141
O20 -0.00629 -0.00291 0.00002
O21 0.00005 -0.00009 -0.00029
O22 0.00181 -0.00037 -0.00101
O23 0.00277 0.00489 0.00397
O24 -0.00029 -0.00242 0.00060
O25 -0.00016 0.00021 0.00103
O26 -0.00097 -0.00027 -0.00051
O27 0.01980 0.00425 0.00150
O28 -0.00005 -0.00410 -0.00618
O29 0.00061 0.00015 -0.00006
O30 -0.00001 0.00017 -0.00070
O31 -0.00013 0.00051 0.00005
O32 0.00013 -0.00032 -0.00157
O33 -0.00016 0.00008 -0.00078
O34 0.00003 0.00016 0.00006
O35 0.00271 -0.00090 0.00000
O36 0.00002 0.00085 0.00030
O37 -0.00026 -0.00050 -0.00033
O38 0.02218 -0.00004 -0.00703
O39 -0.00013 0.00018 0.00154
O40 0.00171 0.00276 0.00012
O41 -0.00076 -0.00087 -0.00043
O42 -0.00033 0.00050 0.00300

O7 moved by -0.00253 -0.01479 0.00001; energy -89162.617645
V1 0.00009 0.00830 0.00581
V2 0.04879 -0.05850 -0.00619
V3 -0.00028 0.00350 0.00324
V4 0.00060 -0.00002 -0.00081
V5 -0.00093 0.00088 -0.00540
V6 -0.00106 -0.00164 -0.00218
V7 0.00155 0.00439 0.00051
V8 0.00021 0.00000 -0.00039
V9 0.00096 0.00164 -0.00005
V10 -0.00059 -0.00350 0.00437
V11 0.00016 0.00090 -0.00172
V12 0.00414 0.00936 -0.00560
Sn1 -0.00142 0.00186 0.00045
Sn2 0.00007 0.00086 -0.00015
Nb1 0.00134 -0.00172 -0.00169
Nb2 -0.00299 0.00465 -0.00122
Nb3 -0.02239 -0.01085 0.00077
Nb4 0.00055 -0.00173 0.00494
O1 -0.00365 -0.01103 0.00698
O2 0.00069 -0.00240 0.00123
O3 -0.00246 -0.00343 -0.00126
O4 0.00225 -0.00397 -0.00379
O5 0.00106 -0.00489 -0.00074
O6 -0.00521 -0.00617 -0.01377
O7 0.01853 0.11004 -0.00170
O8 0.00889 -0.01379 -0.00387
O9 0.00542 0.00532 0.00052
O10 0.00079 0.00215 -0.00060
O11 -0.01271 -0.02436 0.00688
O12 -0.00106 -0.00168 -0.00016
O13 -0.00032 -0.00025 -0.00015
O14 0.00142 0.00313 0.00302
O15 -0.00039 -0.00002 -0.00008
O16 0.00021 -0.00077 0.00046
O17 0.00019 -0.00121 0.00013
O18 -0.00013 -0.00002 -0.00039
O19 0.00073 -0.00180 0.00088
O20 0.00634 0.00348 -0.00058
O21 -0.00102 0.00037 0.00039
O22 -0.00019 -0.00006 0.00056
O23 -0.00322 -0.00525 -0.00451
O24 0.00086 0.00138 -0.00019
O25 -0.00053 0.00077 0.00062
O26 -0.00011 -0.00025 -0.00001
O27 -0.02010 -0.00445 -0.00126
O28 -0.00026 0.00403 0.00565
O29 -0.00009 0.00025 0.00008
O30 0.00017 -0.00098 0.00089
O31 -0.00068 -0.00060 0.00049
O32 0.00001 0.00061 0.00202
O33 0.00029 -0.00064 0.00087
O34 -0.00001 0.00021 0.00105
O35 -0.00044 -0.00010 -0.00040
O36 -0.00054 -0.00031 -0.00057
O37 -0.00071 -0.00083 0.00049
O38 -0.02242 0.00102 0.00662
O39 -0.00046 0.00036 -0.00049
O40 -0.00166 -0.00336 -0.00058
O41 0.00179 0.00127 0.00056
O42 -0.00007 -0.00017 0.00005

O7 moved by 0.00291 0.00333 0.01433; energy -89162.617831
V1 0.00002 -0.00701 0.00373
V2 0.00369 0.00907 0.02723
V3 -0.00060 0.00028 0.00040
V4 -0.00082 0.00745 -0.00585
V5 0.00023 0.00152 0.00172
V6 0.00064 -0.00084 -0.00053
V7 -0.00123 -0.00405 0.00244
V8 0.00054 0.00154 -0.00392
V9 -0.00004 -0.00006 -0.00209
V10 -0.00079 0.00196 -0.01061
V11 0.00011 0.00237 -0.00216
V12 0.00144 -0.00508 0.00658
Sn1 0.00083 -0.00166 0.00224
Sn2 0.00035 -0.00091 -0.00190
Nb1 0.00208 -0.00254 -0.00778
Nb2 0.00338 0.00595 0.00226
Nb3 0.01139 -0.00119 0.01525
Nb4 -0.00107 -0.00373 -0.01357
O1 -0.00365 -0.00354 0.00046
O2 -0.00096 0.00254 -0.00411
O3 0.00078 -0.00039 -0.00108
O4 -0.00024 0.00029 -0.00188
O5 -0.00036 0.00066 -0.00041
O6 0.00712 0.01388 0.01454
O7 -0.06348 -0.01569 -0.07483
O8 -0.00299 0.00554 -0.00164
O9 0.01140 -0.00993 0.00453
O10 0.00028 0.00066 0.00000
O11 -0.00125 0.00110 -0.00593
O12 -0.00050 -0.00009 -0.00021
O13 0.00062 0.00198 0.00129
O14 -0.01863 0.00620 0.01392
O15 0.00128 0.00008 0.00025
O16 0.00110 -0.00179 0.00280
O17 -0.00254 -0.00133 0.00026
O18 -0.00037 0.00108 0.00226
O19 0.00095 -0.00070 -0.00174
O20 0.02366 -0.01535 0.02013
O21 0.00091 0.00022 0.00038
O22 0.00237 -0.00059 0.00006
O23 0.00329 0.00764 0.00447
O24 -0.00031 -0.00336 0.00179
O25 -0.00036 0.00071 0.00334
O26 -0.00074 -0.00062 0.00006
O27 0.01784 0.00328 0.00310
O28 -0.00488 -0.00388 -0.00792
O29 0.00057 0.00002 0.00031
O30 0.00014 -0.00076 0.00136
O31 0.00012 0.00035 0.00056
O32 0.00031 -0.00019 -0.00136
O33 0.00006 -0.00056 0.00133
O34 -0.00048 0.00046 0.00278
O35 0.00065 -0.00068 0.00063
O36 0.00006 0.00109 0.00100
O37 -0.00113 -0.00342 0.00161
O38 0.01069 0.00940 -0.00793
O39 -0.00050 0.00159 0.00120
O40 0.00118 0.00001 -0.00072
O41 -0.00140 -0.00080 0.00425
O42 -0.00072 0.00182 0.00759

O7 moved by -0.00291 -0.00333 -0.01433; energy -89162.617826
V1 -0.00127 0.00411 -0.00476
V2 -0.00023 -0.00894 -0.02784
V3 -0.00018 0.00085 0.00129
V4 0.00128 -0.00878 0.00530
V5 -0.00200 -0.00178 -0.00022
V6 -0.00173 -0.00008 0.00048
V7 0.00157 0.00397 0.00035
V8 0.00033 -0.00097 0.00271
V9 0.00098 0.00135 0.00210
V10 -0.00084 -0.00325 0.00886
V11 -0.00019 -0.00139 0.00158
V12 -0.00245 0.00449 -0.00664
Sn1 -0.00017 0.00085 -0.00271
Sn2 0.00040 0.00149 0.00218
Nb1 -0.00129 0.00256 0.00790
Nb2 -0.00362 -0.00465 -0.00082
Nb3 -0.01080 0.00076 -0.01647
Nb4 0.00158 0.00384 0.01374
O1 0.00337 0.00408 -0.00069
O2 0.00084 -0.00219 0.00286
O3 -0.00005 -0.00037 0.00083
O4 0.00088 -0.00108 -0.00011
O5 0.00099 -0.00128 0.00009
O6 -0.00720 -0.01279 -0.01548
O7 0.06093 0.01675 0.07520
O8 0.00439 -0.00510 0.00148
O9 -0.01122 0.01099 -0.00481
O10 0.00069 0.00153 -0.00039
O11 0.00074 -0.00061 0.00654
O12 0.00014 -0.00021 -0.00022
O13 -0.00219 -0.00202 -0.00107
O14 0.01796 -0.00664 -0.01390
O15 -0.00085 0.00018 -0.00015
O16 -0.00089 0.00098 -0.00219
O17 0.00189 0.00094 -0.00040
O18 0.00008 -0.00038 -0.00200
O19 0.00004 -0.00010 0.00124
O20 -0.02418 0.01646 -0.02106
O21 -0.00186 0.00006 -0.00029
O22 -0.00080 0.00018 -0.00050
O23 -0.00380 -0.00817 -0.00504
O24 0.00087 0.00229 -0.00137
O25 -0.00033 0.00027 -0.00169
O26 -0.00036 0.00009 -0.00059
O27 -0.01806 -0.00360 -0.00288
O28 0.00472 0.00383 0.00741
O29 -0.00004 0.00038 -0.00028
O30 0.00003 -0.00006 -0.00119
O31 -0.00093 -0.00043 -0.00004
O32 -0.00017 0.00045 0.00175
O33 0.00008 0.00001 -0.00123
O34 0.00049 -0.00007 -0.00168
O35 0.00160 -0.00032 -0.00104
O36 -0.00058 -0.00053 -0.00128
O37 0.00015 0.00206 -0.00144
O38 -0.01038 -0.00816 0.00741
O39 -0.00008 -0.00102 -0.00020
O40 -0.00109 -0.00060 0.00026
O41 0.00250 0.00125 -0.00433
O42 0.00032 -0.00149 -0.00455

O8 moved by 0.01500 -0.00002 0.00000; energy -89162.615868
V1 0.09892 0.04081 0.01843
V2 0.01250 -0.04271 -0.00095
V3 -0.00427 0.01249 -0.00172
V4 0.00192 -0.00049 -0.01230
V5 -0.00128 -0.00296 0.01328
V6 -0.00060 0.00075 0.00104
V7 0.00514 -0.00381 0.01921
V8 -0.00116 0.00193 -0.00256
V9 -0.00735 0.00864 0.00454
V10 -0.00391 0.00390 -0.02005
V11 -0.00199 -0.00244 -0.00151
V12 0.01612 -0.01786 0.00902
Sn1 0.06882 -0.02317 -0.01201
Sn2 0.00089 0.00304 -0.00811
Nb1 -0.00070 -0.00537 0.01608
Nb2 -0.01158 -0.01608 0.00081
Nb3 -0.02911 0.01476 -0.00409
Nb4 0.00365 -0.00573 -0.00419
O1 -0.00131 0.00407 -0.00103
O2 -0.00427 0.02466 -0.02345
O3 0.04843 0.01871 0.00547
O4 0.00179 -0.00169 -0.00566
O5 -0.00625 0.02079 0.01664
O6 0.02377 -0.02272 0.02441
O7 -0.00342 -0.00751 -0.00117
O8 -0.34966 -0.02113 0.00228
O9 0.00374 0.00297 -0.00156
O10 0.00000 -0.00027 0.00090
O11 0.03551 -0.02237 -0.02467
O12 0.00428 0.00110 -0.00005
O13 -0.00590 -0.00132 0.00074
O14 0.00145 0.00952 -0.01971
O15 -0.00606 0.00100 -0.00085
O16 0.00032 -0.00132 0.00276
O17 -0.00598 -0.00278 -0.00011
O18 0.00033 -0.00014 -0.00085
O19 0.01685 -0.01594 0.02204
O20 -0.00010 0.00777 0.01368
O21 -0.00102 0.00075 0.00052
O22 0.00539 -0.00059 -0.00191
O23 0.00074 0.00523 -0.00213
O24 -0.00052 -0.00374 0.00143
O25 -0.00083 0.00136 0.00274
O26 -0.00065 0.00054 0.00096
O27 0.06155 0.03392 0.00418
O28 0.00095 -0.00107 -0.00017
O29 0.00244 0.00005 0.00029
O30 0.00152 -0.00069 0.00285
O31 -0.00197 0.00034 0.00094
O32 -0.00156 0.00191 0.00063
O33 0.00089 -0.00214 -0.00216
O34 0.00070 -0.00016 -0.00302
O35 0.01021 -0.00120 0.00133
O36 0.00417 0.00127 0.00183
O37 0.00085 0.00412 -0.00282
O38 0.00583 0.01739 -0.00690
O39 0.01018 -0.00368 -0.02412
O40 0.00219 -0.01392 -0.00489
O41 0.00017 -0.00067 -0.00039
O42 -0.00079 0.00188 0.00606

O8 moved by -0.01500 0.00002 0.00000; energy -89162.615844
V1 -0.08897 -0.03707 -0.01698
V2 -0.01407 0.04251 0.00042
V3 0.00348 -0.01137 0.00342
V4 -0.00162 -0.00077 0.01161
V5 -0.00029 0.00273 -0.01171
V6 -0.00048 -0.00170 -0.00111
V7 -0.00475 0.00371 -0.01624
V8 0.00204 -0.00134 0.00119
V9 0.00824 -0.00728 -0.00451
V10 0.00231 -0.00517 0.01805
V11 0.00189 0.00339 0.00088
V12 -0.01685 0.01719 -0.00905
Sn1 -0.08026 0.02801 0.01397
Sn2 -0.00014 -0.00240 0.00830
Nb1 0.00135 0.00541 -0.01569
Nb2 0.01110 0.01707 0.00060
Nb3 0.03044 -0.01454 0.00331
Nb4 -0.00321 0.00576 0.00422
O1 0.00101 -0.00346 0.00080
O2 0.00383 -0.02411 0.02186
O3 -0.04640 -0.01917 -0.00563
O4 -0.00115 0.00094 0.00366
O5 0.00649 -0.02127 -0.01670
O6 -0.02375 0.02279 -0.02510
O7 0.00402 0.00817 0.00140
O8 0.35141 0.01074 -0.00692
O9 -0.00382 -0.00181 0.00129
O10 0.00098 0.00250 -0.00131
O11 -0.03504 0.02244 0.02437
O12 -0.00469 -0.00140 -0.00043
O13 0.00424 0.00125 -0.00054
O14 -0.00136 -0.00984 0.01909
O15 0.00646 -0.00075 0.00094
O16 -0.00008 0.00046 -0.00212
O17 0.00527 0.00230 0.00009
O18 -0.00063 0.00087 0.00119
O19 -0.01591 0.01527 -0.02290
O20 0.00027 -0.00697 -0.01427
O21 0.00007 -0.00046 -0.00040
O22 -0.00379 0.00018 0.00157
O23 -0.00114 -0.00549 0.00168
O24 0.00108 0.00264 -0.00099
O25 0.00010 -0.00034 -0.00109
O26 -0.00047 -0.00106 -0.00148
O27 -0.06297 -0.03485 -0.00390
O28 -0.00123 0.00093 -0.00041
O29 -0.00191 0.00036 -0.00025
O30 -0.00133 -0.00011 -0.00259
O31 0.00112 -0.00040 -0.00039
O32 0.00166 -0.00160 -0.00018
O33 -0.00076 0.00153 0.00234
O34 -0.00066 0.00053 0.00413
O35 -0.00783 0.00019 -0.00171
O36 -0.00463 -0.00073 -0.00212
O37 -0.00183 -0.00544 0.00295
O38 -0.00550 -0.01597 0.00621
O39 -0.01064 0.00422 0.02530
O40 -0.00193 0.01326 0.00437
O41 0.00083 0.00107 0.00049
O42 0.00038 -0.00153 -0.00297

O8 moved by 0.00253 0.01479 -0.00001; energy -89162.617141
V1 0.05877 0.04903 0.01300
V2 -0.03017 -0.04872 0.00725
V3 0.00104 -0.00068 0.00484
V4 -0.00114 0.01005 -0.00424
V5 -0.00024 0.00230 0.00336
V6 -0.00185 -0.00202 -0.00142
V7 0.00362 -0.00886 0.02314
V8 -0.00088 -0.00090 0.00020
V9 -0.00131 0.00331 -0.00101
V10 -0.00127 0.00016 -0.00366
V11 -0.00239 -0.00496 -0.00001
V12 0.00265 -0.03569 0.01075
Sn1 -0.04392 0.03858 0.00899
Sn2 0.00030 0.00422 -0.00786
Nb1 -0.00419 0.00849 0.02135
Nb2 -0.00286 -0.01501 -0.00041
Nb3 -0.00278 0.00506 -0.00195
Nb4 0.00298 -0.00783 -0.00451
O1 -0.00038 0.00482 -0.00187
O2 0.00856 0.03381 -0.02716
O3 0.02333 0.01301 0.00355
O4 0.00047 0.00012 -0.00301
O5 0.00189 0.02444 0.02114
O6 -0.00071 -0.00806 0.00286
O7 -0.01245 0.01512 0.00405
O8 -0.07591 -0.16873 -0.01804
O9 0.00231 0.00795 -0.00357
O10 0.00107 0.00431 -0.00140
O11 0.00538 -0.01304 -0.00633
O12 0.00052 -0.00083 -0.00123
O13 -0.00485 -0.00370 -0.00043
O14 0.01255 0.01796 -0.04314
O15 -0.00463 0.00179 -0.00087
O16 0.00045 -0.00114 -0.00083
O17 -0.00313 -0.00361 -0.00214
O18 0.00042 -0.00016 -0.00245
O19 -0.00075 -0.00328 -0.00366
O20 0.00511 0.00635 0.02318
O21 -0.00002 0.00094 0.00082
O22 0.00219 -0.00142 -0.00065
O23 0.00165 0.00990 -0.00341
O24 0.00018 0.00085 -0.00051
O25 -0.00059 -0.00017 0.00188
O26 -0.00025 0.00106 0.00095
O27 0.03424 0.00990 0.00056
O28 -0.00048 0.00040 0.00346
O29 0.00173 0.00040 0.00018
O30 0.00050 -0.00013 0.00239
O31 -0.00109 0.00091 0.00149
O32 -0.00067 0.00338 0.00218
O33 0.00024 -0.00077 -0.00019
O34 0.00114 -0.00168 -0.00111
O35 0.00513 -0.00102 -0.00033
O36 0.00086 -0.00069 0.00082
O37 0.00114 0.00641 -0.00404
O38 0.01543 0.04005 -0.01723
O39 0.00137 -0.00529 0.00095
O40 0.00194 0.01287 0.00172
O41 0.00011 -0.00031 0.00068
O42 -0.00038 0.00076 0.00291

O8 moved by -0.00253 -0.01479 0.00001; energy -89162.617115
V1 -0.05506 -0.05171 -0.01325
V2 0.02947 0.04718 -0.00870
V3 -0.00181 0.00194 -0.00321
V4 0.00159 -0.01158 0.00355
V5 -0.00144 -0.00257 -0.00206
V6 0.00082 0.00108 0.00129
V7 -0.00317 0.00879 -0.02011
V8 0.00173 0.00147 -0.00152
V9 0.00221 -0.00192 0.00111
V10 -0.00037 -0.00158 0.00211
V11 0.00235 0.00602 -0.00068
V12 -0.00360 0.03561 -0.01112
Sn1 0.04358 -0.04006 -0.00943
Sn2 0.00045 -0.00358 0.00812
Nb1 0.00504 -0.00875 -0.02141
Nb2 0.00247 0.01642 0.00186
Nb3 0.00372 -0.00549 0.00117
Nb4 -0.00262 0.00796 0.00482
O1 0.00025 -0.00431 0.00166
O2 -0.00838 -0.03271 0.02536
O3 -0.02270 -0.01369 -0.00378
O4 0.00018 -0.00093 0.00099
O5 -0.00113 -0.02493 -0.02101
O6 0.00023 0.00879 -0.00435
O7 0.01381 -0.01499 -0.00400
O8 0.07408 0.17273 0.01732
O9 -0.00241 -0.00669 0.00328
O10 -0.00011 -0.00215 0.00103
O11 -0.00595 0.01364 0.00692
O12 -0.00088 0.00053 0.00076
O13 0.00331 0.00368 0.00063
O14 -0.01307 -0.01889 0.04406
O15 0.00496 -0.00152 0.00095
O16 -0.00023 0.00029 0.00151
O17 0.00247 0.00316 0.00211
O18 -0.00072 0.00088 0.00277
O19 0.00187 0.00237 0.00335
O20 -0.00521 -0.00558 -0.02451
O21 -0.00101 -0.00065 -0.00072
O22 -0.00068 0.00104 0.00037
O23 -0.00205 -0.01015 0.00291
O24 0.00042 -0.00186 0.00091
O25 -0.00013 0.00121 -0.00026
O26 -0.00083 -0.00157 -0.00146
O27 -0.03486 -0.00977 -0.00022
O28 0.00020 -0.00046 -0.00394
O29 -0.00124 0.00001 -0.00014
O30 -0.00033 -0.00069 -0.00217
O31 0.00023 -0.00103 -0.00096
O32 0.00077 -0.00310 -0.00167
O33 -0.00009 0.00013 0.00039
O34 -0.00114 0.00209 0.00225
O35 -0.00294 0.00004 -0.00008
O36 -0.00129 0.00121 -0.00114
O37 -0.00215 -0.00786 0.00427
O38 -0.01565 -0.04000 0.01714
O39 -0.00183 0.00586 -0.00031
O40 -0.00206 -0.01363 -0.00220
O41 0.00094 0.00074 -0.00059
O42 -0.00001 -0.00046 0.00002

O8 moved by 0.00291 0.00333 0.01433; energy -89162.617570
V1 0.04429 0.02523 0.02972
V2 -0.01365 -0.03236 0.02209
V3 -0.00208 0.00750 -0.00088
V4 -0.00315 0.00309 -0.01258
V5 0.00123 -0.00076 -0.00090
V6 -0.00125 0.00009 -0.00329
V7 0.00244 0.00155 0.00657
V8 -0.00073 0.00027 -0.00380
V9 0.00070 -0.00153 -0.00488
V10 -0.00170 0.00347 -0.01182
V11 -0.00074 0.00024 -0.00433
V12 0.00469 -0.02222 0.01364
Sn1 -0.02302 0.01775 0.01711
Sn2 -0.00027 0.00088 -0.00977
Nb1 0.00022 0.00527 -0.00105
Nb2 -0.00426 -0.00988 0.00346
Nb3 -0.00355 0.00167 0.00675
Nb4 0.00291 -0.00552 -0.00929
O1 0.00092 0.00333 -0.00207
O2 -0.00219 0.00496 -0.01236
O3 0.01841 0.00894 0.00160
O4 0.00109 -0.00129 -0.00470
O5 0.00390 0.02781 0.01565
O6 0.01522 -0.01234 0.00774
O7 -0.00597 0.00670 -0.00115
O8 -0.06763 -0.05841 -0.10024
O9 0.00179 0.00548 -0.00340
O10 0.00018 -0.00015 0.00090
O11 -0.00567 -0.00297 -0.00534
O12 0.00120 -0.00034 0.00018
O13 -0.00152 -0.00138 0.00180
O14 -0.00348 -0.01165 -0.00271
O15 -0.00182 0.00025 0.00006
O16 0.00125 -0.00231 0.00478
O17 -0.00373 -0.00413 0.00606
O18 -0.00027 0.00073 0.00204
O19 0.01192 -0.01084 0.00933
O20 0.00590 0.01554 0.02110
O21 0.00084 0.00073 0.00124
O22 0.00205 -0.00010 0.00049
O23 -0.00011 0.00166 -0.00017
O24 -0.00023 -0.00293 0.00129
O25 -0.00074 0.00122 0.00470
O26 0.00029 0.00088 0.00133
O27 0.02031 0.00811 -0.00427
O28 -0.00007 -0.00028 -0.00005
O29 0.00099 0.00022 0.00044
O30 0.00020 0.00058 0.00104
O31 -0.00037 0.00133 0.00193
O32 -0.00064 0.00128 0.00034
O33 -0.00026 0.00010 0.00262
O34 0.00051 -0.00106 0.00383
O35 0.00310 -0.00129 0.00092
O36 0.00042 0.00018 0.00150
O37 -0.00061 -0.00189 0.00109
O38 0.00913 0.02245 -0.00978
O39 -0.00630 0.00075 0.00909
O40 0.00065 0.00293 -0.00250
O41 -0.00011 0.00052 0.00088
O42 -0.00064 0.00193 0.00799

O8 moved by -0.00291 -0.00333 -0.01433; energy -89162.617561
V1 -0.04349 -0.02756 -0.03149
V2 0.01316 0.03281 -0.02286
V3 0.00129 -0.00640 0.00259
V4 0.00366 -0.00453 0.01207
V5 -0.00295 0.00053 0.00221
V6 0.00022 -0.00103 0.00312
V7 -0.00213 -0.00165 -0.00386
V8 0.00159 0.00028 0.00249
V9 0.00024 0.00284 0.00487
V10 0.00005 -0.00482 0.01012
V11 0.00065 0.00074 0.00370
V12 -0.00560 0.02177 -0.01379
Sn1 0.02421 -0.01911 -0.01798
Sn2 0.00101 -0.00028 0.01001
Nb1 0.00055 -0.00525 0.00122
Nb2 0.00387 0.01113 -0.00201
Nb3 0.00466 -0.00198 -0.00743
Nb4 -0.00256 0.00571 0.00951
O1 -0.00108 -0.00277 0.00183
O2 0.00191 -0.00488 0.01117
O3 -0.01757 -0.00961 -0.00177
O4 -0.00045 0.00052 0.00270
O5 -0.00309 -0.02786 -0.01563
O6 -0.01535 0.01282 -0.00909
O7 0.00687 -0.00616 0.00138
O8 0.06670 0.05938 0.10148
O9 -0.00187 -0.00418 0.00308
O10 0.00080 0.00235 -0.00129
O11 0.00513 0.00361 0.00600
O12 -0.00159 0.00005 -0.00065
O13 -0.00007 0.00131 -0.00157
O14 0.00328 0.01114 0.00236
O15 0.00227 0.00000 0.00003
O16 -0.00103 0.00149 -0.00415
O17 0.00316 0.00383 -0.00638
O18 -0.00002 0.00000 -0.00172
O19 -0.01108 0.01021 -0.00993
O20 -0.00611 -0.01527 -0.02252
O21 -0.00187 -0.00045 -0.00113
O22 -0.00053 -0.00030 -0.00080
O23 -0.00029 -0.00202 -0.00026
O24 0.00082 0.00190 -0.00088
O25 0.00003 -0.00021 -0.00308
O26 -0.00138 -0.00139 -0.00184
O27 -0.02064 -0.00809 0.00466
O28 -0.00022 0.00022 -0.00040
O29 -0.00048 0.00019 -0.00041
O30 -0.00003 -0.00138 -0.00083
O31 -0.00047 -0.00140 -0.00139
O32 0.00075 -0.00097 0.00012
O33 0.00040 -0.00070 -0.00242
O34 -0.00048 0.00143 -0.00269
O35 -0.00084 0.00029 -0.00131
O36 -0.00090 0.00034 -0.00181
O37 -0.00038 0.00054 -0.00093
O38 -0.00908 -0.02167 0.00931
O39 0.00555 -0.00015 -0.00795
O40 -0.00062 -0.00362 0.00199
O41 0.00116 -0.00011 -0.00077
O42 0.00025 -0.00162 -0.00501

O9 moved by 0.01500 -0.00002 0.00000; energy -89162.617537
V1 -0.00935 -0.00838 -0.00562
V2 -0.01907 -0.00248 0.00008
V3 0.00060 -0.00105 -0.00347
V4 -0.00020 -0.00144 0.00007
V5 0.00013 -0.00086 0.00419
V6 0.00021 0.00104 0.00796
V7 -0.00060 0.00040 0.00095
V8 -0.00018 0.00225 0.00396
V9 0.00285 -0.00386 0.00300
V10 0.00592 0.00030 -0.00237
V11 -0.00004 0.00143 -0.00109
V12 -0.02044 0.00411 0.00008
Sn1 0.00459 -0.00557 -0.00197
Sn2 -0.00050 -0.00059 0.00118
Nb1 -0.00128 -0.00086 -0.00111
Nb2 0.06227 0.10346 -0.01216
Nb3 0.01257 -0.04983 0.03915
Nb4 0.00013 0.00061 0.00053
O1 0.03053 0.00767 0.00091
O2 0.00083 0.00042 0.00102
O3 0.00920 0.02440 0.00892
O4 -0.00229 0.00364 0.00795
O5 0.00241 0.00116 -0.00018
O6 -0.00112 -0.00110 -0.00012
O7 0.02268 -0.00900 0.00945
O8 0.00453 0.00201 0.00068
O9 -0.12656 -0.08116 -0.01418
O10 -0.00035 -0.00156 0.00060
O11 -0.00215 0.01261 -0.00343
O12 0.00044 0.00081 -0.00022
O13 -0.00062 0.00042 0.00017
O14 0.00108 -0.00066 0.00002
O15 0.00081 -0.00020 0.00000
O16 0.00001 -0.00013 0.00022
O17 -0.00052 0.00030 -0.00017
O18 0.00000 -0.00032 -0.00147
O19 -0.00024 0.00132 -0.00078
O20 0.00102 0.00013 -0.00005
O21 0.00068 0.00016 -0.00074
O22 0.00090 0.00032 -0.00079
O23 -0.00015 -0.00099 -0.00007
O24 0.00012 -0.00584 -0.00542
O25 -0.00038 0.00092 0.00039
O26 0.00006 -0.00029 -0.00070
O27 0.00720 0.01280 -0.00411
O28 -0.00014 -0.00028 -0.01373
O29 -0.00070 -0.00012 -0.00030
O30 -0.00410 0.00088 -0.01511
O31 -0.00087 -0.00011 0.00002
O32 0.00790 -0.00445 0.00005
O33 -0.00033 0.00044 -0.00196
O34 -0.00064 0.00167 -0.00139
O35 -0.00147 0.00285 0.00325
O36 0.00019 0.00132 -0.00070
O37 -0.00046 -0.00130 0.00037
O38 0.01807 0.00280 -0.00294
O39 -0.00096 0.00124 0.00115
O40 -0.00107 -0.01143 0.00002
O41 -0.00092 0.00015 -0.00067
O42 -0.00024 -0.00018 0.00065

O9 moved by -0.01500 0.00002 0.00000; energy -89162.617546
V1 0.00795 0.00558 0.00469
V2 0.01850 0.00331 -0.00065
V3 -0.00136 0.00213 0.00517
V4 0.00069 0.00012 -0.00064
V5 -0.00191 0.00063 -0.00278
V6 -0.00126 -0.00198 -0.00820
V7 0.00091 -0.00053 0.00192
V8 0.00103 -0.00175 -0.00519
V9 -0.00187 0.00518 -0.00304
V10 -0.00753 -0.00160 0.00075
V11 -0.00005 -0.00043 0.00039
V12 0.01965 -0.00443 -0.00014
Sn1 -0.00388 0.00469 0.00151
Sn2 0.00122 0.00120 -0.00096
Nb1 0.00208 0.00086 0.00110
Nb2 -0.06150 -0.10506 0.01377
Nb3 -0.01077 0.04849 -0.03877
Nb4 0.00025 -0.00050 -0.00039
O1 -0.03156 -0.00752 -0.00110
O2 -0.00096 -0.00008 -0.00237
O3 -0.00867 -0.02518 -0.00920
O4 0.00296 -0.00437 -0.00991
O5 -0.00176 -0.00192 -0.00013
O6 0.00082 0.00171 -0.00131
O7 -0.02192 0.00971 -0.00953
O8 -0.00302 -0.00151 -0.00078
O9 0.12497 0.08691 0.01251
O10 0.00133 0.00379 -0.00099
O11 0.00194 -0.01240 0.00411
O12 -0.00080 -0.00113 -0.00020
O13 -0.00094 -0.00048 0.00006
O14 -0.00132 0.00018 -0.00016
O15 -0.00037 0.00045 0.00010
O16 0.00021 -0.00069 0.00043
O17 -0.00012 -0.00069 0.00004
O18 -0.00029 0.00103 0.00174
O19 0.00122 -0.00211 0.00022
O20 -0.00102 0.00063 -0.00077
O21 -0.00168 0.00012 0.00085
O22 0.00066 -0.00074 0.00036
O23 -0.00024 0.00071 -0.00040
O24 0.00049 0.00483 0.00586
O25 -0.00031 0.00006 0.00125
O26 -0.00112 -0.00023 0.00019
O27 -0.00765 -0.01277 0.00435
O28 -0.00021 0.00026 0.01342
O29 0.00121 0.00052 0.00033
O30 0.00428 -0.00162 0.01541
O31 0.00005 0.00002 0.00052
O32 -0.00758 0.00462 0.00052
O33 0.00048 -0.00100 0.00210
O34 0.00065 -0.00130 0.00256
O35 0.00364 -0.00384 -0.00365
O36 -0.00072 -0.00079 0.00042
O37 -0.00052 -0.00007 -0.00018
O38 -0.01750 -0.00174 0.00224
O39 0.00036 -0.00067 -0.00009
O40 0.00108 0.01062 -0.00054
O41 0.00198 0.00026 0.00081
O42 -0.00016 0.00050 0.00236

O9 moved by 0.00253 0.01479 -0.00001; energy -89162.615404
V1 -0.01284 -0.03428 -0.01935
V2 0.00326 0.01289 -0.00388
V3 0.00093 -0.00491 -0.02056
V4 -0.00015 -0.00876 0.00253
V5 0.00245 -0.00787 0.02037
V6 0.00277 0.00539 0.03792
V7 -0.00068 0.00171 -0.00074
V8 -0.00357 0.01424 0.01627
V9 0.00822 -0.02286 0.01548
V10 0.00542 0.00141 -0.01687
V11 0.00335 0.00428 0.00695
V12 -0.02364 0.00213 -0.01044
Sn1 0.00501 -0.03405 -0.00854
Sn2 -0.00171 -0.00554 0.00679
Nb1 -0.00220 -0.00212 -0.00407
Nb2 0.06565 0.17275 -0.02056
Nb3 0.00696 0.08199 -0.05576
Nb4 0.00034 0.00356 0.00324
O1 0.07257 -0.01214 0.00329
O2 0.00029 0.00434 0.00533
O3 0.01505 0.06520 0.02176
O4 -0.00122 0.01516 0.03544
O5 0.00066 0.01189 -0.00011
O6 -0.01081 0.02960 0.01318
O7 -0.02940 -0.00039 -0.00238
O8 0.00370 0.00742 0.00295
O9 -0.09907 -0.39826 0.12274
O10 -0.00286 -0.01207 0.00158
O11 -0.02834 0.05747 -0.01321
O12 0.00447 0.00520 0.00075
O13 -0.00119 0.00291 0.00047
O14 0.00153 -0.00095 0.00700
O15 0.00056 -0.00060 0.00034
O16 -0.00132 0.00206 -0.00213
O17 -0.00186 0.00299 -0.00136
O18 0.00046 -0.00217 -0.00524
O19 -0.00131 0.00712 0.00151
O20 0.00106 0.00177 -0.00520
O21 0.00386 -0.00025 -0.00333
O22 0.00237 0.00393 -0.00374
O23 -0.00084 -0.00539 0.00127
O24 -0.00318 -0.01315 0.00306
O25 -0.00062 0.00280 -0.00202
O26 -0.00028 -0.00130 -0.00354
O27 0.03772 0.03339 0.00082
O28 0.00969 -0.02681 -0.06035
O29 -0.00250 -0.00114 -0.00199
O30 -0.00598 0.01845 -0.05723
O31 -0.00266 0.00123 -0.00224
O32 0.00057 -0.00110 -0.00501
O33 -0.00100 0.00215 -0.00911
O34 -0.00285 0.00746 -0.00924
O35 0.00241 0.00393 0.00653
O36 0.00392 0.00741 -0.00163
O37 -0.00141 -0.00575 0.00087
O38 0.00278 -0.02172 0.00976
O39 -0.00200 0.00743 -0.00047
O40 -0.01809 0.02132 0.00526
O41 -0.00437 0.00029 -0.00318
O42 -0.00003 0.00031 0.00002

O9 moved by -0.00253 -0.01479 0.00001; energy -89162.615322
V1 0.01182 0.03158 0.01829
V2 -0.00415 -0.01159 0.00323
V3 -0.00170 0.00587 0.02208
V4 0.00060 0.00751 -0.00310
V5 -0.00420 0.00767 -0.01893
V6 -0.00381 -0.00629 -0.03794
V7 0.00102 -0.00190 0.00365
V8 0.00449 -0.01401 -0.01763
V9 -0.00732 0.02444 -0.01565
V10 -0.00713 -0.00239 0.01526
V11 -0.00340 -0.00337 -0.00757
V12 0.02340 -0.00286 0.01025
Sn1 -0.00448 0.03309 0.00807
Sn2 0.00247 0.00616 -0.00659
Nb1 0.00304 0.00229 0.00421
Nb2 -0.07551 -0.19133 0.02385
Nb3 -0.00729 -0.07303 0.04667
Nb4 0.00004 -0.00346 -0.00313
O1 -0.07441 0.01335 -0.00354
O2 -0.00046 -0.00394 -0.00673
O3 -0.01458 -0.06706 -0.02229
O4 0.00186 -0.01573 -0.03748
O5 -0.00007 -0.01256 -0.00013
O6 0.01031 -0.02877 -0.01435
O7 0.03075 0.00054 0.00278
O8 -0.00228 -0.00703 -0.00308
O9 0.11018 0.41047 -0.11689
O10 0.00382 0.01422 -0.00192
O11 0.02778 -0.05632 0.01371
O12 -0.00482 -0.00547 -0.00120
O13 -0.00039 -0.00303 -0.00025
O14 -0.00175 0.00038 -0.00727
O15 -0.00014 0.00088 -0.00024
O16 0.00154 -0.00289 0.00277
O17 0.00119 -0.00340 0.00122
O18 -0.00075 0.00292 0.00556
O19 0.00230 -0.00786 -0.00214
O20 -0.00100 -0.00110 0.00455
O21 -0.00478 0.00053 0.00343
O22 -0.00076 -0.00437 0.00341
O23 0.00045 0.00514 -0.00173
O24 0.00384 0.01202 -0.00295
O25 -0.00008 -0.00181 0.00368
O26 -0.00083 0.00081 0.00304
O27 -0.03749 -0.03304 -0.00061
O28 -0.00976 0.02603 0.05944
O29 0.00301 0.00157 0.00202
O30 0.00636 -0.01949 0.05865
O31 0.00188 -0.00129 0.00280
O32 -0.00064 0.00154 0.00554
O33 0.00111 -0.00270 0.00932
O34 0.00288 -0.00714 0.01038
O35 -0.00016 -0.00499 -0.00693
O36 -0.00450 -0.00698 0.00134
O37 0.00043 0.00441 -0.00070
O38 -0.00290 0.02273 -0.01022
O39 0.00143 -0.00691 0.00156
O40 0.01852 -0.02212 -0.00582
O41 0.00537 0.00010 0.00329
O42 -0.00036 -0.00001 0.00295

O9 moved by 0.00291 0.00333 0.01433; energy -89162.617412
V1 -0.00069 0.00056 0.00995
V2 -0.00888 -0.00102 0.00394
V3 0.00159 -0.00475 -0.00658
V4 0.00089 0.00020 -0.00237
V5 -0.00221 -0.00024 -0.00799
V6 -0.00016 -0.00009 -0.01302
V7 0.00026 0.00039 0.00064
V8 0.00072 0.00459 -0.00929
V9 -0.00199 0.00408 -0.00356
V10 0.00252 -0.01192 -0.00602
V11 -0.00206 0.00188 -0.00530
V12 -0.00158 0.00244 0.00869
Sn1 0.00085 0.00248 0.00323
Sn2 0.00102 0.00047 -0.00147
Nb1 -0.00308 -0.00210 -0.00073
Nb2 0.04855 0.09317 0.00656
Nb3 0.00127 -0.08882 0.09282
Nb4 0.00059 -0.00185 -0.00522
O1 -0.00283 -0.00055 -0.00204
O2 0.00001 0.00015 -0.00328
O3 -0.00066 -0.00443 0.00026
O4 0.00242 0.01242 0.01207
O5 0.00066 -0.00159 -0.00148
O6 -0.00353 0.01049 -0.00897
O7 0.02030 -0.00586 0.00201
O8 0.00064 -0.00092 -0.00147
O9 -0.05607 0.01258 -0.14142
O10 0.00095 0.00116 0.00213
O11 0.01241 -0.01725 0.01105
O12 0.00146 0.00016 0.00094
O13 -0.00178 0.00099 0.00068
O14 0.00027 -0.00066 -0.00424
O15 -0.00153 0.00058 0.00038
O16 0.00023 -0.00070 0.00438
O17 0.00078 -0.00113 0.00093
O18 -0.00044 0.00122 0.00373
O19 -0.00068 0.00020 -0.00071
O20 -0.00010 0.00030 0.00095
O21 -0.00289 0.00032 0.00121
O22 0.00022 -0.00100 0.00140
O23 -0.00006 -0.00034 0.00050
O24 -0.00497 0.00371 0.01448
O25 -0.00059 0.00048 0.00270
O26 -0.00117 -0.00088 0.00034
O27 -0.00775 -0.00097 -0.00619
O28 -0.00203 -0.00246 0.02192
O29 0.00180 -0.00022 0.00070
O30 -0.00459 -0.01221 0.00279
O31 0.00005 -0.00034 0.00087
O32 0.00603 -0.00439 -0.00095
O33 0.00127 -0.00192 0.00363
O34 0.00095 -0.00132 0.00538
O35 0.00360 0.00599 0.00705
O36 -0.00027 0.00046 0.00063
O37 -0.00056 -0.00091 0.00104
O38 0.00066 0.00645 -0.00382
O39 0.00005 0.00032 -0.00017
O40 -0.00170 -0.00066 -0.00275
O41 0.00276 0.00107 0.00138
O42 -0.00091 0.00221 0.00769

O9 moved by -0.00291 -0.00333 -0.01433; energy -89162.617423
V1 -0.00075 -0.00359 -0.01104
V2 0.00844 0.00204 -0.00456
V3 -0.00237 0.00586 0.00825
V4 -0.00042 -0.00154 0.00179
V5 0.00046 -0.00002 0.00954
V6 -0.00087 -0.00080 0.01303
V7 0.00006 -0.00051 0.00216
V8 0.00016 -0.00399 0.00807
V9 0.00296 -0.00282 0.00359
V10 -0.00405 0.01047 0.00432
V11 0.00197 -0.00087 0.00470
V12 0.00046 -0.00289 -0.00885
Sn1 -0.00014 -0.00352 -0.00373
Sn2 -0.00028 0.00010 0.00177
Nb1 0.00382 0.00210 0.00079
Nb2 -0.04855 -0.09155 -0.00386
Nb3 0.00008 0.09199 -0.09345
Nb4 -0.00019 0.00195 0.00531
O1 0.00293 0.00109 0.00181
O2 -0.00013 0.00020 0.00202
O3 0.00148 0.00409 -0.00039
O4 -0.00190 -0.01347 -0.01426
O5 0.00000 0.00099 0.00113
O6 0.00313 -0.00974 0.00746
O7 -0.01962 0.00648 -0.00183
O8 0.00085 0.00145 0.00140
O9 0.05551 -0.01554 0.14004
O10 -0.00001 0.00100 -0.00251
O11 -0.01292 0.01782 -0.01067
O12 -0.00183 -0.00046 -0.00137
O13 0.00021 -0.00102 -0.00046
O14 -0.00048 0.00014 0.00405
O15 0.00199 -0.00033 -0.00028
O16 -0.00001 -0.00012 -0.00375
O17 -0.00145 0.00075 -0.00107
O18 0.00015 -0.00051 -0.00345
O19 0.00167 -0.00098 0.00021
O20 0.00011 0.00045 -0.00170
O21 0.00193 -0.00004 -0.00111
O22 0.00136 0.00060 -0.00185
O23 -0.00034 0.00002 -0.00094
O24 0.00536 -0.00473 -0.01378
O25 -0.00010 0.00052 -0.00106
O26 0.00007 0.00034 -0.00088
O27 0.00747 0.00092 0.00651
O28 0.00182 0.00259 -0.02298
O29 -0.00129 0.00062 -0.00069
O30 0.00474 0.01134 -0.00267
O31 -0.00086 0.00026 -0.00035
O32 -0.00581 0.00460 0.00134
O33 -0.00113 0.00137 -0.00354
O34 -0.00094 0.00172 -0.00427
O35 -0.00130 -0.00678 -0.00721
O36 -0.00026 0.00010 -0.00091
O37 -0.00043 -0.00047 -0.00086
O38 -0.00057 -0.00559 0.00340
O39 -0.00065 0.00029 0.00119
O40 0.00171 0.00015 0.00232
O41 -0.00172 -0.00066 -0.00125
O42 0.00051 -0.00188 -0.00465

O10 moved by 0.01500 -0.00002 0.00000; energy -89162.617405
V1 -0.00110 -0.00296 -0.00023
V2 -0.00075 0.00073 -0.00025
V3 0.02586 -0.03209 0.02004
V4 -0.00002 -0.00623 -0.00535
V5 0.00524 -0.00668 -0.00128
V6 0.07825 0.09740 -0.00597
V7 -0.01227 -0.00286 0.00096
V8 -0.00087 -0.00113 -0.00210
V9 0.00287 -0.00438 0.00260
V10 -0.00075 0.00033 -0.00348
V11 0.00465 -0.00042 -0.00263
V12 -0.00009 0.00061 0.00016
Sn1 0.00096 -0.00213 0.00428
Sn2 0.00013 -0.00098 0.00107
Nb1 0.00001 0.00373 0.00482
Nb2 0.00083 0.00237 0.00723
Nb3 0.00279 -0.00344 -0.00854
Nb4 -0.02519 0.00644 -0.00121
O1 0.00034 0.00023 -0.00055
O2 0.00063 0.00005 -0.00062
O3 0.00126 0.00064 -0.00128
O4 -0.00131 0.00100 -0.01499
O5 0.00022 0.00006 -0.00053
O6 -0.00046 0.00100 -0.00001
O7 0.00027 0.00000 -0.00004
O8 0.00025 0.00093 -0.00043
O9 -0.00089 -0.00259 0.00126
O10 -0.14454 -0.10307 -0.00225
O11 -0.00080 0.00243 0.00027
O12 0.00778 0.01302 -0.00429
O13 0.00055 -0.00014 -0.00020
O14 0.00009 -0.00077 -0.00203
O15 0.01833 -0.00835 0.00956
O16 -0.00068 -0.00256 0.00104
O17 0.00002 0.00150 0.00058
O18 0.00049 0.00041 0.00109
O19 -0.00604 0.01035 -0.00248
O20 0.00064 0.00185 0.00076
O21 0.03840 0.02057 -0.00049
O22 -0.00296 0.01098 0.00309
O23 0.01463 0.00170 -0.00326
O24 0.00034 -0.00105 0.00066
O25 0.00118 0.00393 0.00135
O26 -0.00030 0.00027 -0.00011
O27 0.00123 0.00183 0.00013
O28 -0.00477 0.00764 0.01749
O29 -0.00123 0.00318 0.00270
O30 -0.00047 0.00107 -0.00136
O31 0.00020 0.00164 0.00021
O32 0.00004 -0.00009 -0.00004
O33 -0.00042 0.00081 0.00019
O34 -0.00401 0.00149 -0.01395
O35 -0.00030 -0.00087 -0.00037
O36 -0.00133 0.00021 -0.00054
O37 -0.00087 -0.00485 -0.00326
O38 0.00016 -0.00055 0.00001
O39 -0.00038 0.00070 -0.00100
O40 -0.00138 -0.00065 -0.00131
O41 -0.00094 -0.00923 -0.00006
O42 0.00649 -0.00300 0.00492

O10 moved by -0.01500 0.00002 0.00000; energy -89162.617390
V1 -0.00023 0.00003 -0.00085
V2 0.00031 0.00021 -0.00038
V3 -0.02694 0.03374 -0.01886
V4 0.00057 0.00480 0.00470
V5 -0.00709 0.00638 0.00282
V6 -0.07973 -0.09545 0.00569
V7 0.01274 0.00285 0.00185
V8 0.00173 0.00168 0.00090
V9 -0.00191 0.00564 -0.00260
V10 -0.00088 -0.00167 0.00188
V11 -0.00476 0.00134 0.00193
V12 -0.00092 -0.00104 -0.00036
Sn1 -0.00030 0.00116 -0.00470
Sn2 0.00061 0.00155 -0.00078
Nb1 0.00079 -0.00365 -0.00483
Nb2 -0.00115 -0.00111 -0.00573
Nb3 -0.00162 0.00325 0.00786
Nb4 0.02546 -0.00655 0.00124
O1 -0.00054 0.00031 0.00032
O2 -0.00076 0.00030 -0.00066
O3 -0.00052 -0.00136 0.00102
O4 0.00203 -0.00177 0.01288
O5 0.00042 -0.00070 0.00021
O6 0.00011 -0.00036 -0.00140
O7 0.00056 0.00055 0.00021
O8 0.00121 -0.00042 0.00034
O9 0.00079 0.00386 -0.00158
O10 0.14552 0.10146 0.00251
O11 0.00033 -0.00183 0.00028
O12 -0.00811 -0.01341 0.00390
O13 -0.00214 0.00009 0.00041
O14 -0.00032 0.00027 0.00188
O15 -0.01770 0.00845 -0.00920
O16 0.00085 0.00179 -0.00039
O17 -0.00070 -0.00189 -0.00071
O18 -0.00077 0.00029 -0.00083
O19 0.00692 -0.01107 0.00192
O20 -0.00064 -0.00107 -0.00150
O21 -0.03825 -0.01949 0.00049
O22 0.00457 -0.01140 -0.00353
O23 -0.01543 -0.00218 0.00307
O24 0.00025 0.00000 -0.00025
O25 -0.00185 -0.00284 0.00029
O26 -0.00079 -0.00079 -0.00042
O27 -0.00160 -0.00186 0.00015
O28 0.00439 -0.00781 -0.01798
O29 0.00178 -0.00279 -0.00268
O30 0.00063 -0.00187 0.00153
O31 -0.00101 -0.00170 0.00032
O32 0.00009 0.00037 0.00047
O33 0.00056 -0.00136 -0.00009
O34 0.00398 -0.00121 0.01500
O35 0.00254 -0.00013 -0.00004
O36 0.00082 0.00034 0.00026
O37 -0.00013 0.00345 0.00346
O38 0.00000 0.00146 -0.00048
O39 -0.00021 -0.00012 0.00204
O40 0.00144 0.00005 0.00084
O41 0.00206 0.00981 0.00023
O42 -0.00702 0.00339 -0.00211

O10 moved by 0.00253 0.01479 -0.00001; energy -89162.615609
V1 -0.00197 -0.01177 0.00295
V2 -0.00025 0.00179 -0.00110
V3 0.01772 -0.01231 0.01163
V4 0.00353 -0.02781 -0.01646
V5 0.00624 -0.03650 -0.00904
V6 0.07421 0.25567 -0.01708
V7 0.00101 0.00980 -0.00006
V8 -0.00242 -0.00255 -0.00708
V9 0.00850 -0.02472 0.01279
V10 0.00109 0.00424 0.00460
V11 0.00365 -0.00076 -0.01930
V12 0.00118 0.00468 0.00213
Sn1 0.00268 -0.00958 0.01903
Sn2 0.00068 -0.00703 0.00418
Nb1 -0.00458 0.01849 0.01729
Nb2 0.00357 0.00740 0.03018
Nb3 0.00720 -0.01259 -0.03351
Nb4 -0.02707 0.00190 -0.01186
O1 0.00149 -0.00033 -0.00210
O2 0.00089 0.00135 -0.00687
O3 0.00385 0.00483 -0.00581
O4 0.00548 -0.01421 -0.04887
O5 -0.00019 0.00170 -0.00274
O6 -0.00198 0.00490 -0.00103
O7 -0.00236 -0.00034 0.00030
O8 -0.00069 0.00382 -0.00192
O9 -0.00284 -0.01254 0.00364
O10 -0.13142 -0.37156 0.04125
O11 -0.00193 0.00889 0.00028
O12 0.03682 0.03773 0.00082
O13 0.00085 0.00011 -0.00304
O14 0.00063 -0.00179 -0.00598
O15 -0.02505 0.00382 -0.00465
O16 -0.00876 0.02395 0.01445
O17 -0.00112 0.00658 0.00258
O18 0.00099 0.00105 0.00722
O19 -0.02575 0.03989 -0.01030
O20 0.00027 0.00811 0.00333
O21 0.07765 -0.00772 -0.00123
O22 -0.00416 0.03085 0.00839
O23 0.00480 -0.02200 0.00896
O24 -0.00080 -0.00620 0.00189
O25 0.00055 0.01434 0.00416
O26 -0.00065 0.00179 0.00050
O27 0.00655 0.00812 0.00078
O28 -0.00170 0.02650 0.06633
O29 0.00168 0.00440 0.00570
O30 -0.00224 0.00630 -0.00724
O31 0.00361 0.00952 0.00110
O32 0.00019 -0.00036 -0.00032
O33 -0.00142 0.00531 0.00080
O34 -0.00326 0.02191 -0.05370
O35 -0.00111 -0.00215 -0.00222
O36 -0.00435 0.00205 -0.00239
O37 -0.00531 -0.01383 0.00714
O38 -0.00030 -0.00492 0.00157
O39 -0.00026 0.00203 -0.00606
O40 -0.00514 -0.00180 -0.00495
O41 -0.01037 0.02309 0.00438
O42 0.00190 -0.00152 -0.00348

O10 moved by -0.00253 -0.01479 0.00001; energy -89162.615684
V1 0.00071 0.00886 -0.00407
V2 -0.00022 -0.00081 0.00044
V3 -0.01799 0.00785 -0.00644
V4 -0.00316 0.02652 0.01605
V5 -0.00794 0.03681 0.01069
V6 -0.06387 -0.22919 0.01545
V7 -0.00036 -0.01038 0.00301
V8 0.00327 0.00296 0.00581
V9 -0.00747 0.02595 -0.01276
V10 -0.00278 -0.00555 -0.00648
V11 -0.00367 0.00132 0.01872
V12 -0.00221 -0.00515 -0.00234
Sn1 -0.00207 0.00867 -0.01965
Sn2 0.00006 0.00762 -0.00393
Nb1 0.00538 -0.01820 -0.01738
Nb2 -0.00390 -0.00616 -0.02921
Nb3 -0.00601 0.01246 0.03294
Nb4 0.02631 -0.00144 0.01204
O1 -0.00177 0.00088 0.00190
O2 -0.00107 -0.00095 0.00549
O3 -0.00319 -0.00563 0.00561
O4 -0.00504 0.01440 0.04785
O5 0.00083 -0.00234 0.00245
O6 0.00164 -0.00430 -0.00029
O7 0.00318 0.00088 -0.00013
O8 0.00219 -0.00333 0.00185
O9 0.00276 0.01393 -0.00397
O10 0.12027 0.35343 -0.04411
O11 0.00146 -0.00839 0.00034
O12 -0.03833 -0.03910 -0.00130
O13 -0.00238 -0.00020 0.00327
O14 -0.00086 0.00130 0.00587
O15 0.02526 -0.00324 0.00461
O16 0.00918 -0.02517 -0.01410
O17 0.00047 -0.00689 -0.00270
O18 -0.00129 -0.00030 -0.00691
O19 0.02705 -0.04144 0.00998
O20 -0.00023 -0.00741 -0.00409
O21 -0.07694 0.00713 0.00119
O22 0.00583 -0.03116 -0.00880
O23 -0.00482 0.02183 -0.00954
O24 0.00139 0.00520 -0.00147
O25 -0.00119 -0.01335 -0.00258
O26 -0.00043 -0.00228 -0.00102
O27 -0.00694 -0.00822 -0.00049
O28 0.00141 -0.02673 -0.06643
O29 -0.00126 -0.00395 -0.00570
O30 0.00242 -0.00713 0.00753
O31 -0.00441 -0.00954 -0.00057
O32 -0.00006 0.00067 0.00080
O33 0.00153 -0.00585 -0.00071
O34 0.00316 -0.02149 0.05404
O35 0.00332 0.00113 0.00185
O36 0.00377 -0.00154 0.00210
O37 0.00426 0.01259 -0.00667
O38 0.00047 0.00585 -0.00205
O39 -0.00032 -0.00149 0.00710
O40 0.00531 0.00122 0.00453
O41 0.01131 -0.02283 -0.00424
O42 -0.00202 0.00170 0.00659

O10 moved by 0.00291 0.00333 0.01433; energy -89162.617380
V1 -0.00012 -0.00083 -0.00224
V2 -0.00001 0.00050 -0.00194
V3 0.00142 -0.03305 0.06199
V4 0.00007 -0.00005 0.00637
V5 -0.00089 0.00232 0.00360
V6 0.04411 0.08934 0.02927
V7 -0.00383 -0.00144 0.00339
V8 -0.00127 -0.00141 -0.00105
V9 -0.00129 0.00275 -0.00232
V10 -0.00196 -0.00007 -0.00633
V11 0.00273 -0.00751 -0.00275
V12 -0.00059 -0.00080 -0.00275
Sn1 -0.00040 -0.00030 -0.00496
Sn2 0.00092 0.00057 -0.00074
Nb1 0.00117 0.00387 -0.00774
Nb2 0.00054 0.00229 -0.00664
Nb3 0.00273 -0.00657 -0.01014
Nb4 -0.00365 0.00400 0.00716
O1 -0.00149 0.00034 0.00043
O2 -0.00015 0.00011 0.00014
O3 -0.00023 -0.00129 0.00104
O4 -0.00185 -0.00877 0.02245
O5 0.00023 -0.00052 0.00123
O6 -0.00022 0.00011 0.00256
O7 -0.00203 0.00079 0.00051
O8 0.00139 -0.00019 0.00067
O9 -0.00004 -0.00128 0.00273
O10 -0.05255 -0.05372 -0.13093
O11 -0.00121 0.00140 -0.00046
O12 -0.00508 -0.00049 -0.00537
O13 -0.00096 -0.00070 0.00063
O14 -0.00056 0.00068 0.00414
O15 0.01310 -0.00598 0.00275
O16 -0.00319 0.00793 -0.00499
O17 -0.00051 -0.00095 -0.00105
O18 0.00001 0.00027 -0.00145
O19 0.00666 -0.00798 0.00188
O20 0.00021 0.00017 -0.00243
O21 -0.00009 -0.00027 -0.00303
O22 0.00114 -0.00256 -0.00152
O23 0.00104 0.00360 -0.00300
O24 0.00029 -0.00029 0.00077
O25 -0.00012 -0.00002 -0.00070
O26 -0.00109 0.00030 0.00011
O27 0.00172 0.00049 0.00149
O28 0.00594 0.02373 0.02003
O29 0.00124 0.00522 0.00466
O30 0.00076 -0.00140 0.00336
O31 -0.00042 0.00116 0.00098
O32 -0.00026 0.00114 0.00282
O33 0.00016 0.00012 -0.00085
O34 -0.00425 -0.01097 0.00084
O35 0.00178 -0.00072 0.00049
O36 0.00029 -0.00005 0.00030
O37 -0.00515 0.00116 0.01158
O38 0.00037 0.00031 0.00034
O39 0.00017 -0.00048 0.00248
O40 0.00149 -0.00009 0.00084
O41 -0.00106 -0.00084 -0.00198
O42 0.00487 -0.00309 0.00331

O10 moved by -0.00291 -0.00333 -0.01433; energy -89162.617372
V1 -0.00118 -0.00209 0.00117
V2 -0.00043 0.00044 0.00137
V3 -0.00221 0.03267 -0.05996
V4 0.00041 -0.00121 -0.00689
V5 -0.00094 -0.00248 -0.00201
V6 -0.04546 -0.09072 -0.03057
V7 0.00419 0.00123 -0.00052
V8 0.00217 0.00197 -0.00018
V9 0.00225 -0.00140 0.00226
V10 0.00035 -0.00130 0.00464
V11 -0.00289 0.00858 0.00212
V12 -0.00044 0.00036 0.00258
Sn1 0.00104 -0.00065 0.00445
Sn2 -0.00018 0.00003 0.00096
Nb1 -0.00038 -0.00391 0.00775
Nb2 -0.00087 -0.00104 0.00796
Nb3 -0.00155 0.00631 0.00941
Nb4 0.00415 -0.00387 -0.00707
O1 0.00127 0.00020 -0.00066
O2 0.00001 0.00026 -0.00148
O3 0.00094 0.00052 -0.00127
O4 0.00230 0.00766 -0.02356
O5 0.00041 -0.00012 -0.00154
O6 -0.00012 0.00052 -0.00395
O7 0.00283 -0.00023 -0.00035
O8 0.00009 0.00070 -0.00076
O9 -0.00005 0.00256 -0.00303
O10 0.05380 0.05798 0.13065
O11 0.00073 -0.00080 0.00098
O12 0.00461 0.00021 0.00485
O13 -0.00061 0.00065 -0.00039
O14 0.00034 -0.00118 -0.00430
O15 -0.01255 0.00617 -0.00266
O16 0.00344 -0.00878 0.00570
O17 -0.00015 0.00056 0.00091
O18 -0.00030 0.00045 0.00172
O19 -0.00561 0.00711 -0.00241
O20 -0.00022 0.00056 0.00162
O21 -0.00120 0.00049 0.00308
O22 0.00047 0.00200 0.00102
O23 -0.00140 -0.00385 0.00251
O24 0.00030 -0.00074 -0.00035
O25 -0.00059 0.00095 0.00235
O26 0.00000 -0.00083 -0.00063
O27 -0.00208 -0.00052 -0.00121
O28 -0.00594 -0.02305 -0.02000
O29 -0.00079 -0.00500 -0.00481
O30 -0.00059 0.00057 -0.00314
O31 -0.00040 -0.00127 -0.00045
O32 0.00040 -0.00087 -0.00241
O33 -0.00002 -0.00069 0.00097
O34 0.00429 0.01136 0.00033
O35 0.00044 -0.00027 -0.00087
O36 -0.00081 0.00059 -0.00057
O37 0.00436 -0.00257 -0.01166
O38 -0.00020 0.00062 -0.00082
O39 -0.00077 0.00106 -0.00142
O40 -0.00140 -0.00051 -0.00130
O41 0.00213 0.00115 0.00210
O42 -0.00536 0.00347 -0.00029

O11 moved by 0.01500 -0.00002 0.00000; energy -89162.617447
V1 0.02724 -0.01570 -0.00995
V2 -0.01739 -0.00457 0.00311
V3 -0.00224 0.00021 0.00204
V4 -0.01178 -0.00333 0.00028
V5 0.02279 0.00026 -0.00566
V6 0.00038 0.00101 0.01047
V7 0.00043 0.00510 -0.00379
V8 0.00190 -0.00043 -0.00255
V9 -0.00021 0.00162 0.00041
V10 -0.00039 -0.00159 -0.00124
V11 -0.00053 0.00155 -0.00007
V12 -0.00021 0.00671 -0.00136
Sn1 -0.01519 -0.00645 -0.00469
Sn2 0.00144 -0.00092 0.00355
Nb1 -0.00062 -0.00073 0.00092
Nb2 0.00582 0.01220 -0.00128
Nb3 0.03170 -0.01609 -0.00439
Nb4 -0.00138 -0.00150 -0.00155
O1 -0.00563 0.00031 0.00008
O2 0.00137 -0.00576 0.00245
O3 -0.00234 0.00345 0.00528
O4 0.00049 -0.00116 -0.00200
O5 0.00488 -0.00930 -0.01091
O6 -0.00730 0.00482 0.00114
O7 0.00734 0.01191 -0.00506
O8 0.03550 0.00008 -0.01252
O9 -0.00209 -0.02764 0.02018
O10 -0.00007 -0.00047 -0.00074
O11 -0.13794 0.06674 0.02007
O12 -0.00239 0.00223 -0.00263
O13 -0.00065 0.00103 0.00000
O14 0.00170 -0.00009 0.00028
O15 0.00285 -0.00055 0.00018
O16 0.00122 -0.00147 0.00081
O17 0.01471 -0.00606 0.01068
O18 -0.00059 0.00057 0.00156
O19 0.00645 0.00172 -0.00281
O20 0.00151 0.00194 -0.00043
O21 0.00213 0.00008 -0.00067
O22 0.00172 -0.00038 -0.01048
O23 -0.00082 -0.00176 0.00067
O24 0.00007 -0.00044 0.00094
O25 -0.00021 0.00131 0.00132
O26 -0.00151 -0.00107 -0.00068
O27 0.03044 -0.00435 0.01197
O28 0.00401 -0.01204 -0.01322
O29 0.00076 -0.00004 0.00010
O30 0.00027 -0.00155 0.00309
O31 0.00077 -0.00030 -0.00061
O32 0.00084 -0.00127 -0.00074
O33 -0.00132 -0.00030 -0.00168
O34 -0.00036 0.00063 -0.00184
O35 0.00091 -0.00023 -0.00008
O36 -0.00127 0.00029 -0.00030
O37 -0.00056 -0.00116 -0.00001
O38 0.00190 0.00155 -0.00063
O39 0.00142 0.00063 -0.00146
O40 0.00241 -0.00283 -0.00039
O41 -0.00208 0.00313 0.00274
O42 -0.00027 0.00047 0.00206

O11 moved by -0.01500 0.00002 0.00000; energy -89162.617450
V1 -0.02823 0.01343 0.00960
V2 0.01673 0.00564 -0.00368
V3 0.00154 0.00086 -0.00033
V4 0.01227 0.00202 -0.00078
V5 -0.02474 -0.00044 0.00760
V6 -0.00141 -0.00195 -0.01061
V7 -0.00011 -0.00524 0.00669
V8 -0.00105 0.00108 0.00117
V9 0.00122 -0.00040 -0.00047
V10 -0.00123 0.00023 -0.00041
V11 0.00048 -0.00053 -0.00055
V12 -0.00084 -0.00712 0.00107
Sn1 0.01595 0.00534 0.00419
Sn2 -0.00072 0.00148 -0.00327
Nb1 0.00143 0.00077 -0.00097
Nb2 -0.00612 -0.01093 0.00269
Nb3 -0.03102 0.01523 0.00406
Nb4 0.00173 0.00162 0.00174
O1 0.00544 0.00024 -0.00030
O2 -0.00152 0.00615 -0.00375
O3 0.00300 -0.00419 -0.00549
O4 0.00014 0.00040 0.00003
O5 -0.00424 0.00858 0.01061
O6 0.00699 -0.00414 -0.00269
O7 -0.00638 -0.01145 0.00526
O8 -0.03504 0.00057 0.01285
O9 0.00213 0.02885 -0.02041
O10 0.00103 0.00268 0.00033
O11 0.13816 -0.06585 -0.02182
O12 0.00195 -0.00256 0.00215
O13 -0.00090 -0.00108 0.00023
O14 -0.00190 -0.00043 -0.00037
O15 -0.00243 0.00082 -0.00009
O16 -0.00101 0.00064 -0.00021
O17 -0.01554 0.00583 -0.01102
O18 0.00029 0.00015 -0.00124
O19 -0.00536 -0.00236 0.00218
O20 -0.00146 -0.00121 -0.00039
O21 -0.00312 0.00020 0.00078
O22 -0.00012 -0.00015 0.01007
O23 0.00043 0.00148 -0.00114
O24 0.00051 -0.00060 -0.00052
O25 -0.00051 -0.00032 0.00029
O26 0.00042 0.00054 0.00016
O27 -0.03021 0.00397 -0.01133
O28 -0.00432 0.01184 0.01266
O29 -0.00029 0.00045 -0.00007
O30 -0.00012 0.00074 -0.00285
O31 -0.00160 0.00023 0.00115
O32 -0.00072 0.00156 0.00123
O33 0.00151 -0.00034 0.00210
O34 0.00038 -0.00024 0.00300
O35 0.00128 -0.00077 -0.00031
O36 0.00077 0.00024 -0.00002
O37 -0.00043 -0.00026 0.00021
O38 -0.00175 -0.00066 0.00017
O39 -0.00206 -0.00003 0.00262
O40 -0.00234 0.00228 -0.00007
O41 0.00316 -0.00271 -0.00267
O42 -0.00012 -0.00016 0.00092

O11 moved by 0.00253 0.01479 -0.00001; energy -89162.616992
V1 -0.00629 0.03459 -0.00597
V2 -0.01576 0.00590 -0.00018
V3 -0.00688 -0.01173 0.00201
V4 0.00125 0.00677 0.00005
V5 0.00414 0.03563 0.01258
V6 -0.00022 -0.00312 -0.01941
V7 0.00336 -0.00828 0.01024
V8 0.00040 -0.00354 0.00356
V9 -0.00052 0.00337 0.00048
V10 -0.00138 -0.00019 0.00075
V11 -0.00022 -0.00240 0.00154
V12 -0.00006 -0.01582 0.00515
Sn1 -0.00050 0.00809 -0.00237
Sn2 0.00008 0.00318 -0.00397
Nb1 0.00054 0.00198 0.00298
Nb2 -0.01246 -0.03243 0.00070
Nb3 -0.03262 0.05091 -0.00290
Nb4 -0.00086 -0.00280 -0.00217
O1 0.00479 0.00282 -0.00060
O2 -0.00583 0.01048 -0.00342
O3 0.01786 0.02353 0.01939
O4 0.00008 0.00320 0.00196
O5 -0.00434 0.01148 0.01450
O6 0.00354 -0.01029 -0.01368
O7 0.03901 0.02061 -0.01176
O8 -0.01530 -0.00937 0.00108
O9 0.01194 0.05034 -0.02990
O10 0.00247 0.00904 -0.00149
O11 0.04055 -0.20813 0.02169
O12 0.00672 0.01373 -0.01103
O13 -0.00121 -0.00199 -0.00007
O14 -0.00082 -0.00232 -0.00540
O15 -0.00154 0.00145 -0.00051
O16 -0.00004 0.00020 -0.00138
O17 -0.00856 -0.00067 -0.00468
O18 -0.00001 0.00049 -0.00173
O19 0.00360 0.00003 -0.00163
O20 0.00050 -0.00390 0.00627
O21 -0.00329 0.00017 0.00199
O22 0.00307 -0.00847 -0.00269
O23 0.00080 0.00560 -0.00181
O24 0.00081 0.00126 -0.00155
O25 0.00020 -0.00179 0.00055
O26 -0.00026 0.00089 0.00003
O27 -0.02124 -0.01240 -0.00607
O28 -0.01072 0.02066 0.02476
O29 0.00045 0.00075 -0.00034
O30 0.00044 0.00194 -0.00257
O31 -0.00127 0.00035 0.00074
O32 -0.00089 0.00190 0.00006
O33 -0.00188 -0.00227 -0.00630
O34 0.00038 -0.00186 0.00359
O35 0.00118 -0.00082 -0.00051
O36 0.00029 -0.00077 -0.00003
O37 0.00003 0.00183 -0.00092
O38 0.00245 0.01024 -0.00374
O39 -0.00019 -0.00182 0.00150
O40 0.00050 0.00407 0.00048
O41 0.00374 -0.00062 0.00998
O42 -0.00002 0.00030 0.00215

O11 moved by -0.00253 -0.01479 0.00001; energy -89162.616961
V1 0.00381 -0.03687 0.00670
V2 0.01543 -0.00507 -0.00036
V3 0.00615 0.01297 -0.00028
V4 -0.00069 -0.00809 -0.00058
V5 -0.00596 -0.03575 -0.01149
V6 -0.00082 0.00204 0.01966
V7 -0.00304 0.00823 -0.00728
V8 0.00043 0.00422 -0.00499
V9 0.00149 -0.00214 -0.00061
V10 -0.00021 -0.00116 -0.00244
V11 0.00014 0.00346 -0.00223
V12 -0.00093 0.01550 -0.00547
Sn1 0.00111 -0.00905 0.00193
Sn2 0.00067 -0.00262 0.00421
Nb1 0.00026 -0.00197 -0.00300
Nb2 0.01222 0.03386 0.00064
Nb3 0.03709 -0.05615 0.00568
Nb4 0.00112 0.00280 0.00232
O1 -0.00513 -0.00228 0.00038
O2 0.00556 -0.00997 0.00211
O3 -0.01685 -0.02409 -0.01931
O4 0.00056 -0.00401 -0.00406
O5 0.00505 -0.01220 -0.01490
O6 -0.00393 0.01105 0.01230
O7 -0.03901 -0.02064 0.01224
O8 0.01695 0.00982 -0.00124
O9 -0.01219 -0.04988 0.03005
O10 -0.00152 -0.00687 0.00108
O11 -0.04321 0.21414 -0.02674
O12 -0.00708 -0.01382 0.01024
O13 -0.00034 0.00195 0.00030
O14 0.00060 0.00183 0.00531
O15 0.00198 -0.00121 0.00059
O16 0.00027 -0.00108 0.00202
O17 0.00801 0.00017 0.00461
O18 -0.00028 0.00022 0.00203
O19 -0.00258 -0.00082 0.00103
O20 -0.00048 0.00470 -0.00716
O21 0.00239 0.00012 -0.00192
O22 -0.00177 0.00799 0.00257
O23 -0.00120 -0.00589 0.00134
O24 -0.00024 -0.00232 0.00200
O25 -0.00093 0.00283 0.00109
O26 -0.00080 -0.00141 -0.00053
O27 0.02104 0.01270 0.00634
O28 0.01083 -0.02137 -0.02602
O29 0.00005 -0.00035 0.00039
O30 -0.00027 -0.00277 0.00296
O31 0.00045 -0.00043 -0.00018
O32 0.00102 -0.00162 0.00044
O33 0.00209 0.00166 0.00684
O34 -0.00037 0.00229 -0.00247
O35 0.00099 -0.00017 0.00012
O36 -0.00078 0.00130 -0.00026
O37 -0.00103 -0.00327 0.00113
O38 -0.00230 -0.00938 0.00330
O39 -0.00042 0.00242 -0.00042
O40 -0.00039 -0.00472 -0.00096
O41 -0.00262 0.00114 -0.00994
O42 -0.00037 0.00003 0.00087

O11 moved by 0.00291 0.00333 0.01433; energy -89162.616633
V1 -0.01011 0.01477 0.07174
V2 -0.00572 0.00498 0.00991
V3 0.00825 0.00746 0.00897
V4 0.00639 0.00189 0.00404
V5 -0.00297 0.01037 0.03375
V6 0.00080 -0.01452 0.00183
V7 0.00139 0.00445 0.01385
V8 -0.00427 0.01364 -0.01361
V9 0.00129 -0.00502 -0.01347
V10 -0.00192 0.00516 -0.02405
V11 -0.00012 0.00447 -0.01026
V12 0.00183 -0.01076 0.00700
Sn1 -0.00205 -0.00441 0.00321
Sn2 -0.00115 0.00001 -0.01444
Nb1 0.00032 0.00093 -0.00975
Nb2 -0.00162 -0.00359 -0.00017
Nb3 0.01666 -0.01714 0.04243
Nb4 -0.00856 -0.01086 -0.00344
O1 0.00023 0.00162 -0.00090
O2 -0.00337 0.00700 -0.01689
O3 0.01748 0.02186 0.01312
O4 0.00115 -0.00342 -0.00987
O5 -0.00923 0.02030 0.01675
O6 -0.00110 -0.01311 0.04485
O7 0.00184 0.00185 -0.00678
O8 -0.02084 -0.00441 -0.00219
O9 -0.00118 -0.00444 0.01047
O10 0.00085 0.00264 -0.00127
O11 0.00890 -0.01901 -0.25578
O12 -0.00919 -0.01457 -0.00169
O13 -0.00197 0.00021 0.00308
O14 -0.00018 -0.00074 0.00352
O15 -0.00223 -0.00040 -0.00098
O16 0.00137 -0.00514 0.00593
O17 0.02030 -0.01189 0.00694
O18 0.00035 -0.00101 0.00070
O19 -0.00002 -0.00156 -0.00947
O20 -0.00162 0.00456 -0.00984
O21 0.00000 0.00111 -0.00010
O22 -0.02841 0.00764 0.02073
O23 0.00040 0.00273 -0.00216
O24 -0.00176 -0.00884 0.00544
O25 -0.00221 0.00291 0.00430
O26 0.00290 0.00094 0.00310
O27 0.01273 -0.00636 0.00076
O28 -0.00154 0.00140 -0.02268
O29 -0.00003 -0.00039 0.00141
O30 0.00053 -0.00127 0.01017
O31 -0.00195 0.00014 0.00467
O32 -0.00098 0.00234 0.00400
O33 0.00789 -0.00984 0.03076
O34 -0.00017 0.00208 0.00724
O35 0.00431 -0.00081 0.00191
O36 0.00264 0.00182 0.00362
O37 -0.00127 -0.00527 0.00342
O38 0.00096 0.00384 -0.00265
O39 -0.00140 0.00126 0.00757
O40 -0.00002 0.00120 -0.00157
O41 0.00858 0.01711 0.01056
O42 -0.00116 0.00410 0.01223

O11 moved by -0.00291 -0.00333 -0.01433; energy -89162.616614
V1 0.00543 -0.01367 -0.06720
V2 0.00492 -0.00408 -0.01060
V3 -0.00908 -0.00636 -0.00748
V4 -0.00617 -0.00330 -0.00489
V5 0.00091 -0.00953 -0.03958
V6 -0.00179 0.01394 -0.00217
V7 -0.00113 -0.00460 -0.01125
V8 0.00521 -0.01328 0.01247
V9 -0.00039 0.00641 0.01368
V10 0.00024 -0.00653 0.02244
V11 0.00005 -0.00356 0.00976
V12 -0.00283 0.01010 -0.00706
Sn1 0.00283 0.00370 -0.00358
Sn2 0.00190 0.00061 0.01480
Nb1 0.00044 -0.00088 0.01003
Nb2 0.00110 0.00436 0.00172
Nb3 -0.01547 0.01475 -0.04258
Nb4 0.00911 0.01109 0.00344
O1 -0.00032 -0.00104 0.00066
O2 0.00329 -0.00677 0.01561
O3 -0.01644 -0.02220 -0.01316
O4 -0.00053 0.00271 0.00802
O5 0.00975 -0.02064 -0.01693
O6 0.00064 0.01344 -0.04539
O7 -0.00028 -0.00093 0.00680
O8 0.02234 0.00479 0.00187
O9 0.00133 0.00685 -0.01145
O10 0.00009 -0.00051 0.00093
O11 -0.00700 0.01558 0.25877
O12 0.00897 0.01440 0.00146
O13 0.00036 -0.00029 -0.00288
O14 -0.00006 0.00019 -0.00392
O15 0.00268 0.00068 0.00111
O16 -0.00116 0.00439 -0.00535
O17 -0.02135 0.01177 -0.00703
O18 -0.00067 0.00180 -0.00031
O19 0.00092 0.00076 0.00913
O20 0.00169 -0.00392 0.00936
O21 -0.00102 -0.00085 0.00023
O22 0.03146 -0.00851 -0.02180
O23 -0.00080 -0.00307 0.00176
O24 0.00235 0.00784 -0.00510
O25 0.00154 -0.00195 -0.00269
O26 -0.00406 -0.00148 -0.00367
O27 -0.01350 0.00623 -0.00072
O28 0.00132 -0.00147 0.02255
O29 0.00056 0.00081 -0.00139
O30 -0.00036 0.00052 -0.01019
O31 0.00113 -0.00020 -0.00417
O32 0.00109 -0.00204 -0.00360
O33 -0.00783 0.00939 -0.03137
O34 0.00020 -0.00176 -0.00615
O35 -0.00200 -0.00021 -0.00235
O36 -0.00315 -0.00131 -0.00398
O37 0.00030 0.00397 -0.00329
O38 -0.00073 -0.00270 0.00210
O39 0.00082 -0.00073 -0.00665
O40 0.00008 -0.00176 0.00111
O41 -0.00765 -0.01719 -0.01064
O42 0.00076 -0.00378 -0.00923

O12 moved by 0.01500 -0.00002 0.00000; energy -89162.616378
V1 0.00080 -0.00292 0.00813
V2 -0.00102 -0.00034 0.00192
V3 0.16284 0.06835 0.02846
V4 -0.01993 0.00754 0.00969
V5 0.00998 -0.02331 -0.00181
V6 -0.01049 -0.02545 0.00342
V7 -0.07355 0.02026 -0.00096
V8 0.00208 -0.00429 -0.02015
V9 0.00392 -0.00296 -0.00467
V10 0.00130 0.00184 -0.00340
V11 0.00523 -0.00076 0.00928
V12 -0.00358 0.00173 0.00326
Sn1 -0.00258 0.00335 -0.01244
Sn2 -0.00137 -0.00164 -0.00173
Nb1 0.00011 0.00022 0.00135
Nb2 -0.00025 0.00210 -0.02718
Nb3 0.00510 -0.01028 0.00190
Nb4 -0.00693 0.00014 -0.00450
O1 -0.00377 0.00027 0.00179
O2 0.00983 -0.00309 -0.02047
O3 -0.00428 -0.00455 0.00232
O4 -0.00706 0.02217 0.04522
O5 0.00088 -0.00151 -0.00012
O6 -0.00065 0.00061 0.00006
O7 -0.00058 0.00134 -0.00030
O8 0.00521 0.00022 0.00055
O9 0.00058 0.00530 0.00037
O10 0.00839 0.03800 -0.01556
O11 -0.00235 0.00781 -0.01059
O12 -0.28297 -0.09325 -0.05186
O13 0.00021 0.00006 0.00020
O14 0.00002 -0.00012 -0.00008
O15 0.07388 -0.00110 0.00330
O16 0.02065 -0.00679 -0.01918
O17 0.04798 0.02077 0.00156
O18 0.01311 -0.00059 0.02831
O19 0.03534 -0.02965 0.01398
O20 0.00058 0.00108 -0.00300
O21 0.00876 0.00049 -0.00015
O22 -0.00614 0.00340 0.00057
O23 0.00211 -0.01485 0.00017
O24 -0.00094 -0.00492 0.00317
O25 0.00095 0.00034 0.00056
O26 0.00588 0.00255 0.00100
O27 -0.00134 -0.00246 0.00088
O28 -0.00017 0.00417 0.00146
O29 -0.00599 0.00068 0.00105
O30 0.00058 -0.00203 0.00866
O31 -0.00047 -0.00109 0.00033
O32 0.00029 0.00009 -0.00027
O33 -0.00009 0.00230 0.00928
O34 -0.00055 0.00300 -0.00290
O35 -0.00102 -0.00036 0.00003
O36 -0.00070 0.00051 0.00073
O37 0.00004 -0.00022 -0.00092
O38 0.00057 0.00123 -0.00107
O39 -0.00072 0.00049 0.00210
O40 0.00668 0.00029 0.00308
O41 0.00629 0.01481 0.00153
O42 -0.00066 0.00102 0.00360

O12 moved by -0.01500 0.00002 0.00000; energy -89162.616448
V1 -0.00223 0.00016 -0.00912
V2 0.00057 0.00124 -0.00253
V3 -0.14699 -0.05758 -0.02333
V4 0.02073 -0.00872 -0.01002
V5 -0.01220 0.02189 0.00313
V6 0.00934 0.02417 -0.00352
V7 0.07224 -0.01951 0.00446
V8 -0.00135 0.00491 0.01871
V9 -0.00297 0.00423 0.00454
V10 -0.00295 -0.00321 0.00164
V11 -0.00506 0.00174 -0.01003
V12 0.00258 -0.00224 -0.00360
Sn1 0.00327 -0.00424 0.01189
Sn2 0.00212 0.00223 0.00194
Nb1 0.00069 -0.00019 -0.00139
Nb2 -0.00010 -0.00079 0.02811
Nb3 -0.00389 0.00985 -0.00246
Nb4 0.00715 -0.00011 0.00463
O1 0.00351 0.00028 -0.00197
O2 -0.01000 0.00342 0.01964
O3 0.00496 0.00370 -0.00256
O4 0.00694 -0.02261 -0.04591
O5 -0.00023 0.00084 -0.00015
O6 0.00032 0.00000 -0.00143
O7 0.00141 -0.00077 0.00047
O8 -0.00371 0.00025 -0.00063
O9 -0.00066 -0.00389 -0.00070
O10 -0.00756 -0.03542 0.01485
O11 0.00202 -0.00696 0.01092
O12 0.26972 0.08320 0.04680
O13 -0.00179 -0.00011 0.00003
O14 -0.00025 -0.00037 -0.00003
O15 -0.07426 0.00137 -0.00322
O16 -0.02015 0.00588 0.01944
O17 -0.04936 -0.02170 -0.00176
O18 -0.01360 0.00144 -0.02852
O19 -0.03393 0.02823 -0.01414
O20 -0.00058 -0.00034 0.00219
O21 -0.00967 -0.00020 0.00025
O22 0.00733 -0.00370 -0.00096
O23 -0.00230 0.01468 -0.00072
O24 0.00154 0.00392 -0.00275
O25 -0.00165 0.00062 0.00104
O26 -0.00701 -0.00309 -0.00150
O27 0.00094 0.00241 -0.00061
O28 -0.00011 -0.00417 -0.00200
O29 0.00638 -0.00025 -0.00089
O30 -0.00039 0.00116 -0.00837
O31 -0.00036 0.00102 0.00024
O32 -0.00018 0.00021 0.00080
O33 0.00035 -0.00277 -0.00899
O34 0.00057 -0.00259 0.00406
O35 0.00325 -0.00064 -0.00042
O36 0.00020 0.00004 -0.00100
O37 -0.00104 -0.00121 0.00113
O38 -0.00039 -0.00025 0.00060
O39 0.00012 0.00009 -0.00101
O40 -0.00656 -0.00089 -0.00349
O41 -0.00501 -0.01397 -0.00134
O42 0.00027 -0.00068 -0.00053

O12 moved by 0.00253 0.01479 -0.00001; energy -89162.616538
V1 -0.00315 0.00638 0.00614
V2 -0.00113 -0.00289 0.00241
V3 0.07842 0.07769 0.03059
V4 0.00204 0.00542 0.00575
V5 0.00412 0.03799 -0.00267
V6 -0.00936 -0.03543 0.00177
V7 -0.02091 0.03059 0.00659
V8 -0.00231 0.00889 -0.00646
V9 0.00290 -0.00354 -0.00602
V10 0.00005 -0.00033 -0.00098
V11 0.00145 0.00322 0.00017
V12 -0.00150 -0.00131 -0.00230
Sn1 -0.00076 0.00367 -0.00532
Sn2 -0.00036 -0.00020 -0.00293
Nb1 0.00007 -0.00006 0.00084
Nb2 -0.00131 0.00145 -0.02232
Nb3 0.00407 -0.01410 0.00643
Nb4 -0.01358 -0.02004 0.00541
O1 -0.00237 0.00046 0.00205
O2 0.00175 -0.00492 0.00184
O3 -0.00204 -0.00451 0.00113
O4 0.01068 0.01981 0.03659
O5 0.00119 -0.00237 0.00050
O6 -0.00018 0.00027 -0.00136
O7 0.00085 0.00187 -0.00037
O8 0.00274 -0.00061 -0.00022
O9 0.00099 0.00651 -0.00107
O10 0.01503 0.04369 -0.01427
O11 0.00175 0.01478 -0.01986
O12 -0.13598 -0.23887 -0.04988
O13 -0.00035 0.00028 0.00024
O14 -0.00014 -0.00006 -0.00016
O15 0.03503 0.00028 -0.00185
O16 0.00267 -0.00788 -0.00446
O17 0.03139 0.00381 -0.00088
O18 -0.00162 -0.00288 -0.00386
O19 0.00147 -0.01852 0.00105
O20 -0.00096 0.00367 -0.00403
O21 0.00659 0.00232 -0.00062
O22 -0.02048 0.02054 0.00543
O23 -0.00988 0.02315 -0.00437
O24 -0.00024 -0.00236 0.00153
O25 -0.00129 0.00292 0.00194
O26 0.00147 -0.00033 0.00066
O27 -0.00194 -0.00126 -0.00010
O28 -0.00021 0.00516 0.00101
O29 -0.00137 -0.00052 -0.00028
O30 0.00088 -0.00251 0.00662
O31 -0.00106 -0.00118 0.00136
O32 -0.00028 0.00064 0.00193
O33 0.00369 -0.00090 0.01666
O34 -0.00051 0.00370 -0.00210
O35 0.00023 -0.00031 -0.00010
O36 0.00010 0.00088 0.00089
O37 -0.00051 -0.00151 -0.00020
O38 0.00084 0.00329 -0.00059
O39 -0.00076 0.00066 0.00198
O40 0.00437 -0.00100 0.00289
O41 0.02010 0.03528 0.00565
O42 -0.00041 0.00115 0.00155

O12 moved by -0.00253 -0.01479 0.00001; energy -89162.616510
V1 0.00189 -0.00954 -0.00716
V2 0.00072 0.00385 -0.00309
V3 -0.07210 -0.07506 -0.02757
V4 -0.00175 -0.00703 -0.00637
V5 -0.00808 -0.04665 0.00292
V6 0.00824 0.03472 -0.00189
V7 0.01955 -0.03081 -0.00382
V8 0.00318 -0.00858 0.00487
V9 -0.00195 0.00480 0.00607
V10 -0.00168 -0.00099 -0.00069
V11 -0.00145 -0.00223 -0.00095
V12 0.00049 0.00093 0.00213
Sn1 0.00140 -0.00469 0.00492
Sn2 0.00110 0.00073 0.00323
Nb1 0.00072 0.00015 -0.00081
Nb2 0.00104 -0.00008 0.02358
Nb3 -0.00291 0.01394 -0.00731
Nb4 0.01414 0.02048 -0.00532
O1 0.00210 0.00009 -0.00226
O2 -0.00169 0.00524 -0.00346
O3 0.00273 0.00374 -0.00139
O4 -0.00987 -0.02021 -0.03758
O5 -0.00055 0.00173 -0.00081
O6 -0.00016 0.00040 0.00000
O7 -0.00009 -0.00132 0.00056
O8 -0.00125 0.00119 0.00009
O9 -0.00111 -0.00529 0.00082
O10 -0.01382 -0.04113 0.01371
O11 -0.00223 -0.01443 0.02090
O12 0.13150 0.24601 0.04858
O13 -0.00123 -0.00033 -0.00002
O14 -0.00009 -0.00045 0.00002
O15 -0.03384 0.00014 0.00202
O16 -0.00267 0.00710 0.00526
O17 -0.03246 -0.00409 0.00081
O18 0.00143 0.00368 0.00456
O19 -0.00070 0.01774 -0.00167
O20 0.00100 -0.00294 0.00330
O21 -0.00749 -0.00208 0.00073
O22 0.02282 -0.02154 -0.00595
O23 0.00936 -0.02346 0.00404
O24 0.00082 0.00130 -0.00111
O25 0.00060 -0.00191 -0.00035
O26 -0.00257 -0.00016 -0.00117
O27 0.00162 0.00126 0.00040
O28 -0.00009 -0.00525 -0.00141
O29 0.00181 0.00095 0.00039
O30 -0.00071 0.00171 -0.00638
O31 0.00024 0.00118 -0.00082
O32 0.00039 -0.00034 -0.00145
O33 -0.00359 0.00045 -0.01672
O34 0.00053 -0.00333 0.00314
O35 0.00200 -0.00070 -0.00030
O36 -0.00060 -0.00035 -0.00122
O37 -0.00049 0.00005 0.00041
O38 -0.00068 -0.00241 0.00012
O39 0.00015 -0.00009 -0.00095
O40 -0.00424 0.00038 -0.00336
O41 -0.01945 -0.03559 -0.00564
O42 0.00003 -0.00087 0.00140

O12 moved by 0.00291 0.00333 0.01433; energy -89162.617190
V1 0.00010 0.00428 -0.00213
V2 -0.00052 -0.00057 0.00038
V3 0.06533 0.04984 0.05924
V4 -0.00224 0.00469 0.01180
V5 0.00203 0.00155 0.02551
V6 -0.00512 -0.01737 0.00363
V7 -0.02080 0.01265 0.01909
V8 -0.00174 0.00056 -0.01413
V9 0.00229 -0.00362 -0.00639
V10 0.00038 0.00161 -0.00323
V11 0.00423 0.00177 -0.00178
V12 -0.00112 -0.00233 -0.00495
Sn1 -0.00162 0.00280 -0.00899
Sn2 -0.00037 -0.00178 -0.00245
Nb1 0.00052 0.00145 -0.00228
Nb2 -0.00116 0.00026 -0.01997
Nb3 0.00261 -0.00488 0.00135
Nb4 -0.00670 -0.00789 0.00350
O1 -0.00211 0.00060 0.00168
O2 -0.00789 0.00196 0.00811
O3 -0.00089 -0.00252 0.00238
O4 0.01960 0.02468 0.02639
O5 0.00066 -0.00124 0.00205
O6 0.00000 -0.00051 0.00154
O7 -0.00043 0.00088 0.00007
O8 0.00206 -0.00092 0.00062
O9 0.00028 0.00367 0.00064
O10 0.00097 0.01798 -0.01043
O11 -0.00232 -0.00530 -0.00465
O12 -0.12228 -0.10872 -0.13033
O13 -0.00058 -0.00009 0.00035
O14 -0.00031 0.00023 0.00200
O15 0.02580 -0.00040 -0.00052
O16 -0.00522 -0.00193 -0.00307
O17 0.01769 0.00341 -0.00405
O18 0.01231 -0.00261 0.01490
O19 0.02358 -0.02006 0.00392
O20 -0.00024 0.00160 -0.00326
O21 0.00308 0.00107 -0.00062
O22 -0.01005 0.01043 -0.00070
O23 -0.00195 0.00806 -0.00490
O24 -0.00068 -0.00456 0.00272
O25 -0.00031 0.00109 -0.00055
O26 0.00303 0.00187 0.00146
O27 -0.00065 -0.00165 0.00078
O28 0.00013 0.00237 -0.00195
O29 -0.00478 0.00080 0.00396
O30 0.00069 -0.00173 0.00782
O31 -0.00068 0.00066 0.00150
O32 -0.00058 0.00129 0.00420
O33 0.00448 0.00690 0.01264
O34 -0.00039 0.00238 -0.00110
O35 0.00037 -0.00051 0.00022
O36 0.00054 0.00109 0.00105
O37 -0.00098 -0.00384 0.00111
O38 0.00052 0.00184 -0.00023
O39 -0.00065 0.00051 0.00316
O40 0.00312 0.00007 0.00262
O41 0.00925 0.01789 -0.00080
O42 -0.00028 0.00023 0.00107

O12 moved by -0.00291 -0.00333 -0.01433; energy -89162.617203
V1 -0.00141 -0.00725 0.00112
V2 0.00007 0.00151 -0.00098
V3 -0.06268 -0.04703 -0.05784
V4 0.00266 -0.00606 -0.01233
V5 -0.00396 -0.00246 -0.02409
V6 0.00409 0.01656 -0.00378
V7 0.02062 -0.01286 -0.01637
V8 0.00261 -0.00010 0.01274
V9 -0.00137 0.00497 0.00643
V10 -0.00202 -0.00298 0.00153
V11 -0.00432 -0.00076 0.00096
V12 0.00011 0.00191 0.00476
Sn1 0.00227 -0.00377 0.00854
Sn2 0.00112 0.00238 0.00270
Nb1 0.00028 -0.00143 0.00229
Nb2 0.00084 0.00103 0.02123
Nb3 -0.00142 0.00462 -0.00203
Nb4 0.00712 0.00811 -0.00343
O1 0.00187 -0.00004 -0.00189
O2 0.00761 -0.00158 -0.00933
O3 0.00158 0.00174 -0.00264
O4 -0.01824 -0.02463 -0.02766
O5 -0.00002 0.00059 -0.00237
O6 -0.00034 0.00115 -0.00294
O7 0.00122 -0.00033 0.00010
O8 -0.00057 0.00146 -0.00072
O9 -0.00038 -0.00234 -0.00094
O10 -0.00019 -0.01595 0.01002
O11 0.00189 0.00587 0.00525
O12 0.11851 0.10721 0.13006
O13 -0.00100 0.00003 -0.00012
O14 0.00008 -0.00074 -0.00216
O15 -0.02498 0.00070 0.00064
O16 0.00535 0.00114 0.00386
O17 -0.01829 -0.00374 0.00401
O18 -0.01287 0.00350 -0.01468
O19 -0.02238 0.01911 -0.00449
O20 0.00026 -0.00086 0.00248
O21 -0.00408 -0.00081 0.00074
O22 0.01178 -0.01097 0.00042
O23 0.00162 -0.00852 0.00444
O24 0.00128 0.00355 -0.00231
O25 -0.00040 -0.00010 0.00219
O26 -0.00416 -0.00241 -0.00198
O27 0.00029 0.00161 -0.00050
O28 -0.00042 -0.00244 0.00145
O29 0.00537 -0.00037 -0.00405
O30 -0.00052 0.00092 -0.00761
O31 -0.00013 -0.00074 -0.00096
O32 0.00070 -0.00101 -0.00376
O33 -0.00453 -0.00770 -0.01282
O34 0.00041 -0.00202 0.00228
O35 0.00185 -0.00049 -0.00060
O36 -0.00106 -0.00056 -0.00135
O37 -0.00001 0.00245 -0.00091
O38 -0.00035 -0.00091 -0.00025
O39 0.00005 0.00006 -0.00212
O40 -0.00303 -0.00069 -0.00309
O41 -0.00828 -0.01762 0.00087
O42 -0.00012 0.00009 0.00197

O13 moved by 0.01500 -0.00002 0.00000; energy -89162.616335
V1 0.00380 -0.00517 0.00702
V2 -0.00030 0.00133 -0.02633
V3 -0.00086 0.00020 0.00299
V4 0.00333 -0.00486 -0.00290
V5 -0.00281 -0.00124 0.00039
V6 0.00011 -0.00347 0.01242
V7 0.00234 0.00247 0.00017
V8 -0.00217 0.00395 -0.00505
V9 -0.02979 0.00308 0.00338
V10 -0.04696 0.00565 -0.00097
V11 -0.00928 -0.02066 0.00315
V12 0.00284 -0.00798 0.00145
Sn1 -0.00097 0.00167 -0.00982
Sn2 0.01659 0.01258 0.00219
Nb1 0.10398 0.05039 0.01791
Nb2 -0.00033 0.00107 0.00292
Nb3 -0.00196 0.00454 0.00773
Nb4 0.00550 -0.00518 -0.02214
O1 -0.00124 0.00110 -0.00039
O2 -0.00035 0.00066 -0.00062
O3 0.00336 -0.00040 0.00029
O4 0.00038 -0.00037 -0.00144
O5 -0.00366 0.00815 -0.00811
O6 0.01195 -0.00393 -0.03007
O7 -0.00415 0.00057 0.00240
O8 -0.00430 -0.00300 0.00099
O9 0.00010 0.00018 -0.00113
O10 0.00184 0.00253 -0.00098
O11 -0.00013 -0.00014 -0.00087
O12 0.00082 0.00013 -0.00027
O13 -0.28468 -0.08676 -0.04295
O14 -0.00401 0.01582 0.04466
O15 -0.00159 0.00030 -0.00009
O16 -0.00076 0.00216 -0.00447
O17 -0.00054 -0.00027 0.00022
O18 -0.00057 0.00048 0.00106
O19 -0.00025 0.00029 0.00049
O20 -0.00003 -0.00076 0.00720
O21 -0.00561 -0.00010 -0.00098
O22 0.00174 -0.00057 -0.00074
O23 -0.00186 -0.00517 0.00313
O24 -0.00144 -0.01480 0.00230
O25 -0.00174 0.00549 0.01105
O26 -0.00175 0.00195 0.00006
O27 0.00494 -0.00004 0.00211
O28 0.00056 -0.00133 -0.00425
O29 0.00791 0.00007 -0.00008
O30 0.00098 0.00008 -0.00150
O31 0.00212 0.00302 0.00077
O32 -0.00036 0.00179 0.00262
O33 0.00154 0.00029 0.00054
O34 0.02137 -0.00693 -0.01803
O35 0.09454 0.00156 0.00095
O36 0.05841 0.02477 0.00381
O37 0.00445 0.03683 -0.01880
O38 0.00105 0.00563 0.00032
O39 0.02934 -0.02249 0.01186
O40 -0.00049 -0.00172 0.00031
O41 0.00605 0.00263 0.00037
O42 0.02303 -0.00608 0.04371

O13 moved by -0.01500 0.00002 0.00000; energy -89162.616321
V1 -0.00495 0.00207 -0.00831
V2 -0.00011 -0.00037 0.02617
V3 0.00008 0.00090 -0.00130
V4 -0.00293 0.00369 0.00251
V5 0.00105 0.00100 0.00117
V6 -0.00140 0.00253 -0.01254
V7 -0.00201 -0.00256 0.00264
V8 0.00311 -0.00322 0.00373
V9 0.03067 -0.00187 -0.00345
V10 0.04875 -0.00906 -0.00165
V11 0.00945 0.02226 -0.00381
V12 -0.00396 0.00790 -0.00179
Sn1 0.00155 -0.00270 0.00937
Sn2 -0.01551 -0.01035 -0.00174
Nb1 -0.11581 -0.05816 -0.02022
Nb2 0.00003 0.00024 -0.00147
Nb3 0.00312 -0.00472 -0.00830
Nb4 -0.00489 0.00504 0.02241
O1 0.00097 -0.00059 0.00017
O2 0.00021 -0.00030 -0.00065
O3 -0.00267 -0.00032 -0.00054
O4 0.00026 -0.00042 -0.00057
O5 0.00429 -0.00924 0.00830
O6 -0.01230 0.00462 0.02817
O7 0.00502 -0.00002 -0.00227
O8 0.00583 0.00358 -0.00104
O9 -0.00021 0.00105 0.00081
O10 -0.00085 -0.00029 0.00059
O11 -0.00036 0.00078 0.00140
O12 -0.00118 -0.00043 -0.00017
O13 0.29066 0.09571 0.04614
O14 0.00420 -0.01651 -0.04590
O15 0.00204 -0.00005 0.00019
O16 0.00099 -0.00304 0.00516
O17 -0.00016 -0.00015 -0.00038
O18 0.00027 0.00022 -0.00078
O19 0.00127 -0.00110 -0.00106
O20 0.00001 0.00158 -0.00807
O21 0.00480 0.00038 0.00096
O22 -0.00013 0.00014 0.00028
O23 0.00144 0.00484 -0.00359
O24 0.00180 0.01342 -0.00176
O25 0.00090 -0.00467 -0.00993
O26 0.00058 -0.00262 -0.00061
O27 -0.00534 0.00003 -0.00187
O28 -0.00083 0.00124 0.00365
O29 -0.00743 0.00027 0.00013
O30 -0.00081 -0.00091 0.00168
O31 -0.00264 -0.00351 -0.00032
O32 0.00051 -0.00157 -0.00225
O33 -0.00140 -0.00087 -0.00042
O34 -0.02163 0.00748 0.01956
O35 -0.09203 -0.00256 -0.00134
O36 -0.05826 -0.02370 -0.00408
O37 -0.00537 -0.03898 0.01954
O38 -0.00092 -0.00488 -0.00075
O39 -0.03023 0.02361 -0.01113
O40 0.00061 0.00113 -0.00076
O41 -0.00502 -0.00220 -0.00025
O42 -0.02311 0.00622 -0.03973

O13 moved by 0.00253 0.01479 -0.00001; energy -89162.616018
V1 -0.00393 0.00848 0.00711
V2 -0.00205 -0.00057 -0.02327
V3 -0.00030 -0.00068 0.00298
V4 0.00407 -0.00772 -0.00730
V5 -0.00158 0.00036 -0.00066
V6 -0.00065 0.00085 0.00050
V7 0.00056 -0.00180 0.00353
V8 -0.00115 -0.01567 0.00593
V9 -0.00995 -0.00227 -0.00212
V10 -0.01724 0.04654 0.00602
V11 -0.01177 -0.03244 0.00119
V12 0.00388 -0.01868 0.00594
Sn1 0.00089 0.00330 -0.00100
Sn2 0.02864 0.13001 0.01722
Nb1 0.07317 0.06558 0.01810
Nb2 -0.00105 -0.00381 0.00232
Nb3 0.00078 -0.00043 -0.00335
Nb4 -0.00293 0.01214 -0.00241
O1 0.00222 0.00245 -0.00030
O2 -0.00012 0.00045 -0.00347
O3 0.00103 -0.00095 -0.00055
O4 0.00025 -0.00019 -0.00160
O5 -0.00162 0.02366 -0.02764
O6 0.00086 -0.00744 0.00434
O7 -0.00186 0.00080 0.00273
O8 -0.00140 -0.00372 -0.00016
O9 0.00042 0.00348 -0.00005
O10 0.00060 0.00155 -0.00105
O11 0.00083 -0.00193 0.00064
O12 0.00007 0.00018 -0.00037
O13 -0.13918 -0.31205 -0.05096
O14 0.00504 0.01428 0.03841
O15 -0.00056 0.00044 -0.00016
O16 -0.00033 0.00249 -0.00297
O17 0.00120 0.00125 0.00072
O18 -0.00064 0.00122 -0.00123
O19 -0.00078 0.00108 0.00074
O20 0.00072 -0.00274 0.00561
O21 -0.00106 -0.00112 -0.00066
O22 0.00008 -0.00049 0.00010
O23 -0.00025 -0.00043 0.00033
O24 -0.01102 0.02058 -0.00327
O25 0.00368 0.00678 0.02622
O26 0.00340 0.00797 0.00106
O27 0.00233 -0.00171 0.00229
O28 -0.00031 0.00011 0.00090
O29 0.00187 0.00333 -0.00064
O30 -0.00126 0.00350 -0.00206
O31 -0.00561 0.02149 0.00488
O32 -0.00075 0.00355 0.00365
O33 -0.00173 0.00424 0.00131
O34 0.00206 -0.00869 -0.00217
O35 0.03346 -0.00093 -0.00035
O36 0.04358 0.01014 0.00201
O37 0.01046 0.03629 -0.01393
O38 0.00186 0.00872 -0.00198
O39 -0.00193 -0.01286 -0.00100
O40 -0.00198 -0.00045 -0.00095
O41 0.00126 -0.00113 0.00027
O42 -0.00427 -0.00641 -0.00943

O13 moved by -0.00253 -0.01479 0.00001; energy -89162.616092
V1 0.00258 -0.01125 -0.00825
V2 0.00158 0.00147 0.02283
V3 -0.00047 0.00173 -0.00126
V4 -0.00360 0.00642 0.00672
V5 -0.00019 -0.00057 0.00218
V6 -0.00046 -0.00182 -0.00057
V7 -0.00027 0.00163 -0.00070
V8 0.00205 0.01622 -0.00720
V9 0.01090 0.00367 0.00215
V10 0.01720 -0.04768 -0.00777
V11 0.01172 0.03346 -0.00187
V12 -0.00489 0.01820 -0.00610
Sn1 -0.00025 -0.00422 0.00047
Sn2 -0.02402 -0.11422 -0.01450
Nb1 -0.07773 -0.06621 -0.01878
Nb2 0.00071 0.00506 -0.00086
Nb3 0.00041 0.00014 0.00256
Nb4 0.00331 -0.01189 0.00273
O1 -0.00239 -0.00191 0.00007
O2 0.00000 -0.00011 0.00214
O3 -0.00031 0.00018 0.00031
O4 0.00039 -0.00059 -0.00041
O5 0.00226 -0.02397 0.02673
O6 -0.00143 0.00812 -0.00539
O7 0.00274 -0.00025 -0.00258
O8 0.00289 0.00423 0.00010
O9 -0.00052 -0.00216 -0.00027
O10 0.00038 0.00072 0.00064
O11 -0.00129 0.00251 -0.00007
O12 -0.00043 -0.00048 -0.00007
O13 0.13833 0.29780 0.05006
O14 -0.00536 -0.01489 -0.03915
O15 0.00102 -0.00018 0.00026
O16 0.00056 -0.00332 0.00367
O17 -0.00185 -0.00163 -0.00085
O18 0.00035 -0.00049 0.00154
O19 0.00177 -0.00186 -0.00127
O20 -0.00072 0.00348 -0.00643
O21 0.00012 0.00139 0.00072
O22 0.00149 0.00005 -0.00055
O23 -0.00013 0.00019 -0.00082
O24 0.01186 -0.02201 0.00369
O25 -0.00429 -0.00582 -0.02422
O26 -0.00452 -0.00866 -0.00162
O27 -0.00276 0.00170 -0.00200
O28 0.00002 -0.00018 -0.00138
O29 -0.00142 -0.00291 0.00068
O30 0.00143 -0.00432 0.00223
O31 0.00452 -0.02134 -0.00428
O32 0.00088 -0.00326 -0.00321
O33 0.00186 -0.00480 -0.00119
O34 -0.00196 0.00903 0.00329
O35 -0.03216 -0.00038 -0.00011
O36 -0.04351 -0.00965 -0.00232
O37 -0.01163 -0.03802 0.01425
O38 -0.00168 -0.00778 0.00149
O39 0.00146 0.01335 0.00204
O40 0.00201 -0.00018 0.00048
O41 -0.00023 0.00148 -0.00016
O42 0.00369 0.00677 0.01214

O13 moved by 0.00291 0.00333 0.01433; energy -89162.617251
V1 0.00079 0.00478 -0.00538
V2 -0.00086 0.00024 -0.02024
V3 -0.00058 0.00146 -0.00054
V4 0.00390 -0.00788 -0.00846
V5 -0.00173 -0.00173 -0.00139
V6 0.00428 0.00072 -0.00503
V7 0.00093 0.00188 -0.00093
V8 -0.00050 -0.00472 0.00356
V9 -0.00678 0.00011 0.00696
V10 -0.01556 0.01568 0.02105
V11 -0.00547 -0.01453 0.00314
V12 0.00033 -0.00299 0.00016
Sn1 -0.00106 0.00208 -0.00614
Sn2 0.01034 0.04244 0.01654
Nb1 0.05653 0.03792 0.03749
Nb2 0.00014 -0.00033 0.00110
Nb3 0.00137 -0.00318 -0.00897
Nb4 -0.00119 0.00311 -0.01663
O1 -0.00112 0.00077 0.00006
O2 0.00037 -0.00104 0.00254
O3 0.00035 -0.00169 0.00048
O4 0.00010 0.00016 0.00077
O5 -0.00058 -0.00448 -0.00236
O6 -0.01339 0.00404 0.01560
O7 -0.00153 0.00081 0.00229
O8 0.00009 -0.00177 0.00180
O9 0.00013 0.00154 0.00021
O10 0.00043 -0.00160 0.00076
O11 -0.00009 -0.00042 0.00322
O12 0.00011 0.00008 -0.00007
O13 -0.11890 -0.12486 -0.11899
O14 0.01210 0.01624 0.02551
O15 -0.00010 0.00007 0.00022
O16 -0.00047 0.00136 -0.00220
O17 0.00145 0.00132 0.00103
O18 -0.00019 0.00012 -0.00121
O19 -0.00047 0.00065 0.00252
O20 0.00027 -0.00136 0.00789
O21 -0.00657 0.00005 0.00446
O22 -0.00010 0.00029 0.00046
O23 -0.00149 -0.00505 0.00287
O24 -0.00264 0.00635 -0.00354
O25 0.00375 0.01233 0.02331
O26 0.00046 0.00327 -0.00035
O27 0.00137 -0.00015 0.00247
O28 -0.00108 0.00187 0.00699
O29 0.00160 0.00148 -0.00059
O30 -0.00039 0.00122 -0.00255
O31 -0.00328 0.00924 0.00038
O32 0.00007 0.00080 -0.00015
O33 -0.00019 0.00138 -0.00064
O34 -0.00453 -0.00199 -0.00131
O35 0.02500 -0.00062 0.00147
O36 0.02164 0.00605 -0.00377
O37 -0.00007 0.01634 -0.01124
O38 0.00059 0.00340 0.00097
O39 0.01472 -0.01299 0.00092
O40 0.00031 -0.00082 0.00040
O41 0.00353 0.00224 0.00154
O42 0.02393 -0.00968 0.02149

O13 moved by -0.00291 -0.00333 -0.01433; energy -89162.617254
V1 -0.00211 -0.00770 0.00421
V2 0.00041 0.00072 0.01980
V3 -0.00020 -0.00037 0.00226
V4 -0.00338 0.00647 0.00783
V5 -0.00004 0.00149 0.00295
V6 -0.00528 -0.00167 0.00497
V7 -0.00062 -0.00202 0.00378
V8 0.00138 0.00521 -0.00473
V9 0.00781 0.00124 -0.00698
V10 0.01415 -0.01686 -0.02248
V11 0.00543 0.01551 -0.00373
V12 -0.00137 0.00263 -0.00042
Sn1 0.00171 -0.00305 0.00561
Sn2 -0.00936 -0.04029 -0.01687
Nb1 -0.05751 -0.03856 -0.03662
Nb2 -0.00046 0.00160 0.00030
Nb3 -0.00018 0.00293 0.00821
Nb4 0.00157 -0.00292 0.01683
O1 0.00092 -0.00023 -0.00028
O2 -0.00050 0.00139 -0.00382
O3 0.00037 0.00094 -0.00071
O4 0.00054 -0.00093 -0.00277
O5 0.00124 0.00385 0.00209
O6 0.01332 -0.00346 -0.01719
O7 0.00238 -0.00027 -0.00212
O8 0.00141 0.00230 -0.00188
O9 -0.00024 -0.00027 -0.00050
O10 0.00054 0.00380 -0.00115
O11 -0.00038 0.00102 -0.00265
O12 -0.00048 -0.00037 -0.00037
O13 0.11856 0.12422 0.11867
O14 -0.01276 -0.01722 -0.02619
O15 0.00056 0.00018 -0.00012
O16 0.00067 -0.00216 0.00279
O17 -0.00208 -0.00168 -0.00117
O18 -0.00009 0.00058 0.00144
O19 0.00144 -0.00140 -0.00304
O20 -0.00027 0.00210 -0.00869
O21 0.00549 0.00020 -0.00425
O22 0.00167 -0.00071 -0.00092
O23 0.00109 0.00474 -0.00332
O24 0.00320 -0.00730 0.00397
O25 -0.00430 -0.01099 -0.02119
O26 -0.00155 -0.00384 -0.00018
O27 -0.00175 0.00014 -0.00218
O28 0.00078 -0.00192 -0.00745
O29 -0.00110 -0.00107 0.00061
O30 0.00056 -0.00204 0.00276
O31 0.00241 -0.00930 0.00015
O32 0.00007 -0.00053 0.00058
O33 0.00033 -0.00193 0.00072
O34 0.00457 0.00235 0.00237
O35 -0.02307 -0.00042 -0.00197
O36 -0.02224 -0.00559 0.00337
O37 -0.00083 -0.01769 0.01147
O38 -0.00043 -0.00256 -0.00143
O39 -0.01543 0.01366 0.00018
O40 -0.00024 0.00022 -0.00085
O41 -0.00247 -0.00184 -0.00141
O42 -0.02382 0.00968 -0.01831

O14 moved by 0.01500 -0.00002 0.00000; energy -89162.617693
V1 -0.00664 -0.00470 -0.00112
V2 0.03099 -0.00008 0.02590
V3 -0.00033 0.00052 0.00256
V4 0.00214 -0.00400 0.00144
V5 -0.00146 -0.00015 0.00181
V6 -0.00005 -0.00102 0.00424
V7 0.00039 -0.00071 0.00326
V8 -0.00025 0.00094 -0.00134
V9 -0.00161 0.00382 0.00192
V10 -0.02000 -0.00186 -0.00320
V11 -0.00197 -0.00479 0.00164
V12 0.00205 0.00206 -0.00313
Sn1 0.00295 0.00255 -0.00415
Sn2 0.00012 0.00022 0.00047
Nb1 0.04049 -0.03291 -0.07563
Nb2 -0.00361 0.00181 -0.00052
Nb3 -0.01396 -0.00492 -0.00076
Nb4 -0.00060 0.00247 0.00518
O1 0.00191 -0.00310 -0.00066
O2 -0.00003 0.00142 -0.00197
O3 0.00215 -0.00042 0.00024
O4 0.00049 -0.00072 -0.00174
O5 0.00004 -0.00020 0.00097
O6 0.00460 0.00079 0.00320
O7 0.00939 -0.00280 -0.02046
O8 0.00207 0.01295 -0.00676
O9 0.00116 0.00209 -0.00033
O10 0.00069 0.00183 -0.00089
O11 0.00156 -0.00071 0.00008
O12 -0.00005 -0.00020 -0.00044
O13 -0.00497 0.00595 0.01259
O14 -0.10555 0.03043 0.06290
O15 -0.00041 0.00022 -0.00021
O16 -0.00066 0.00097 -0.00233
O17 0.00023 0.00029 -0.00049
O18 -0.00005 0.00034 -0.00045
O19 -0.00004 -0.00038 -0.00030
O20 -0.00092 0.00474 -0.00846
O21 -0.00145 0.00014 -0.00045
O22 0.00068 -0.00031 -0.00057
O23 -0.00018 0.00019 -0.00105
O24 0.00655 0.00103 0.00334
O25 -0.00024 0.00056 -0.00001
O26 -0.00082 -0.00022 -0.00015
O27 0.02067 -0.00753 0.02088
O28 0.00069 -0.00001 -0.00147
O29 0.00125 0.00008 0.00008
O30 0.00055 -0.00126 0.00162
O31 -0.00130 0.00032 0.00032
O32 -0.00032 0.00417 0.00232
O33 0.00055 -0.00097 -0.00085
O34 0.00335 -0.00283 -0.00491
O35 0.02914 -0.00469 -0.00974
O36 0.00108 -0.00024 -0.00014
O37 -0.00005 0.01032 -0.00522
O38 -0.00426 0.00074 0.00767
O39 0.00235 -0.01050 -0.00168
O40 -0.00035 -0.00093 0.00010
O41 0.00115 -0.00009 -0.00088
O42 0.00077 -0.00073 -0.00229

O14 moved by -0.01500 0.00002 0.00000; energy -89162.617702
V1 0.00539 0.00175 0.00004
V2 -0.03122 0.00133 -0.02497
V3 -0.00045 0.00058 -0.00081
V4 -0.00168 0.00275 -0.00200
V5 -0.00031 -0.00010 -0.00023
V6 -0.00100 0.00006 -0.00423
V7 -0.00006 0.00059 -0.00039
V8 0.00111 -0.00037 0.00010
V9 0.00255 -0.00246 -0.00198
V10 0.01841 0.00046 0.00142
V11 0.00183 0.00568 -0.00226
V12 -0.00304 -0.00250 0.00292
Sn1 -0.00233 -0.00347 0.00362
Sn2 0.00063 0.00041 -0.00023
Nb1 -0.03834 0.03252 0.07457
Nb2 0.00328 -0.00052 0.00195
Nb3 0.01499 0.00471 0.00009
Nb4 0.00104 -0.00241 -0.00507
O1 -0.00213 0.00361 0.00043
O2 -0.00011 -0.00105 0.00064
O3 -0.00141 -0.00031 -0.00048
O4 0.00016 -0.00007 -0.00029
O5 0.00060 -0.00044 -0.00126
O6 -0.00479 -0.00006 -0.00461
O7 -0.00838 0.00325 0.02006
O8 -0.00073 -0.01252 0.00674
O9 -0.00125 -0.00083 0.00004
O10 0.00028 0.00039 0.00047
O11 -0.00205 0.00134 0.00045
O12 -0.00032 -0.00010 0.00000
O13 0.00327 -0.00597 -0.01227
O14 0.10410 -0.03105 -0.06291
O15 0.00085 0.00003 0.00030
O16 0.00088 -0.00179 0.00295
O17 -0.00092 -0.00069 0.00034
O18 -0.00024 0.00036 0.00071
O19 0.00103 -0.00040 -0.00025
O20 0.00098 -0.00415 0.00785
O21 0.00047 0.00015 0.00054
O22 0.00092 -0.00012 0.00011
O23 -0.00023 -0.00048 0.00058
O24 -0.00588 -0.00214 -0.00283
O25 -0.00046 0.00042 0.00166
O26 -0.00028 -0.00030 -0.00037
O27 -0.02146 0.00781 -0.02111
O28 -0.00095 -0.00007 0.00091
O29 -0.00070 0.00032 -0.00004
O30 -0.00037 0.00043 -0.00141
O31 0.00049 -0.00040 0.00022
O32 0.00046 -0.00392 -0.00187
O33 -0.00040 0.00041 0.00095
O34 -0.00328 0.00310 0.00590
O35 -0.02719 0.00380 0.00972
O36 -0.00159 0.00078 -0.00014
O37 -0.00088 -0.01151 0.00528
O38 0.00451 0.00012 -0.00817
O39 -0.00290 0.01113 0.00284
O40 0.00042 0.00031 -0.00056
O41 -0.00009 0.00049 0.00099
O42 -0.00117 0.00107 0.00535

O14 moved by 0.00253 0.01479 -0.00001; energy -89162.617393
V1 -0.00679 -0.00516 -0.00026
V2 0.00297 0.02806 -0.02706
V3 -0.00053 0.00054 -0.00189
V4 -0.00088 0.00475 -0.00353
V5 -0.00059 0.00008 -0.00122
V6 -0.00088 0.00082 -0.00855
V7 0.00041 -0.00092 0.00037
V8 0.00137 -0.00032 0.00084
V9 0.00417 -0.00572 -0.00434
V10 -0.00459 0.00424 0.00025
V11 0.00342 0.00557 0.00167
V12 0.00009 -0.01379 0.00449
Sn1 0.00320 -0.00358 0.00781
Sn2 -0.00159 -0.00753 0.00040
Nb1 -0.02074 0.07766 0.10322
Nb2 0.00352 -0.00432 0.00302
Nb3 0.00459 0.00510 -0.00081
Nb4 0.00136 -0.00274 -0.00847
O1 -0.00526 0.00558 0.00044
O2 -0.00045 0.00268 -0.00119
O3 0.00060 0.00172 -0.00049
O4 0.00011 0.00036 0.00065
O5 -0.00144 0.00520 -0.00319
O6 0.00110 -0.00090 -0.00339
O7 -0.01048 -0.00152 0.00615
O8 0.01065 0.01948 -0.01901
O9 -0.00026 0.00031 -0.00038
O10 0.00001 -0.00023 0.00108
O11 0.00024 -0.00198 0.00020
O12 -0.00003 0.00001 0.00018
O13 0.01450 0.01288 0.01363
O14 0.01278 -0.14934 -0.11879
O15 0.00033 0.00043 0.00059
O16 0.00085 -0.00155 0.00307
O17 -0.00119 -0.00081 0.00014
O18 -0.00021 0.00050 0.00085
O19 0.00053 -0.00076 0.00006
O20 0.00294 -0.00689 0.01481
O21 0.00077 0.00027 0.00131
O22 0.00138 -0.00018 0.00063
O23 -0.00038 0.00021 0.00116
O24 -0.00155 -0.00167 -0.00146
O25 -0.00008 0.00100 0.00524
O26 -0.00033 -0.00089 -0.00088
O27 -0.00331 -0.00581 -0.00417
O28 -0.00066 0.00055 0.00302
O29 -0.00180 0.00022 -0.00026
O30 -0.00067 0.00163 -0.00363
O31 0.00071 0.00177 -0.00011
O32 0.00210 0.00820 -0.00203
O33 -0.00085 0.00125 0.00203
O34 -0.00308 0.00576 0.01025
O35 -0.00175 -0.00367 -0.00329
O36 -0.00098 0.00063 -0.00019
O37 -0.00113 -0.02448 0.00038
O38 0.00634 0.02209 0.01885
O39 -0.01140 0.02038 0.00490
O40 0.00301 0.00368 -0.00001
O41 -0.00024 0.00045 0.00144
O42 0.00006 0.00067 0.00542

O14 moved by -0.00253 -0.01479 0.00001; energy -89162.617397
V1 0.00544 0.00230 -0.00084
V2 -0.00362 -0.02694 0.02785
V3 -0.00025 0.00057 0.00365
V4 0.00135 -0.00602 0.00296
V5 -0.00118 -0.00031 0.00278
V6 -0.00015 -0.00177 0.00848
V7 -0.00009 0.00079 0.00254
V8 -0.00051 0.00082 -0.00205
V9 -0.00321 0.00706 0.00424
V10 0.00287 -0.00555 -0.00194
V11 -0.00358 -0.00473 -0.00233
V12 -0.00116 0.01333 -0.00480
Sn1 -0.00259 0.00274 -0.00831
Sn2 0.00233 0.00812 -0.00018
Nb1 0.02076 -0.07849 -0.10196
Nb2 -0.00388 0.00556 -0.00159
Nb3 -0.00346 -0.00538 0.00009
Nb4 -0.00096 0.00282 0.00859
O1 0.00517 -0.00516 -0.00070
O2 0.00031 -0.00231 -0.00018
O3 0.00014 -0.00247 0.00024
O4 0.00054 -0.00115 -0.00269
O5 0.00210 -0.00590 0.00292
O6 -0.00143 0.00150 0.00203
O7 0.01131 0.00213 -0.00591
O8 -0.00895 -0.01843 0.01842
O9 0.00017 0.00102 0.00006
O10 0.00097 0.00245 -0.00149
O11 -0.00069 0.00254 0.00033
O12 -0.00033 -0.00032 -0.00062
O13 -0.01598 -0.01284 -0.01308
O14 -0.01206 0.14957 0.11673
O15 0.00011 -0.00018 -0.00050
O16 -0.00063 0.00074 -0.00247
O17 0.00051 0.00041 -0.00028
O18 -0.00008 0.00020 -0.00060
O19 0.00047 -0.00003 -0.00062
O20 -0.00290 0.00750 -0.01552
O21 -0.00176 0.00001 -0.00121
O22 0.00021 -0.00024 -0.00108
O23 -0.00001 -0.00047 -0.00164
O24 0.00213 0.00067 0.00186
O25 -0.00061 -0.00001 -0.00359
O26 -0.00076 0.00038 0.00036
O27 0.00308 0.00571 0.00456
O28 0.00037 -0.00061 -0.00352
O29 0.00234 0.00019 0.00029
O30 0.00083 -0.00244 0.00384
O31 -0.00152 -0.00185 0.00066
O32 -0.00210 -0.00823 0.00262
O33 0.00098 -0.00179 -0.00191
O34 0.00315 -0.00544 -0.00919
O35 0.00416 0.00267 0.00285
O36 0.00045 -0.00011 -0.00008
O37 0.00025 0.02321 -0.00038
O38 -0.00642 -0.02165 -0.02002
O39 0.01057 -0.01945 -0.00351
O40 -0.00298 -0.00430 -0.00047
O41 0.00129 -0.00005 -0.00131
O42 -0.00045 -0.00035 -0.00241

O14 moved by 0.00291 0.00333 0.01433; energy -89162.614945
V1 0.01539 0.00575 0.01066
V2 -0.00378 0.02964 0.00966
V3 -0.00118 0.00268 -0.01263
V4 -0.00573 0.01882 -0.01813
V5 0.00094 0.00026 -0.01195
V6 -0.00364 0.00611 -0.04071
V7 -0.00038 0.00164 -0.01042
V8 0.00240 0.00687 -0.00327
V9 0.00821 -0.01461 0.00227
V10 0.00146 0.00047 0.00849
V11 0.01772 0.03690 -0.00698
V12 0.00017 -0.02737 0.03213
Sn1 -0.00222 0.00943 0.01557
Sn2 -0.00537 -0.01864 0.00241
Nb1 -0.04936 0.11090 0.26556
Nb2 0.00324 -0.00892 0.01117
Nb3 0.00744 0.00283 0.00106
Nb4 0.00344 -0.01037 -0.03254
O1 -0.00611 0.00527 -0.00273
O2 -0.00062 -0.00164 0.00416
O3 -0.00373 -0.00104 -0.00248
O4 -0.00041 0.00188 0.00424
O5 -0.00180 0.00645 -0.01217
O6 -0.00082 0.00211 -0.02193
O7 -0.04401 0.00377 0.01990
O8 -0.01539 -0.03249 0.00516
O9 0.00020 0.00762 -0.00591
O10 -0.00148 -0.00454 0.00583
O11 0.00040 -0.00551 0.00506
O12 -0.00017 -0.00023 0.00194
O13 0.04547 0.03406 0.01507
O14 0.05043 -0.15879 -0.46955
O15 0.00243 0.00031 0.00236
O16 0.00412 -0.00796 0.01763
O17 -0.00248 -0.00303 0.00287
O18 -0.00064 0.00114 0.00592
O19 0.00207 -0.00410 0.00459
O20 0.00940 -0.02636 0.05179
O21 0.00512 0.00077 0.00545
O22 0.00161 0.00031 0.00430
O23 -0.00097 -0.00177 0.00575
O24 0.00323 -0.00657 0.00279
O25 0.00040 0.00234 0.01477
O26 0.00055 -0.00410 -0.00179
O27 0.03999 -0.01928 0.01792
O28 -0.00337 0.00492 0.01736
O29 -0.00777 -0.00042 -0.00047
O30 -0.00178 0.00366 -0.01181
O31 0.00100 -0.00042 -0.00162
O32 0.00160 -0.00705 -0.01428
O33 -0.00080 -0.00044 0.00550
O34 -0.01765 0.02745 0.05197
O35 -0.03503 -0.00156 -0.00421
O36 -0.00056 0.00341 -0.00078
O37 -0.01683 -0.06630 0.03999
O38 0.01672 0.06152 0.00998
O39 -0.01126 0.02341 -0.01786
O40 0.00400 0.00505 -0.00206
O41 -0.00276 0.00200 0.00686
O42 -0.00103 0.00375 0.01816

O14 moved by -0.00291 -0.00333 -0.01433; energy -89162.615018
V1 -0.01664 -0.00847 -0.01202
V2 0.00355 -0.02924 -0.01906
V3 0.00041 -0.00150 0.01441
V4 0.00626 -0.02047 0.01777
V5 -0.00271 -0.00054 0.01363
V6 0.00255 -0.00696 0.04079
V7 0.00067 -0.00172 0.01337
V8 -0.00149 -0.00653 0.00225
V9 -0.00733 0.01606 -0.00203
V10 -0.00325 -0.00160 -0.00995
V11 -0.01785 -0.03617 0.00653
V12 -0.00129 0.02747 -0.03370
Sn1 0.00271 -0.01005 -0.01652
Sn2 0.00614 0.01938 -0.00208
Nb1 0.04146 -0.09928 -0.24047
Nb2 -0.00349 0.01030 -0.00995
Nb3 -0.00708 -0.00352 -0.00225
Nb4 -0.00316 0.01070 0.03333
O1 0.00594 -0.00468 0.00263
O2 0.00052 0.00190 -0.00540
O3 0.00446 0.00027 0.00228
O4 0.00106 -0.00268 -0.00623
O5 0.00251 -0.00727 0.01201
O6 0.00036 -0.00159 0.02098
O7 0.04702 -0.00334 -0.02030
O8 0.01689 0.03319 -0.00485
O9 -0.00027 -0.00646 0.00578
O10 0.00243 0.00667 -0.00626
O11 -0.00087 0.00626 -0.00449
O12 -0.00021 -0.00008 -0.00240
O13 -0.04672 -0.03399 -0.01491
O14 -0.04254 0.14835 0.45574
O15 -0.00199 -0.00008 -0.00230
O16 -0.00395 0.00722 -0.01719
O17 0.00190 0.00271 -0.00304
O18 0.00036 -0.00045 -0.00577
O19 -0.00108 0.00332 -0.00510
O20 -0.00958 0.02753 -0.05394
O21 -0.00603 -0.00050 -0.00541
O22 -0.00006 -0.00070 -0.00477
O23 0.00057 0.00144 -0.00629
O24 -0.00277 0.00569 -0.00258
O25 -0.00108 -0.00135 -0.01333
O26 -0.00161 0.00364 0.00126
O27 -0.04084 0.01977 -0.01752
O28 0.00317 -0.00498 -0.01796
O29 0.00821 0.00086 0.00048
O30 0.00196 -0.00450 0.01210
O31 -0.00186 0.00031 0.00213
O32 -0.00151 0.00788 0.01518
O33 0.00093 -0.00012 -0.00552
O34 0.01744 -0.02658 -0.05028
O35 0.03784 0.00034 0.00344
O36 0.00010 -0.00291 0.00047
O37 0.01593 0.06465 -0.03973
O38 -0.01744 -0.06335 -0.01071
O39 0.01092 -0.02330 0.01852
O40 -0.00402 -0.00576 0.00166
O41 0.00381 -0.00160 -0.00682
O42 0.00068 -0.00354 -0.01561

O15 moved by 0.01500 -0.00002 0.00000; energy -89162.614347
V1 -0.00909 0.01943 -0.01182
V2 0.00241 0.00052 -0.00260
V3 -0.07354 -0.04810 -0.02720
V4 0.02064 -0.01231 -0.00821
V5 -0.00910 -0.00716 0.00184
V6 0.00588 0.01747 -0.00395
V7 0.43536 -0.11721 -0.01626
V8 -0.00389 0.00647 0.00684
V9 -0.00302 0.00101 -0.00153
V10 -0.00192 -0.00084 0.00250
V11 -0.00286 0.00287 -0.01598
V12 0.00928 -0.01096 -0.01403
Sn1 0.00408 -0.00261 0.01022
Sn2 0.00177 0.00047 -0.00124
Nb1 0.00105 0.00135 -0.00535
Nb2 -0.00618 -0.00191 0.01269
Nb3 -0.00386 0.00429 0.00516
Nb4 0.00281 -0.02919 0.02453
O1 0.00467 0.00115 0.00066
O2 0.01302 -0.01893 0.06355
O3 0.00721 0.00077 -0.00058
O4 0.02370 -0.00343 -0.01726
O5 0.00016 -0.00052 0.00485
O6 0.00156 -0.00263 0.00031
O7 0.00183 0.00065 0.00082
O8 -0.00549 -0.00362 -0.00008
O9 0.00055 0.00092 -0.00216
O10 0.01834 -0.02690 0.01585
O11 0.00243 -0.00203 -0.00223
O12 0.07349 0.02159 0.00589
O13 -0.00260 -0.00053 0.00025
O14 -0.00074 -0.00004 0.00229
O15 -0.55784 0.10705 0.00341
O16 0.00814 0.01563 0.02625
O17 -0.00817 -0.01888 -0.00554
O18 0.00546 -0.00634 -0.02098
O19 0.00962 0.04256 -0.01111
O20 -0.00240 0.00320 0.00016
O21 -0.01017 -0.00030 0.00056
O22 0.00285 -0.00008 -0.00002
O23 0.03641 0.06552 -0.02427
O24 0.00038 -0.00070 -0.00064
O25 -0.00426 0.00548 0.00030
O26 -0.00257 -0.00045 -0.00022
O27 -0.00094 0.00139 -0.00096
O28 0.00233 -0.00482 -0.00494
O29 0.00486 -0.00061 0.00052
O30 0.00054 -0.00027 -0.00165
O31 -0.00058 0.00276 0.00249
O32 -0.00141 0.00190 0.00668
O33 0.00190 -0.00130 0.00115
O34 0.00066 -0.00150 0.00524
O35 0.00362 -0.00069 -0.00017
O36 0.00199 0.00135 0.00002
O37 -0.00153 -0.00441 0.00321
O38 -0.00177 0.00134 0.00047
O39 -0.00006 0.00009 0.00151
O40 -0.00574 -0.00043 -0.00380
O41 0.00992 0.00435 0.00060
O42 0.00083 -0.00187 -0.00608

O15 moved by -0.01500 0.00002 0.00000; energy -89162.614520
V1 0.00788 -0.02227 0.01071
V2 -0.00273 0.00062 0.00201
V3 0.06967 0.04918 0.02899
V4 -0.02061 0.01077 0.00777
V5 0.00760 0.00727 -0.00029
V6 -0.00770 -0.01862 0.00374
V7 -0.39332 0.10316 0.01764
V8 0.00489 -0.00615 -0.00840
V9 0.00401 0.00027 0.00152
V10 0.00032 -0.00047 -0.00422
V11 0.00273 -0.00192 0.01534
V12 -0.01014 0.01047 0.01404
Sn1 -0.00357 0.00158 -0.01081
Sn2 -0.00106 0.00007 0.00148
Nb1 -0.00027 -0.00129 0.00542
Nb2 0.00579 0.00320 -0.01184
Nb3 0.00509 -0.00450 -0.00586
Nb4 -0.00220 0.02940 -0.02445
O1 -0.00501 -0.00059 -0.00084
O2 -0.01363 0.01918 -0.06394
O3 -0.00655 -0.00157 0.00039
O4 -0.02400 0.00313 0.01662
O5 0.00047 -0.00011 -0.00511
O6 -0.00190 0.00324 -0.00166
O7 -0.00114 -0.00009 -0.00064
O8 0.00697 0.00410 -0.00002
O9 -0.00064 0.00042 0.00188
O10 -0.01764 0.03030 -0.01698
O11 -0.00292 0.00256 0.00283
O12 -0.07473 -0.02306 -0.00678
O13 0.00103 0.00046 -0.00002
O14 0.00052 -0.00049 -0.00250
O15 0.52238 -0.09305 -0.00284
O16 -0.00769 -0.01656 -0.02583
O17 0.00714 0.01886 0.00550
O18 -0.00612 0.00729 0.02155
O19 -0.00812 -0.04422 0.01083
O20 0.00241 -0.00248 -0.00089
O21 0.00951 0.00022 -0.00034
O22 -0.00128 -0.00037 -0.00041
O23 -0.03654 -0.06489 0.02374
O24 0.00019 -0.00040 0.00110
O25 0.00357 -0.00448 0.00132
O26 0.00157 -0.00001 -0.00027
O27 0.00058 -0.00149 0.00126
O28 -0.00257 0.00475 0.00449
O29 -0.00441 0.00101 -0.00049
O30 -0.00037 -0.00056 0.00196
O31 -0.00023 -0.00284 -0.00196
O32 0.00153 -0.00163 -0.00624
O33 -0.00182 0.00080 -0.00108
O34 -0.00062 0.00190 -0.00416
O35 -0.00141 -0.00031 -0.00022
O36 -0.00252 -0.00081 -0.00030
O37 0.00057 0.00306 -0.00303
O38 0.00182 -0.00063 -0.00110
O39 -0.00053 0.00049 -0.00046
O40 0.00592 -0.00014 0.00324
O41 -0.00894 -0.00398 -0.00048
O42 -0.00124 0.00217 0.00906

O15 moved by 0.00253 0.01479 -0.00001; energy -89162.617591
V1 -0.00022 -0.00230 0.00044
V2 -0.00144 -0.00323 0.00011
V3 0.00956 0.01122 -0.00119
V4 -0.00122 -0.00871 -0.00518
V5 0.00071 -0.00369 0.00028
V6 -0.00018 -0.00204 0.00090
V7 -0.05413 0.05964 -0.00090
V8 -0.00016 0.00145 -0.00103
V9 0.00026 -0.00077 0.00002
V10 -0.00082 -0.00062 0.00028
V11 -0.00065 0.00275 -0.00553
V12 -0.00048 0.00070 -0.00271
Sn1 0.00070 -0.00096 0.00368
Sn2 0.00063 -0.00023 -0.00028
Nb1 0.00020 0.00081 -0.00003
Nb2 0.00041 0.00192 0.00084
Nb3 0.00080 -0.00301 -0.00240
Nb4 -0.00283 -0.00874 0.00465
O1 0.00006 0.00002 -0.00018
O2 -0.00677 -0.00212 -0.00039
O3 0.00051 -0.00079 -0.00081
O4 -0.00114 -0.00371 -0.00271
O5 0.00049 -0.00064 -0.00004
O6 -0.00029 0.00069 -0.00065
O7 0.00066 0.00048 0.00012
O8 0.00055 0.00115 -0.00043
O9 -0.00028 -0.00002 0.00020
O10 -0.00472 0.00117 -0.00316
O11 -0.00044 0.00135 -0.00088
O12 0.01099 0.00394 0.00048
O13 -0.00091 0.00017 -0.00002
O14 -0.00013 0.00008 0.00045
O15 0.00967 -0.12252 0.00680
O16 0.00801 0.00758 0.01572
O17 -0.01159 0.01601 0.00373
O18 -0.00112 -0.00156 0.00041
O19 0.01782 0.02809 -0.00932
O20 -0.00054 0.00323 -0.00194
O21 0.00070 0.00817 -0.00436
O22 0.00176 0.00202 0.00050
O23 0.02358 0.00066 -0.00532
O24 0.00027 -0.00099 0.00023
O25 -0.00104 0.00418 0.00163
O26 -0.00082 -0.00020 0.00001
O27 0.00039 0.00152 -0.00004
O28 -0.00166 0.00285 0.00196
O29 0.00143 -0.00020 0.00018
O30 0.00012 -0.00035 0.00016
O31 0.00000 0.00103 0.00100
O32 -0.00022 0.00052 0.00149
O33 0.00018 -0.00029 0.00099
O34 -0.00007 0.00094 -0.00127
O35 0.00136 -0.00056 -0.00031
O36 -0.00021 0.00061 -0.00012
O37 -0.00107 -0.00279 0.00078
O38 0.00220 0.00371 0.00276
O39 -0.00032 0.00046 0.00035
O40 -0.00049 -0.00122 -0.00026
O41 0.00221 0.00327 0.00059
O42 -0.00022 -0.00011 -0.00027

O15 moved by -0.00253 -0.01479 0.00001; energy -89162.617584
V1 -0.00106 -0.00072 -0.00148
V2 0.00098 0.00416 -0.00073
V3 -0.01049 -0.00990 0.00283
V4 0.00167 0.00729 0.00464
V5 -0.00252 0.00335 0.00128
V6 -0.00089 0.00123 -0.00106
V7 0.05058 -0.05845 0.00378
V8 0.00106 -0.00096 -0.00025
V9 0.00073 0.00206 -0.00003
V10 -0.00080 -0.00073 -0.00196
V11 0.00057 -0.00177 0.00495
V12 -0.00057 -0.00106 0.00259
Sn1 -0.00008 -0.00003 -0.00415
Sn2 0.00010 0.00080 0.00056
Nb1 0.00059 -0.00081 0.00006
Nb2 -0.00072 -0.00065 0.00060
Nb3 0.00041 0.00276 0.00164
Nb4 0.00320 0.00893 -0.00457
O1 -0.00028 0.00052 -0.00005
O2 0.00664 0.00265 -0.00116
O3 0.00019 0.00006 0.00056
O4 0.00187 0.00293 0.00070
O5 0.00015 0.00001 -0.00030
O6 -0.00006 -0.00004 -0.00075
O7 0.00015 0.00007 0.00005
O8 0.00094 -0.00061 0.00034
O9 0.00017 0.00127 -0.00050
O10 0.00577 0.00092 0.00279
O11 -0.00004 -0.00074 0.00145
O12 -0.01152 -0.00415 -0.00089
O13 -0.00065 -0.00022 0.00024
O14 -0.00010 -0.00058 -0.00060
O15 -0.00511 0.12247 -0.00638
O16 -0.00801 -0.00859 -0.01549
O17 0.01148 -0.01694 -0.00401
O18 0.00075 0.00234 0.00003
O19 -0.01749 -0.02995 0.00924
O20 0.00055 -0.00249 0.00116
O21 -0.00161 -0.00758 0.00423
O22 -0.00018 -0.00244 -0.00096
O23 -0.02358 -0.00093 0.00487
O24 0.00032 -0.00006 0.00020
O25 0.00036 -0.00318 -0.00001
O26 -0.00025 -0.00032 -0.00054
O27 -0.00075 -0.00155 0.00033
O28 0.00132 -0.00281 -0.00241
O29 -0.00094 0.00061 -0.00015
O30 0.00004 -0.00045 0.00002
O31 -0.00081 -0.00113 -0.00049
O32 0.00036 -0.00026 -0.00111
O33 -0.00005 -0.00025 -0.00089
O34 0.00008 -0.00056 0.00240
O35 0.00085 -0.00043 -0.00009
O36 -0.00032 -0.00006 -0.00016
O37 0.00010 0.00144 -0.00060
O38 -0.00199 -0.00277 -0.00316
O39 -0.00028 0.00013 0.00070
O40 0.00057 0.00061 -0.00020
O41 -0.00117 -0.00287 -0.00045
O42 -0.00018 0.00043 0.00328

O15 moved by 0.00291 0.00333 0.01433; energy -89162.617795
V1 -0.00269 0.00698 -0.00675
V2 -0.00125 -0.00272 -0.00087
V3 -0.01048 -0.00276 0.01261
V4 0.00103 -0.00586 0.00212
V5 -0.00046 -0.00058 0.00368
V6 0.00241 0.00311 0.00179
V7 0.03214 -0.00442 0.03813
V8 0.00087 -0.00333 -0.00728
V9 -0.00053 -0.00027 -0.00188
V10 -0.00040 0.00089 -0.00147
V11 -0.00183 0.00243 -0.00975
V12 0.00029 -0.00383 -0.00883
Sn1 0.00167 0.00077 0.00011
Sn2 0.00049 -0.00116 -0.00155
Nb1 0.00067 0.00149 -0.00391
Nb2 -0.00060 -0.00024 -0.00150
Nb3 -0.00010 -0.00028 0.00025
Nb4 0.00059 -0.00707 0.00838
O1 0.00104 0.00051 0.00055
O2 0.02735 -0.01361 0.01947
O3 0.00291 -0.00040 0.00057
O4 -0.00593 -0.00277 -0.00405
O5 0.00047 -0.00046 0.00222
O6 0.00052 -0.00106 0.00139
O7 0.00131 0.00040 0.00028
O8 -0.00110 -0.00092 0.00018
O9 -0.00005 0.00082 -0.00012
O10 0.01098 -0.00925 0.00397
O11 0.00026 -0.00041 -0.00131
O12 0.01699 0.00190 0.00027
O13 -0.00122 -0.00024 0.00035
O14 -0.00046 0.00043 0.00265
O15 -0.07777 -0.00605 -0.07886
O16 0.01132 0.01559 0.01940
O17 -0.00744 0.00512 -0.00171
O18 -0.01369 0.00578 0.01175
O19 -0.00038 0.00020 -0.00688
O20 -0.00058 0.00255 -0.00252
O21 -0.00267 -0.00245 0.00040
O22 0.00112 0.00003 -0.00087
O23 0.01097 0.01429 -0.00998
O24 -0.00019 -0.00297 0.00133
O25 -0.00115 0.00201 0.00003
O26 0.00146 0.00171 0.00105
O27 -0.00039 0.00034 0.00010
O28 -0.00043 0.00020 -0.00223
O29 0.00123 -0.00017 0.00056
O30 -0.00009 -0.00028 0.00264
O31 0.00015 0.00202 0.00189
O32 -0.00080 0.00161 0.00455
O33 -0.00021 0.00112 -0.00036
O34 0.00001 0.00008 0.00152
O35 0.00150 -0.00061 0.00007
O36 0.00044 0.00079 0.00023
O37 -0.00113 -0.00384 0.00202
O38 0.00222 0.00509 0.00307
O39 -0.00026 0.00004 0.00203
O40 -0.00048 -0.00065 0.00224
O41 0.00233 0.00096 -0.00016
O42 0.00006 -0.00063 -0.00104

O15 moved by -0.00291 -0.00333 -0.01433; energy -89162.617785
V1 0.00140 -0.00994 0.00567
V2 0.00080 0.00365 0.00028
V3 0.01009 0.00391 -0.01069
V4 -0.00060 0.00450 -0.00273
V5 -0.00130 0.00025 -0.00214
V6 -0.00350 -0.00407 -0.00193
V7 -0.03560 0.00499 -0.03581
V8 0.00002 0.00387 0.00605
V9 0.00153 0.00158 0.00186
V10 -0.00123 -0.00226 -0.00025
V11 0.00177 -0.00147 0.00920
V12 -0.00134 0.00343 0.00873
Sn1 -0.00104 -0.00175 -0.00058
Sn2 0.00023 0.00176 0.00180
Nb1 0.00012 -0.00150 0.00396
Nb2 0.00030 0.00148 0.00290
Nb3 0.00130 0.00004 -0.00096
Nb4 -0.00019 0.00733 -0.00837
O1 -0.00127 0.00003 -0.00078
O2 -0.02686 0.01364 -0.02072
O3 -0.00219 -0.00034 -0.00081
O4 0.00646 0.00198 0.00206
O5 0.00018 -0.00017 -0.00256
O6 -0.00086 0.00168 -0.00278
O7 -0.00050 0.00015 -0.00011
O8 0.00258 0.00144 -0.00027
O9 -0.00005 0.00046 -0.00019
O10 -0.01019 0.01166 -0.00438
O11 -0.00074 0.00101 0.00185
O12 -0.01745 -0.00210 -0.00069
O13 -0.00033 0.00019 -0.00012
O14 0.00023 -0.00093 -0.00282
O15 0.08140 0.00624 0.07974
O16 -0.01145 -0.01698 -0.01931
O17 0.00684 -0.00547 0.00166
O18 0.01374 -0.00511 -0.01168
O19 0.00147 -0.00083 0.00630
O20 0.00059 -0.00180 0.00171
O21 0.00172 0.00274 -0.00029
O22 0.00046 -0.00043 0.00043
O23 -0.01149 -0.01488 0.00956
O24 0.00078 0.00196 -0.00092
O25 0.00047 -0.00104 0.00163
O26 -0.00257 -0.00226 -0.00159
O27 0.00002 -0.00038 0.00018
O28 0.00013 -0.00024 0.00176
O29 -0.00075 0.00058 -0.00053
O30 0.00026 -0.00053 -0.00246
O31 -0.00098 -0.00215 -0.00138
O32 0.00094 -0.00135 -0.00417
O33 0.00034 -0.00169 0.00049
O34 0.00000 0.00030 -0.00038
O35 0.00071 -0.00038 -0.00047
O36 -0.00097 -0.00026 -0.00050
O37 0.00017 0.00252 -0.00185
O38 -0.00200 -0.00408 -0.00347
O39 -0.00034 0.00054 -0.00099
O40 0.00057 0.00003 -0.00258
O41 -0.00131 -0.00056 0.00030
O42 -0.00046 0.00097 0.00411

O16 moved by 0.01500 -0.00002 0.00000; energy -89162.617492
V1 -0.00198 -0.00174 -0.00306
V2 0.00030 0.00298 -0.01048
V3 0.01779 -0.00220 0.00753
V4 0.01937 -0.00617 -0.00289
V5 -0.01131 -0.00218 0.00347
V6 0.00254 0.00269 0.00129
V7 -0.01233 -0.00528 -0.00269
V8 -0.01510 -0.00344 0.00034
V9 -0.00507 -0.00147 -0.00034
V10 -0.00197 -0.00032 -0.00009
V11 0.05295 -0.00981 0.02588
V12 0.00170 -0.00223 -0.00802
Sn1 0.00044 -0.00154 -0.00244
Sn2 0.00448 0.00153 0.00529
Nb1 0.00126 0.00343 -0.00465
Nb2 -0.00011 -0.00015 0.00318
Nb3 -0.00017 0.00169 -0.00133
Nb4 -0.00135 0.00514 0.00335
O1 -0.00030 0.00017 -0.00006
O2 0.00106 -0.00011 0.00405
O3 0.00095 0.00069 0.00034
O4 0.00224 -0.00493 -0.01244
O5 -0.00058 0.00057 0.00081
O6 0.00001 0.00017 0.00003
O7 0.00189 -0.00008 0.00091
O8 0.00094 0.00056 0.00104
O9 -0.00015 -0.00081 0.00033
O10 -0.00027 -0.00788 -0.00144
O11 0.00090 -0.00007 0.00149
O12 0.01991 -0.00088 -0.00953
O13 -0.00168 -0.00033 -0.00023
O14 -0.00089 0.00064 0.00414
O15 0.00807 0.00692 0.00878
O16 -0.13241 0.03622 -0.05615
O17 0.02144 -0.00178 0.01057
O18 0.00328 -0.00021 -0.00315
O19 -0.00654 0.00444 -0.00029
O20 0.00289 -0.01260 0.01183
O21 -0.00403 -0.00016 -0.00040
O22 0.00377 0.00850 -0.00392
O23 0.00120 0.00140 -0.00119
O24 0.00113 0.00009 -0.00013
O25 0.00108 -0.00683 -0.00258
O26 0.00904 0.00007 -0.01167
O27 -0.00081 -0.00012 0.00079
O28 -0.00011 -0.00062 -0.00134
O29 0.01557 -0.00684 0.02409
O30 0.00141 0.00006 -0.00074
O31 -0.00151 0.01064 0.00777
O32 -0.00275 0.00316 0.01484
O33 0.00249 -0.00026 -0.00100
O34 0.00036 0.00025 0.00026
O35 0.00253 -0.00098 -0.00012
O36 0.00168 0.00051 -0.00042
O37 -0.00649 -0.00752 -0.00191
O38 -0.00074 -0.00311 0.00199
O39 0.00011 0.00055 0.00126
O40 0.00058 0.00050 0.00040
O41 0.00292 0.00013 -0.00013
O42 0.00042 -0.00105 -0.00126

O16 moved by -0.01500 0.00002 0.00000; energy -89162.617491
V1 0.00066 -0.00118 0.00193
V2 -0.00071 -0.00201 0.00980
V3 -0.01853 0.00355 -0.00532
V4 -0.01899 0.00433 0.00254
V5 0.00933 0.00204 -0.00187
V6 -0.00359 -0.00362 -0.00141
V7 0.01278 0.00500 0.00551
V8 0.01608 0.00399 -0.00154
V9 0.00596 0.00274 0.00034
V10 0.00032 -0.00104 -0.00159
V11 -0.05238 0.01064 -0.02588
V12 -0.00270 0.00176 0.00773
Sn1 0.00021 0.00057 0.00194
Sn2 -0.00369 -0.00097 -0.00501
Nb1 -0.00048 -0.00330 0.00457
Nb2 -0.00023 0.00141 -0.00177
Nb3 0.00135 -0.00189 0.00059
Nb4 0.00176 -0.00501 -0.00321
O1 0.00008 0.00038 -0.00016
O2 -0.00120 0.00047 -0.00528
O3 -0.00021 -0.00143 -0.00058
O4 -0.00166 0.00421 0.01051
O5 0.00121 -0.00120 -0.00110
O6 -0.00035 0.00046 -0.00141
O7 -0.00108 0.00063 -0.00073
O8 0.00053 -0.00006 -0.00111
O9 0.00005 0.00207 -0.00064
O10 0.00128 0.01012 0.00103
O11 -0.00135 0.00065 -0.00091
O12 -0.02092 0.00066 0.00946
O13 0.00008 0.00027 0.00046
O14 0.00065 -0.00113 -0.00422
O15 -0.00775 -0.00660 -0.00864
O16 0.13218 -0.03670 0.05532
O17 -0.02152 0.00126 -0.01039
O18 -0.00350 0.00093 0.00337
O19 0.00751 -0.00518 -0.00045
O20 -0.00287 0.01326 -0.01250
O21 0.00304 0.00044 0.00051
O22 -0.00209 -0.00902 0.00348
O23 -0.00158 -0.00166 0.00071
O24 -0.00054 -0.00109 0.00053
O25 -0.00176 0.00773 0.00418
O26 -0.01006 -0.00060 0.01096
O27 0.00044 0.00008 -0.00050
O28 -0.00018 0.00056 0.00086
O29 -0.01533 0.00752 -0.02477
O30 -0.00122 -0.00088 0.00093
O31 0.00079 -0.01063 -0.00717
O32 0.00285 -0.00284 -0.01429
O33 -0.00233 -0.00031 0.00108
O34 -0.00034 0.00014 0.00086
O35 -0.00027 -0.00002 -0.00027
O36 -0.00219 0.00004 0.00014
O37 0.00546 0.00591 0.00232
O38 0.00090 0.00400 -0.00243
O39 -0.00068 0.00002 -0.00018
O40 -0.00051 -0.00110 -0.00085
O41 -0.00186 0.00025 0.00026
O42 -0.00082 0.00136 0.00425

O16 moved by 0.00253 0.01479 -0.00001; energy -89162.617360
V1 -0.00031 0.00126 0.00191
V2 -0.00017 -0.00312 0.01406
V3 -0.00269 0.01253 -0.01297
V4 -0.00994 0.03131 -0.00611
V5 -0.00708 0.00465 0.00178
V6 -0.00671 -0.01581 -0.00201
V7 -0.00669 0.00920 0.00105
V8 0.00611 0.00787 -0.00034
V9 -0.00110 -0.00157 -0.00220
V10 0.00017 -0.00259 -0.00116
V11 -0.00350 0.03609 -0.00828
V12 -0.00161 0.00117 0.00570
Sn1 0.00031 0.00043 0.00356
Sn2 0.00131 -0.00133 -0.00732
Nb1 0.00062 -0.01167 0.01050
Nb2 -0.00043 0.00173 -0.00218
Nb3 0.00157 -0.00372 0.00225
Nb4 0.00072 -0.01214 -0.00246
O1 0.00016 0.00033 -0.00021
O2 0.00023 -0.00200 -0.00011
O3 0.00019 -0.00184 -0.00074
O4 -0.00046 0.00558 0.01162
O5 0.00071 -0.00152 -0.00012
O6 -0.00025 0.00056 -0.00225
O7 -0.00123 0.00089 -0.00097
O8 -0.00011 -0.00025 -0.00151
O9 0.00021 0.00280 -0.00097
O10 -0.00185 0.02475 0.00289
O11 -0.00101 0.00098 -0.00429
O12 -0.00293 -0.00669 -0.00071
O13 0.00163 0.00238 0.00077
O14 0.00111 -0.00147 -0.00713
O15 0.01756 0.00673 0.01400
O16 0.01288 -0.15336 0.04338
O17 -0.01439 -0.00728 -0.00453
O18 0.00050 -0.00115 -0.00027
O19 0.00346 -0.00916 -0.01066
O20 -0.00341 0.01822 -0.01636
O21 0.00427 0.00142 0.00088
O22 0.02422 0.02142 -0.00845
O23 0.00024 0.00350 -0.00125
O24 0.00003 -0.00018 0.00016
O25 -0.00464 0.01073 0.00557
O26 -0.00343 -0.00502 0.00255
O27 0.00037 0.00032 -0.00085
O28 0.00000 0.00202 0.00076
O29 -0.01093 -0.00064 -0.00480
O30 0.00021 -0.00215 0.00047
O31 0.00586 0.00378 0.01666
O32 0.00249 -0.00250 -0.01341
O33 0.00087 -0.00317 0.00447
O34 -0.00061 0.00244 0.00043
O35 -0.00143 0.00016 -0.00036
O36 -0.00073 0.00061 0.00077
O37 0.00034 0.02159 -0.02375
O38 0.00105 0.00492 -0.00250
O39 -0.00153 0.00280 -0.00023
O40 -0.00069 -0.00164 -0.00080
O41 0.00124 0.00467 0.00106
O42 -0.00080 0.00211 0.00501

O16 moved by -0.00253 -0.01479 0.00001; energy -89162.617358
V1 -0.00101 -0.00421 -0.00310
V2 -0.00027 0.00413 -0.01488
V3 0.00160 -0.01136 0.01538
V4 0.01218 -0.03517 0.00751
V5 0.00540 -0.00499 -0.00027
V6 0.00557 0.01488 0.00193
V7 0.00694 -0.00941 0.00185
V8 -0.00535 -0.00738 -0.00095
V9 0.00199 0.00276 0.00219
V10 -0.00181 0.00131 -0.00051
V11 0.00368 -0.03571 0.00869
V12 0.00064 -0.00167 -0.00616
Sn1 0.00032 -0.00143 -0.00410
Sn2 -0.00051 0.00182 0.00765
Nb1 0.00020 0.01181 -0.01055
Nb2 0.00011 -0.00045 0.00353
Nb3 -0.00039 0.00354 -0.00308
Nb4 -0.00035 0.01236 0.00269
O1 -0.00040 0.00022 0.00000
O2 -0.00036 0.00236 -0.00108
O3 0.00054 0.00110 0.00052
O4 0.00109 -0.00621 -0.01356
O5 -0.00008 0.00090 -0.00014
O6 -0.00009 0.00007 0.00093
O7 0.00205 -0.00035 0.00117
O8 0.00160 0.00078 0.00144
O9 -0.00032 -0.00158 0.00071
O10 0.00264 -0.02208 -0.00323
O11 0.00058 -0.00042 0.00496
O12 0.00267 0.00637 0.00015
O13 -0.00321 -0.00244 -0.00055
O14 -0.00135 0.00098 0.00705
O15 -0.01684 -0.00630 -0.01358
O16 -0.01413 0.15570 -0.04686
O17 0.01399 0.00705 0.00449
O18 -0.00074 0.00188 0.00050
O19 -0.00252 0.00865 0.00994
O20 0.00349 -0.01774 0.01581
O21 -0.00522 -0.00116 -0.00078
O22 -0.02340 -0.02255 0.00838
O23 -0.00063 -0.00379 0.00078
O24 0.00056 -0.00093 0.00028
O25 0.00402 -0.00990 -0.00413
O26 0.00216 0.00459 -0.00295
O27 -0.00073 -0.00035 0.00116
O28 -0.00029 -0.00208 -0.00117
O29 0.01180 0.00088 0.00488
O30 -0.00003 0.00137 -0.00022
O31 -0.00679 -0.00382 -0.01638
O32 -0.00245 0.00291 0.01425
O33 -0.00074 0.00269 -0.00440
O34 0.00063 -0.00203 0.00062
O35 0.00366 -0.00118 -0.00003
O36 0.00026 -0.00005 -0.00107
O37 -0.00137 -0.02298 0.02357
O38 -0.00090 -0.00410 0.00209
O39 0.00093 -0.00221 0.00130
O40 0.00080 0.00107 0.00036
O41 -0.00024 -0.00432 -0.00097
O42 0.00042 -0.00184 -0.00212

O16 moved by 0.00291 0.00333 0.01433; energy -89162.616058
V1 -0.00014 0.00073 -0.01244
V2 0.00169 0.00659 -0.02365
V3 0.00891 -0.03131 -0.02600
V4 -0.01323 0.03345 0.02664
V5 -0.00163 0.00732 0.01195
V6 -0.00464 -0.00586 0.01228
V7 -0.01706 -0.00849 0.00478
V8 -0.01649 -0.00324 0.00803
V9 -0.01815 -0.01048 -0.00090
V10 -0.00221 0.00551 -0.00171
V11 0.03392 -0.01134 0.16671
V12 0.00237 -0.00707 -0.02570
Sn1 -0.00252 0.00109 -0.02087
Sn2 0.01256 -0.00946 0.00342
Nb1 -0.00040 0.02391 -0.02092
Nb2 -0.00065 0.00308 -0.02684
Nb3 0.00201 0.00065 -0.01000
Nb4 -0.00126 0.00266 0.01587
O1 -0.00423 0.00052 0.00278
O2 -0.00004 -0.00081 0.01311
O3 -0.00137 0.00004 0.00532
O4 -0.00237 0.01519 0.04060
O5 -0.00175 0.00168 0.00816
O6 0.00010 -0.00153 0.00786
O7 -0.00056 0.00035 0.00258
O8 0.00293 -0.00134 0.00411
O9 -0.00011 -0.00139 0.00433
O10 0.00057 0.01851 -0.00841
O11 0.00025 -0.00133 0.00529
O12 -0.01604 -0.00340 -0.00128
O13 -0.00495 -0.00195 -0.00077
O14 -0.00246 0.00272 0.01610
O15 0.03041 0.01376 0.01646
O16 -0.06838 0.02079 -0.32744
O17 0.02319 0.00034 0.00303
O18 0.00594 -0.00335 -0.01615
O19 0.00154 -0.01449 0.04913
O20 0.00520 -0.02116 0.01357
O21 -0.00013 -0.00075 -0.00249
O22 -0.00781 -0.00578 -0.00352
O23 0.00232 0.00897 -0.00568
O24 0.00067 -0.00645 0.00253
O25 0.00048 -0.00171 -0.01742
O26 -0.02221 0.00316 0.01163
O27 -0.00037 -0.00291 0.00348
O28 -0.00023 0.00121 0.00238
O29 0.05766 -0.01197 0.00917
O30 0.00441 -0.00116 0.01284
O31 0.01253 0.03853 0.02669
O32 -0.00681 0.00915 0.03504
O33 0.00185 0.00652 -0.00996
O34 0.00079 0.00341 -0.01007
O35 0.00705 -0.00262 0.00075
O36 0.00414 0.00224 -0.00028
O37 -0.01413 -0.05031 0.02039
O38 -0.00113 -0.00640 0.00554
O39 0.00244 -0.00107 0.00663
O40 0.00671 0.00364 0.00574
O41 -0.00038 -0.00268 -0.00181
O42 0.00122 -0.00393 -0.01067

O16 moved by -0.00291 -0.00333 -0.01433; energy -89162.615984
V1 -0.00116 -0.00362 0.01148
V2 -0.00216 -0.00571 0.02334
V3 -0.01108 0.03409 0.02979
V4 0.01421 -0.03649 -0.02527
V5 -0.00039 -0.00746 -0.01050
V6 0.00363 0.00497 -0.01255
V7 0.01762 0.00847 -0.00181
V8 0.01821 0.00410 -0.00955
V9 0.01941 0.01193 0.00080
V10 0.00061 -0.00694 -0.00002
V11 -0.03762 0.01693 -0.18662
V12 -0.00344 0.00666 0.02566
Sn1 0.00317 -0.00203 0.02048
Sn2 -0.01197 0.01000 -0.00348
Nb1 0.00117 -0.02420 0.02117
Nb2 0.00034 -0.00184 0.02832
Nb3 -0.00082 -0.00089 0.00948
Nb4 0.00172 -0.00281 -0.01576
O1 0.00404 0.00003 -0.00302
O2 -0.00011 0.00113 -0.01450
O3 0.00202 -0.00082 -0.00558
O4 0.00304 -0.01588 -0.04207
O5 0.00243 -0.00238 -0.00850
O6 -0.00044 0.00218 -0.00932
O7 0.00136 0.00020 -0.00244
O8 -0.00142 0.00186 -0.00426
O9 0.00001 0.00276 -0.00469
O10 0.00045 -0.01661 0.00790
O11 -0.00069 0.00189 -0.00485
O12 0.01572 0.00290 0.00058
O13 0.00344 0.00193 0.00103
O14 0.00227 -0.00328 -0.01644
O15 -0.02963 -0.01307 -0.01603
O16 0.07342 -0.02657 0.34245
O17 -0.02386 -0.00073 -0.00328
O18 -0.00643 0.00415 0.01677
O19 -0.00050 0.01316 -0.04850
O20 -0.00522 0.02207 -0.01466
O21 -0.00086 0.00106 0.00260
O22 0.00980 0.00576 0.00299
O23 -0.00270 -0.00917 0.00518
O24 -0.00012 0.00546 -0.00213
O25 -0.00128 0.00302 0.01916
O26 0.02121 -0.00379 -0.01217
O27 -0.00002 0.00282 -0.00323
O28 -0.00005 -0.00130 -0.00300
O29 -0.05912 0.01270 -0.00900
O30 -0.00429 0.00031 -0.01267
O31 -0.01372 -0.03962 -0.02662
O32 0.00699 -0.00894 -0.03502
O33 -0.00174 -0.00725 0.01036
O34 -0.00078 -0.00308 0.01140
O35 -0.00489 0.00165 -0.00115
O36 -0.00473 -0.00173 -0.00001
O37 0.01357 0.04974 -0.02011
O38 0.00132 0.00743 -0.00608
O39 -0.00308 0.00165 -0.00562
O40 -0.00664 -0.00424 -0.00622
O41 0.00145 0.00314 0.00193
O42 -0.00164 0.00431 0.01384

O17 moved by 0.01500 -0.00002 0.00000; energy -89162.616580
V1 0.00214 -0.00036 -0.01113
V2 0.00252 -0.00421 0.01789
V3 -0.02083 0.01497 -0.00703
V4 0.10143 0.03431 0.01095
V5 -0.05640 0.02731 0.01153
V6 -0.00206 0.00203 0.00118
V7 0.01874 -0.03742 0.00255
V8 0.00254 -0.00285 0.01042
V9 -0.00274 0.00548 0.00449
V10 -0.00198 -0.00291 -0.00263
V11 -0.00485 0.00402 -0.01947
V12 0.00324 -0.00526 -0.00354
Sn1 0.00058 -0.00211 0.00859
Sn2 0.00157 0.00355 -0.01051
Nb1 -0.00191 0.00247 -0.00054
Nb2 -0.00073 0.00142 0.00116
Nb3 -0.00150 0.00842 -0.00564
Nb4 0.01112 -0.02219 0.00478
O1 -0.00087 0.00096 0.00040
O2 -0.00008 0.00640 0.01403
O3 0.00329 -0.00066 -0.00050
O4 0.00078 -0.00107 -0.00015
O5 -0.00053 0.00060 0.00162
O6 -0.00010 -0.00088 0.00121
O7 -0.00590 0.00079 -0.00115
O8 -0.00489 -0.00157 -0.00217
O9 -0.00027 -0.00092 0.00145
O10 0.00082 0.00020 -0.00023
O11 0.01498 -0.01079 0.02187
O12 0.04894 0.02429 0.00311
O13 -0.00098 0.00154 0.00163
O14 0.00045 -0.00117 -0.00220
O15 -0.00732 -0.01033 -0.00350
O16 0.02143 -0.01827 0.02464
O17 -0.25197 -0.05322 -0.01511
O18 0.00004 0.00440 -0.01470
O19 0.02869 -0.02262 -0.01637
O20 -0.00231 0.03050 -0.01949
O21 0.00269 0.00177 -0.00079
O22 0.08333 -0.00917 -0.00114
O23 0.00685 0.01700 -0.00685
O24 0.00120 0.00390 -0.00169
O25 -0.00224 0.02441 0.02136
O26 -0.00654 -0.00294 -0.00010
O27 0.00425 0.00029 -0.00050
O28 0.00015 -0.00119 -0.00051
O29 0.00749 -0.00107 0.00114
O30 0.00082 -0.00065 -0.00209
O31 0.00259 0.00152 0.00203
O32 -0.00079 0.00119 0.00341
O33 0.00703 -0.00102 -0.02108
O34 0.00056 -0.00090 -0.00022
O35 0.00323 -0.00074 0.00002
O36 -0.00305 -0.00037 0.00036
O37 -0.00123 -0.00428 0.00211
O38 0.00099 0.00559 -0.00177
O39 0.00071 -0.00089 -0.00008
O40 -0.00050 -0.00158 -0.00114
O41 -0.00148 -0.00771 -0.00277
O42 -0.00114 0.00197 0.00285

O17 moved by -0.01500 0.00002 0.00000; energy -89162.616537
V1 -0.00313 -0.00279 0.01016
V2 -0.00294 0.00514 -0.01864
V3 0.01981 -0.01424 0.00873
V4 -0.11659 -0.04366 -0.01416
V5 0.05755 -0.02891 -0.01069
V6 0.00106 -0.00286 -0.00131
V7 -0.01683 0.03905 0.00015
V8 -0.00144 0.00309 -0.01220
V9 0.00371 -0.00417 -0.00446
V10 0.00037 0.00161 0.00091
V11 0.00475 -0.00309 0.01909
V12 -0.00430 0.00492 0.00343
Sn1 -0.00009 0.00112 -0.00907
Sn2 -0.00083 -0.00305 0.01088
Nb1 0.00272 -0.00246 0.00059
Nb2 0.00044 -0.00011 0.00022
Nb3 0.00267 -0.00850 0.00478
Nb4 -0.01088 0.02286 -0.00494
O1 0.00063 -0.00042 -0.00063
O2 -0.00031 -0.00612 -0.01569
O3 -0.00264 -0.00010 0.00028
O4 -0.00017 0.00039 -0.00171
O5 0.00116 -0.00125 -0.00195
O6 -0.00026 0.00155 -0.00257
O7 0.00669 -0.00025 0.00133
O8 0.00636 0.00218 0.00189
O9 0.00015 0.00214 -0.00169
O10 0.00014 0.00206 -0.00019
O11 -0.01524 0.01116 -0.02067
O12 -0.04849 -0.02385 -0.00355
O13 -0.00059 -0.00160 -0.00141
O14 -0.00068 0.00068 0.00207
O15 0.00796 0.01043 0.00352
O16 -0.02143 0.01790 -0.02443
O17 0.26183 0.06116 0.01787
O18 -0.00065 -0.00380 0.01573
O19 -0.02831 0.02225 0.01625
O20 0.00263 -0.03002 0.01919
O21 -0.00364 -0.00156 0.00091
O22 -0.08107 0.00853 0.00077
O23 -0.00760 -0.01819 0.00680
O24 -0.00063 -0.00499 0.00214
O25 0.00207 -0.02370 -0.02017
O26 0.00552 0.00247 -0.00039
O27 -0.00457 -0.00034 0.00080
O28 -0.00044 0.00109 0.00004
O29 -0.00707 0.00149 -0.00110
O30 -0.00067 -0.00013 0.00230
O31 -0.00341 -0.00160 -0.00152
O32 0.00092 -0.00092 -0.00299
O33 -0.00704 0.00057 0.02088
O34 -0.00055 0.00127 0.00136
O35 -0.00105 -0.00026 -0.00041
O36 0.00257 0.00087 -0.00071
O37 0.00026 0.00294 -0.00196
O38 -0.00083 -0.00474 0.00129
O39 -0.00131 0.00147 0.00110
O40 0.00061 0.00098 0.00066
O41 0.00235 0.00799 0.00288
O42 0.00074 -0.00168 0.00021

O17 moved by 0.00253 0.01479 -0.00001; energy -89162.616950
V1 -0.00341 0.01317 -0.00495
V2 0.00014 -0.00881 0.01958
V3 0.00142 0.00861 -0.00185
V4 0.04880 0.05195 0.00829
V5 -0.01336 0.02468 0.00351
V6 -0.00256 -0.01145 0.00001
V7 -0.02732 -0.00833 0.01960
V8 -0.00191 0.01355 0.01551
V9 -0.00013 0.00267 -0.00123
V10 -0.00253 -0.00498 -0.00079
V11 -0.00063 0.00272 -0.00660
V12 0.00321 -0.00791 -0.00682
Sn1 0.00171 0.00248 0.00283
Sn2 0.00034 0.00483 -0.01082
Nb1 -0.00149 -0.00074 0.00085
Nb2 -0.00198 -0.00081 -0.00046
Nb3 0.00129 -0.00282 0.00418
Nb4 0.00514 -0.04381 0.01130
O1 0.00074 0.00131 0.00102
O2 0.00715 0.00440 0.03134
O3 0.00213 -0.00186 -0.00020
O4 -0.00024 -0.00066 0.00094
O5 0.00026 -0.00127 0.00165
O6 0.00041 -0.00125 -0.00129
O7 -0.00321 0.00182 -0.00103
O8 -0.00275 -0.00301 -0.00338
O9 0.00042 0.00352 -0.00171
O10 0.00224 0.00747 -0.00286
O11 -0.00359 -0.00093 -0.00741
O12 0.02909 0.00423 -0.00032
O13 -0.00087 0.00168 0.00158
O14 0.00047 -0.00114 -0.00339
O15 -0.02018 0.01829 0.00421
O16 0.00240 -0.01034 0.00693
O17 -0.09818 -0.19136 -0.02214
O18 0.01035 0.01175 -0.04122
O19 0.00987 -0.01663 -0.00736
O20 0.00716 0.03424 -0.02155
O21 0.00061 0.00423 -0.00082
O22 0.02484 0.00652 0.00189
O23 0.02041 0.05088 -0.02207
O24 0.00139 0.00532 -0.00236
O25 0.00129 0.02625 0.02382
O26 -0.00622 -0.00462 -0.00070
O27 0.00095 -0.00053 -0.00138
O28 -0.00003 0.00128 -0.00093
O29 0.00350 -0.00056 0.00014
O30 0.00114 -0.00193 -0.00077
O31 0.00031 -0.00157 0.00158
O32 -0.00064 0.00114 0.00285
O33 0.00027 -0.00568 0.00594
O34 0.00025 0.00062 0.00139
O35 0.00315 -0.00038 -0.00004
O36 -0.00172 0.00049 0.00119
O37 -0.00076 -0.00051 0.00021
O38 0.00179 0.00930 -0.00198
O39 -0.00013 -0.00012 0.00083
O40 -0.00073 -0.00064 0.00049
O41 0.00047 0.01279 0.00248
O42 -0.00054 0.00244 0.00229

O17 moved by -0.00253 -0.01479 0.00001; energy -89162.616983
V1 0.00209 -0.01569 0.00391
V2 -0.00066 0.00963 -0.02024
V3 -0.00194 -0.00715 0.00358
V4 -0.05404 -0.05397 -0.00955
V5 0.01287 -0.02496 -0.00225
V6 0.00150 0.01032 -0.00014
V7 0.02830 0.01347 -0.01517
V8 0.00279 -0.01270 -0.01690
V9 0.00109 -0.00146 0.00111
V10 0.00087 0.00358 -0.00084
V11 0.00052 -0.00163 0.00570
V12 -0.00413 0.00737 0.00633
Sn1 -0.00108 -0.00340 -0.00320
Sn2 0.00036 -0.00427 0.01098
Nb1 0.00228 0.00077 -0.00085
Nb2 0.00160 0.00208 0.00186
Nb3 -0.00011 0.00245 -0.00480
Nb4 -0.00475 0.04335 -0.01086
O1 -0.00089 -0.00075 -0.00120
O2 -0.00708 -0.00410 -0.03162
O3 -0.00139 0.00107 -0.00005
O4 0.00086 -0.00015 -0.00294
O5 0.00040 0.00057 -0.00189
O6 -0.00074 0.00187 -0.00011
O7 0.00406 -0.00125 0.00122
O8 0.00416 0.00354 0.00312
O9 -0.00051 -0.00220 0.00137
O10 -0.00127 -0.00522 0.00244
O11 0.00303 0.00161 0.00771
O12 -0.02915 -0.00463 -0.00020
O13 -0.00072 -0.00173 -0.00136
O14 -0.00070 0.00064 0.00325
O15 0.01963 -0.01744 -0.00399
O16 -0.00191 0.00936 -0.00607
O17 0.10135 0.18518 0.02143
O18 -0.01046 -0.01071 0.04062
O19 -0.00853 0.01571 0.00671
O20 -0.00745 -0.03400 0.02101
O21 -0.00167 -0.00388 0.00091
O22 -0.02361 -0.00693 -0.00217
O23 -0.02029 -0.05000 0.02120
O24 -0.00079 -0.00631 0.00277
O25 -0.00216 -0.02528 -0.02250
O26 0.00505 0.00404 0.00022
O27 -0.00133 0.00053 0.00165
O28 -0.00026 -0.00130 0.00046
O29 -0.00294 0.00094 -0.00009
O30 -0.00096 0.00110 0.00101
O31 -0.00117 0.00151 -0.00101
O32 0.00074 -0.00082 -0.00226
O33 -0.00030 0.00507 -0.00529
O34 -0.00023 -0.00022 -0.00025
O35 -0.00090 -0.00062 -0.00036
O36 0.00126 0.00007 -0.00148
O37 -0.00024 -0.00094 0.00000
O38 -0.00161 -0.00832 0.00154
O39 -0.00049 0.00071 0.00024
O40 0.00076 0.00001 -0.00094
O41 0.00071 -0.01235 -0.00239
O42 0.00016 -0.00215 0.00060

O17 moved by 0.00291 0.00333 0.01433; energy -89162.617413
V1 -0.00567 0.00449 -0.01151
V2 0.00086 0.00000 0.00483
V3 -0.00027 0.00343 0.00542
V4 0.04535 0.02610 0.03469
V5 -0.01740 0.01331 0.01975
V6 -0.00238 -0.00598 0.00338
V7 -0.01117 -0.01902 0.03025
V8 0.00020 0.00485 -0.00258
V9 0.00128 -0.00196 -0.00417
V10 -0.00025 -0.00008 -0.00370
V11 -0.00205 0.00461 -0.01150
V12 0.00220 -0.00519 -0.00817
Sn1 0.00265 -0.00012 -0.00179
Sn2 -0.00041 0.00080 -0.01040
Nb1 -0.00050 0.00079 -0.00311
Nb2 -0.00151 0.00048 -0.00331
Nb3 -0.00068 0.00411 -0.00237
Nb4 0.00438 -0.02588 0.01462
O1 0.00114 0.00102 0.00125
O2 0.00705 0.01545 0.02563
O3 0.00288 -0.00006 0.00083
O4 0.00022 -0.00069 -0.00069
O5 0.00005 0.00013 0.00350
O6 0.00076 -0.00194 0.00310
O7 -0.00163 0.00056 0.00014
O8 -0.00103 -0.00284 0.00569
O9 -0.00007 -0.00017 0.00104
O10 0.00156 0.00484 -0.00249
O11 0.01190 -0.00809 0.00831
O12 0.01546 0.00351 -0.00384
O13 -0.00054 0.00131 0.00156
O14 -0.00028 -0.00035 0.00179
O15 -0.01080 0.00717 -0.00132
O16 0.01386 -0.01153 0.00810
O17 -0.07792 -0.07038 -0.11727
O18 -0.00311 -0.01011 0.00171
O19 -0.00238 -0.00454 -0.00737
O20 -0.00118 0.00791 -0.01286
O21 0.00098 0.00252 -0.00139
O22 0.02163 0.00158 0.00018
O23 0.01217 0.02962 -0.01272
O24 -0.00011 -0.00250 0.00135
O25 0.00242 0.02701 0.01503
O26 -0.00131 -0.00159 0.00137
O27 0.00110 -0.00046 0.00029
O28 0.00019 -0.00031 -0.00248
O29 0.00207 -0.00060 0.00087
O30 0.00062 -0.00128 0.00357
O31 0.00035 -0.00008 0.00206
O32 -0.00072 0.00155 0.00503
O33 -0.00898 0.00135 0.01310
O34 -0.00008 0.00131 -0.00025
O35 0.00160 -0.00053 0.00025
O36 -0.00067 0.00119 0.00140
O37 -0.00111 -0.00388 0.00185
O38 0.00047 0.00323 -0.00011
O39 -0.00079 0.00051 0.00317
O40 -0.00054 -0.00016 0.00065
O41 0.00060 0.00460 -0.00075
O42 -0.00043 0.00099 0.00040

O17 moved by -0.00291 -0.00333 -0.01433; energy -89162.617423
V1 0.00432 -0.00725 0.01037
V2 -0.00129 0.00088 -0.00539
V3 -0.00043 -0.00222 -0.00374
V4 -0.04660 -0.02785 -0.03458
V5 0.01583 -0.01353 -0.01824
V6 0.00135 0.00500 -0.00354
V7 0.01159 0.01965 -0.02724
V8 0.00070 -0.00426 0.00109
V9 -0.00032 0.00326 0.00414
V10 -0.00137 -0.00126 0.00199
V11 0.00199 -0.00362 0.01090
V12 -0.00315 0.00468 0.00784
Sn1 -0.00199 -0.00084 0.00138
Sn2 0.00113 -0.00024 0.01064
Nb1 0.00130 -0.00076 0.00313
Nb2 0.00116 0.00078 0.00476
Nb3 0.00186 -0.00434 0.00167
Nb4 -0.00407 0.02595 -0.01452
O1 -0.00131 -0.00046 -0.00145
O2 -0.00693 -0.01451 -0.02607
O3 -0.00214 -0.00070 -0.00107
O4 0.00043 -0.00010 -0.00134
O5 0.00060 -0.00078 -0.00378
O6 -0.00108 0.00255 -0.00446
O7 0.00242 0.00000 0.00005
O8 0.00247 0.00331 -0.00565
O9 -0.00003 0.00144 -0.00134
O10 -0.00060 -0.00265 0.00211
O11 -0.01213 0.00851 -0.00769
O12 -0.01590 -0.00387 0.00329
O13 -0.00103 -0.00137 -0.00134
O14 0.00006 -0.00016 -0.00195
O15 0.01101 -0.00689 0.00133
O16 -0.01382 0.01082 -0.00756
O17 0.07855 0.06915 0.11599
O18 0.00282 0.01089 -0.00129
O19 0.00349 0.00374 0.00674
O20 0.00134 -0.00701 0.01209
O21 -0.00202 -0.00224 0.00152
O22 -0.02034 -0.00196 -0.00054
O23 -0.01241 -0.02967 0.01224
O24 0.00069 0.00143 -0.00092
O25 -0.00340 -0.02651 -0.01366
O26 0.00025 0.00109 -0.00189
O27 -0.00146 0.00043 -0.00001
O28 -0.00047 0.00024 0.00199
O29 -0.00160 0.00101 -0.00084
O30 -0.00046 0.00048 -0.00333
O31 -0.00117 0.00001 -0.00152
O32 0.00083 -0.00125 -0.00453
O33 0.00936 -0.00198 -0.01310
O34 0.00010 -0.00094 0.00142
O35 0.00061 -0.00047 -0.00064
O36 0.00019 -0.00067 -0.00171
O37 0.00012 0.00251 -0.00166
O38 -0.00029 -0.00225 -0.00038
O39 0.00019 0.00007 -0.00211
O40 0.00059 -0.00045 -0.00112
O41 0.00049 -0.00412 0.00089
O42 0.00004 -0.00067 0.00261

O18 moved by 0.01500 -0.00002 0.00000; energy -89162.617654
V1 0.00124 -0.00454 0.00114
V2 -0.00022 0.00012 0.00082
V3 -0.00810 -0.00287 -0.00066
V4 -0.00464 -0.00240 -0.00125
V5 0.00085 0.00076 -0.00390
V6 -0.00315 0.00021 -0.00066
V7 0.02056 -0.00388 0.01867
V8 0.06321 -0.05289 -0.10409
V9 -0.00070 0.00444 0.00302
V10 -0.00144 -0.00265 -0.00051
V11 -0.01393 0.00108 -0.00307
V12 -0.00107 0.00149 0.00265
Sn1 -0.00018 -0.00057 0.00073
Sn2 -0.00006 0.00040 0.00090
Nb1 -0.00046 0.00143 -0.00096
Nb2 0.00059 0.00051 0.00359
Nb3 0.00063 -0.00013 0.00071
Nb4 0.00169 0.00313 -0.00070
O1 -0.00122 0.00016 -0.00067
O2 -0.00271 0.00460 -0.00788
O3 -0.00026 -0.00070 -0.00045
O4 0.00063 -0.00004 -0.00077
O5 0.00058 -0.00014 -0.00041
O6 -0.00058 0.00118 -0.00227
O7 0.00009 0.00031 -0.00009
O8 0.00123 0.00075 -0.00038
O9 0.00009 0.00122 -0.00062
O10 0.00112 0.00216 -0.00042
O11 -0.00069 0.00053 0.00083
O12 0.01332 -0.00407 0.01129
O13 -0.00120 -0.00046 0.00025
O14 -0.00002 -0.00033 -0.00060
O15 0.00598 -0.00178 -0.01483
O16 0.00344 -0.00038 0.00610
O17 0.00005 0.01034 -0.00566
O18 -0.11011 0.05342 0.09478
O19 0.00182 -0.00115 -0.00005
O20 0.00006 0.00128 -0.00102
O21 0.00196 -0.00151 -0.00040
O22 0.00154 -0.00037 0.00016
O23 -0.00291 0.00063 0.00496
O24 -0.00107 0.00438 -0.00239
O25 -0.00040 0.00044 0.00196
O26 -0.00462 0.01129 0.01831
O27 -0.00005 -0.00008 -0.00006
O28 -0.00002 -0.00025 -0.00075
O29 0.02690 -0.00586 -0.01212
O30 0.00222 -0.00178 -0.00349
O31 -0.00012 -0.00138 0.00000
O32 0.00050 -0.00032 -0.00156
O33 0.00439 -0.01562 -0.00230
O34 0.00040 -0.00079 0.00168
O35 0.00159 -0.00066 -0.00021
O36 -0.00206 -0.00030 -0.00061
O37 0.00489 0.00074 0.00287
O38 0.00005 0.00056 -0.00064
O39 0.00043 -0.00073 -0.00062
O40 0.00055 -0.00048 -0.00081
O41 0.00000 -0.00048 0.00029
O42 -0.00058 0.00202 0.00214

O18 moved by -0.01500 0.00002 0.00000; energy -89162.617649
V1 -0.00256 0.00157 -0.00223
V2 -0.00022 0.00082 -0.00145
V3 0.00740 0.00395 0.00234
V4 0.00508 0.00110 0.00069
V5 -0.00260 -0.00101 0.00547
V6 0.00212 -0.00118 0.00052
V7 -0.02040 0.00363 -0.01647
V8 -0.06445 0.05401 0.10404
V9 0.00170 -0.00323 -0.00299
V10 -0.00015 0.00139 -0.00117
V11 0.01384 -0.00006 0.00247
V12 0.00002 -0.00192 -0.00284
Sn1 0.00084 -0.00040 -0.00125
Sn2 0.00078 0.00017 -0.00062
Nb1 0.00127 -0.00145 0.00102
Nb2 -0.00093 0.00077 -0.00233
Nb3 0.00056 -0.00009 -0.00146
Nb4 -0.00133 -0.00303 0.00087
O1 0.00105 0.00038 0.00046
O2 0.00254 -0.00416 0.00651
O3 0.00098 -0.00003 0.00022
O4 -0.00002 -0.00072 -0.00118
O5 0.00007 -0.00049 0.00008
O6 0.00024 -0.00055 0.00088
O7 0.00073 0.00024 0.00027
O8 0.00026 -0.00024 0.00031
O9 -0.00020 0.00004 0.00034
O10 -0.00015 0.00007 0.00001
O11 0.00022 0.00006 -0.00027
O12 -0.01339 0.00359 -0.01142
O13 -0.00036 0.00041 -0.00002
O14 -0.00021 -0.00017 0.00045
O15 -0.00561 0.00210 0.01535
O16 -0.00334 -0.00050 -0.00544
O17 -0.00061 -0.01067 0.00548
O18 0.11180 -0.05277 -0.09516
O19 -0.00081 0.00034 -0.00047
O20 -0.00005 -0.00055 0.00025
O21 -0.00296 0.00181 0.00051
O22 0.00003 -0.00005 -0.00061
O23 0.00246 -0.00088 -0.00544
O24 0.00159 -0.00553 0.00295
O25 -0.00029 0.00055 -0.00034
O26 0.00349 -0.01200 -0.01902
O27 -0.00032 0.00005 0.00035
O28 -0.00027 0.00020 0.00030
O29 -0.02587 0.00614 0.01170
O30 -0.00211 0.00108 0.00390
O31 -0.00072 0.00128 0.00052
O32 -0.00036 0.00059 0.00195
O33 -0.00430 0.01494 0.00229
O34 -0.00040 0.00119 -0.00056
O35 0.00059 -0.00034 -0.00020
O36 0.00154 0.00084 0.00033
O37 -0.00598 -0.00205 -0.00280
O38 0.00012 0.00035 0.00019
O39 -0.00103 0.00132 0.00167
O40 -0.00050 -0.00011 0.00037
O41 0.00105 0.00089 -0.00016
O42 0.00019 -0.00169 0.00084

O18 moved by 0.00253 0.01479 -0.00001; energy -89162.617059
V1 -0.00221 0.00133 -0.00380
V2 0.00038 0.00018 -0.00200
V3 0.00059 0.00269 -0.00026
V4 -0.00064 -0.00001 0.00166
V5 0.00126 0.00046 0.01010
V6 0.00226 -0.00429 0.00142
V7 0.00015 0.01603 -0.03072
V8 -0.03962 0.12822 0.17151
V9 0.00469 -0.00866 -0.00455
V10 0.00066 0.00092 0.00583
V11 -0.00549 0.00748 0.00235
V12 -0.00082 -0.00097 -0.00598
Sn1 0.00076 -0.00071 -0.00288
Sn2 -0.00363 -0.00953 0.00008
Nb1 0.00079 -0.00216 0.00205
Nb2 -0.00145 0.00263 -0.01067
Nb3 0.00052 -0.00010 -0.00251
Nb4 -0.00062 -0.01447 0.00617
O1 0.00215 0.00036 0.00143
O2 0.00310 -0.00464 0.01073
O3 0.00160 0.00073 0.00143
O4 -0.00019 0.00014 0.00149
O5 0.00088 0.00030 0.00351
O6 -0.00004 0.00029 -0.00080
O7 0.00047 0.00064 0.00071
O8 0.00031 -0.00008 0.00048
O9 -0.00070 -0.00169 0.00136
O10 0.00064 0.00193 -0.00049
O11 -0.00007 0.00039 -0.00110
O12 0.00098 -0.00387 -0.00058
O13 -0.00073 0.00073 -0.00032
O14 -0.00011 -0.00011 0.00062
O15 -0.00552 -0.00102 0.00463
O16 0.00012 -0.00182 -0.00214
O17 0.00372 0.01191 -0.01493
O18 0.03204 -0.19858 -0.17755
O19 0.00095 -0.00249 0.00020
O20 -0.00054 0.00208 -0.00011
O21 -0.00483 0.00317 0.00063
O22 -0.00091 0.00051 -0.00101
O23 0.00515 0.01905 0.01504
O24 0.00131 -0.01309 -0.00399
O25 -0.00118 0.00403 -0.00259
O26 0.01967 0.01526 0.01804
O27 -0.00025 0.00010 0.00052
O28 -0.00039 0.00085 0.00163
O29 0.00230 -0.00419 -0.00377
O30 -0.00356 0.00557 0.01327
O31 -0.00035 -0.00041 0.00001
O32 0.00017 0.00038 0.00230
O33 -0.01567 0.02701 0.00169
O34 -0.00097 0.00280 -0.00276
O35 0.00094 -0.00053 -0.00044
O36 0.00161 0.00378 0.00013
O37 -0.00280 -0.00186 -0.00199
O38 -0.00015 -0.00018 0.00123
O39 -0.00185 0.00260 0.00249
O40 -0.00073 0.00007 0.00138
O41 0.00249 0.00312 -0.00014
O42 0.00334 0.00775 -0.00807

O18 moved by -0.00253 -0.01479 0.00001; energy -89162.617049
V1 0.00088 -0.00430 0.00273
V2 -0.00081 0.00076 0.00138
V3 -0.00134 -0.00154 0.00199
V4 0.00107 -0.00139 -0.00219
V5 -0.00296 -0.00078 -0.00857
V6 -0.00326 0.00335 -0.00158
V7 0.00032 -0.01617 0.03309
V8 0.04261 -0.12765 -0.17800
V9 -0.00372 0.00993 0.00461
V10 -0.00225 -0.00213 -0.00742
V11 0.00548 -0.00652 -0.00301
V12 -0.00020 0.00054 0.00580
Sn1 -0.00011 -0.00027 0.00241
Sn2 0.00437 0.01015 0.00017
Nb1 -0.00001 0.00220 -0.00203
Nb2 0.00111 -0.00137 0.01203
Nb3 0.00067 -0.00012 0.00179
Nb4 0.00100 0.01455 -0.00593
O1 -0.00234 0.00019 -0.00166
O2 -0.00325 0.00507 -0.01207
O3 -0.00087 -0.00146 -0.00167
O4 0.00083 -0.00092 -0.00349
O5 -0.00024 -0.00094 -0.00384
O6 -0.00031 0.00035 -0.00062
O7 0.00034 -0.00008 -0.00052
O8 0.00117 0.00059 -0.00056
O9 0.00059 0.00296 -0.00166
O10 0.00032 0.00025 0.00010
O11 -0.00041 0.00021 0.00165
O12 -0.00147 0.00360 0.00006
O13 -0.00084 -0.00079 0.00055
O14 -0.00012 -0.00039 -0.00077
O15 0.00595 0.00124 -0.00461
O16 0.00011 0.00100 0.00278
O17 -0.00450 -0.01273 0.01517
O18 -0.03468 0.19981 0.18347
O19 0.00004 0.00172 -0.00075
O20 0.00054 -0.00133 -0.00066
O21 0.00377 -0.00282 -0.00049
O22 0.00249 -0.00093 0.00056
O23 -0.00539 -0.01904 -0.01508
O24 -0.00082 0.01206 0.00460
O25 0.00049 -0.00302 0.00422
O26 -0.02104 -0.01596 -0.01903
O27 -0.00013 -0.00013 -0.00024
O28 0.00009 -0.00091 -0.00210
O29 -0.00195 0.00462 0.00390
O30 0.00373 -0.00640 -0.01307
O31 -0.00047 0.00034 0.00052
O32 -0.00003 -0.00011 -0.00189
O33 0.01626 -0.02825 -0.00186
O34 0.00098 -0.00242 0.00390
O35 0.00130 -0.00047 0.00003
O36 -0.00213 -0.00321 -0.00041
O37 0.00182 0.00045 0.00219
O38 0.00031 0.00109 -0.00169
O39 0.00127 -0.00202 -0.00146
O40 0.00078 -0.00067 -0.00184
O41 -0.00144 -0.00271 0.00027
O42 -0.00354 -0.00711 0.01078

O18 moved by 0.00291 0.00333 0.01433; energy -89162.614923
V1 -0.00813 0.01336 -0.01562
V2 0.00064 0.00184 -0.00999
V3 -0.00094 -0.00098 0.00092
V4 0.01514 0.00862 0.00922
V5 -0.00316 0.00850 0.01648
V6 0.00132 -0.00870 0.00597
V7 -0.01626 0.02584 -0.03653
V8 -0.07910 0.17874 0.33878
V9 0.00835 -0.01490 -0.00046
V10 0.01173 0.02200 0.00183
V11 -0.00457 0.00585 0.01159
V12 -0.00110 -0.00517 -0.01828
Sn1 0.00203 -0.00016 -0.01023
Sn2 -0.00752 -0.01862 0.00163
Nb1 0.00291 0.00209 -0.00038
Nb2 -0.00537 0.00456 -0.03254
Nb3 0.00091 0.00104 -0.01095
Nb4 -0.00177 -0.02219 0.02072
O1 0.00698 0.00076 0.00400
O2 0.01394 -0.02397 0.04296
O3 0.00407 0.00233 0.00517
O4 -0.00198 0.00261 0.00787
O5 0.00136 0.00091 0.00994
O6 0.00174 -0.00428 0.00977
O7 0.00128 0.00072 0.00208
O8 -0.00031 -0.00210 0.00266
O9 -0.00170 -0.00472 0.00517
O10 0.00154 0.00821 -0.00367
O11 0.00110 -0.00176 0.00079
O12 0.02945 -0.01047 0.01279
O13 0.00003 -0.00144 -0.00111
O14 -0.00066 0.00058 0.00584
O15 -0.02108 0.00330 0.01386
O16 -0.00245 -0.00054 -0.01531
O17 -0.01392 -0.03308 0.00858
O18 0.07551 -0.21816 -0.45794
O19 0.00114 -0.00485 0.00291
O20 -0.00035 -0.00204 0.00311
O21 -0.00511 0.00305 -0.00074
O22 -0.00238 -0.00057 -0.00227
O23 0.00992 0.04123 0.01212
O24 -0.01119 -0.04132 0.02931
O25 -0.00099 0.00384 -0.01032
O26 0.04469 0.03118 0.01858
O27 -0.00082 -0.00056 0.00203
O28 -0.00075 0.00209 0.00458
O29 -0.01367 -0.00081 -0.00292
O30 -0.01278 0.01606 0.04504
O31 0.00036 0.00158 -0.00040
O32 -0.00028 0.00184 0.00735
O33 -0.01234 0.02060 -0.02085
O34 -0.00188 0.00460 -0.00839
O35 -0.00533 -0.00074 -0.00067
O36 0.00088 0.00439 -0.00039
O37 0.00031 -0.00413 -0.00041
O38 -0.00033 -0.00125 0.00372
O39 -0.00214 0.00184 0.00407
O40 -0.00225 0.00133 0.00522
O41 0.00318 0.00308 -0.00141
O42 0.00216 -0.00106 -0.01487

O18 moved by -0.00291 -0.00333 -0.01433; energy -89162.614802
V1 0.00671 -0.01592 0.01434
V2 -0.00107 -0.00094 0.00928
V3 0.00058 0.00229 0.00103
V4 -0.01472 -0.01004 -0.00959
V5 0.00150 -0.00879 -0.01479
V6 -0.00245 0.00768 -0.00599
V7 0.01609 -0.02565 0.04354
V8 0.09147 -0.19639 -0.36796
V9 -0.00734 0.01618 0.00035
V10 -0.01331 -0.02313 -0.00374
V11 0.00464 -0.00516 -0.01230
V12 0.00015 0.00459 0.01780
Sn1 -0.00136 -0.00074 0.00964
Sn2 0.00826 0.01927 -0.00144
Nb1 -0.00213 -0.00189 0.00019
Nb2 0.00506 -0.00338 0.03392
Nb3 0.00029 -0.00130 0.01019
Nb4 0.00218 0.02217 -0.01993
O1 -0.00722 -0.00019 -0.00419
O2 -0.01371 0.02378 -0.04307
O3 -0.00331 -0.00310 -0.00538
O4 0.00256 -0.00338 -0.00982
O5 -0.00072 -0.00158 -0.01015
O6 -0.00204 0.00481 -0.01097
O7 -0.00046 -0.00015 -0.00187
O8 0.00173 0.00254 -0.00274
O9 0.00161 0.00606 -0.00547
O10 -0.00057 -0.00587 0.00318
O11 -0.00157 0.00232 -0.00027
O12 -0.02953 0.00984 -0.01323
O13 -0.00162 0.00133 0.00135
O14 0.00041 -0.00106 -0.00584
O15 0.02032 -0.00290 -0.01350
O16 0.00272 -0.00022 0.01571
O17 0.01323 0.03250 -0.00900
O18 -0.08617 0.23660 0.48032
O19 -0.00015 0.00396 -0.00347
O20 0.00035 0.00282 -0.00392
O21 0.00417 -0.00279 0.00080
O22 0.00394 0.00013 0.00179
O23 -0.00982 -0.04001 -0.01233
O24 0.01174 0.04055 -0.02911
O25 0.00027 -0.00280 0.01186
O26 -0.04665 -0.03217 -0.01926
O27 0.00044 0.00052 -0.00172
O28 0.00046 -0.00214 -0.00506
O29 0.01374 0.00143 0.00326
O30 0.01314 -0.01723 -0.04538
O31 -0.00122 -0.00161 0.00097
O32 0.00038 -0.00151 -0.00675
O33 0.01240 -0.02105 0.02152
O34 0.00189 -0.00420 0.00947
O35 0.00758 -0.00028 0.00028
O36 -0.00137 -0.00387 0.00013
O37 -0.00115 0.00267 0.00075
O38 0.00051 0.00222 -0.00416
O39 0.00154 -0.00129 -0.00292
O40 0.00231 -0.00193 -0.00562
O41 -0.00211 -0.00268 0.00152
O42 -0.00257 0.00108 0.01775

O19 moved by 0.01500 -0.00002 0.00000; energy -89162.617399
V1 -0.01771 -0.00612 -0.00162
V2 -0.00011 0.00536 -0.00535
V3 0.03894 -0.00290 -0.01142
V4 0.02981 -0.01870 -0.01220
V5 -0.01498 -0.00701 -0.00336
V6 0.00726 0.01133 -0.00107
V7 -0.01600 -0.00790 0.00272
V8 -0.00089 -0.00031 -0.00077
V9 -0.00048 0.00082 -0.00058
V10 -0.00148 0.00003 -0.00047
V11 0.00036 -0.00046 -0.00054
V12 -0.00408 -0.00157 -0.00175
Sn1 0.01336 -0.00560 0.00825
Sn2 0.00079 -0.00132 0.00494
Nb1 0.00185 -0.00008 -0.00285
Nb2 0.00260 0.00357 0.01159
Nb3 -0.00006 0.00112 0.00308
Nb4 -0.00128 0.00802 -0.00059
O1 0.00295 0.00006 -0.00052
O2 0.00206 0.00115 0.00006
O3 0.00822 -0.00215 -0.01030
O4 0.00486 -0.01650 -0.01008
O5 0.00131 0.00007 0.00021
O6 0.00134 -0.00046 -0.00051
O7 0.00330 -0.00045 0.00017
O8 0.01721 -0.00390 0.00970
O9 -0.00078 -0.00108 -0.00083
O10 -0.00604 -0.02451 0.01345
O11 0.00563 0.00237 -0.00186
O12 0.03401 -0.00480 0.01763
O13 -0.00155 -0.00119 -0.00047
O14 -0.00064 -0.00015 0.00162
O15 0.00889 0.01654 -0.00652
O16 -0.00690 0.00384 0.00194
O17 0.02874 0.00420 -0.01017
O18 0.00115 0.00060 0.00051
O19 -0.14511 0.06018 0.00797
O20 0.00132 -0.00678 0.00197
O21 -0.00626 0.00003 0.00039
O22 0.00144 0.00441 0.00577
O23 0.00234 0.00204 -0.00105
O24 0.00024 -0.00099 0.00024
O25 0.00383 -0.01174 -0.01290
O26 0.00017 0.00085 -0.00028
O27 -0.00446 -0.00083 -0.00015
O28 -0.00008 -0.00220 -0.00350
O29 0.00001 0.00048 0.00033
O30 -0.00074 0.00036 -0.00222
O31 -0.00139 0.00058 0.00018
O32 0.00036 0.00052 0.00084
O33 0.00144 -0.00010 -0.00035
O34 0.00007 -0.00113 0.00432
O35 0.00155 -0.00058 -0.00006
O36 0.00166 0.00047 -0.00074
O37 -0.00068 -0.00074 0.00084
O38 -0.00038 -0.00090 0.00046
O39 -0.00030 0.00037 0.00138
O40 -0.00142 0.00475 0.00384
O41 0.00417 0.00040 0.00024
O42 0.00060 -0.00135 0.00040

O19 moved by -0.01500 0.00002 0.00000; energy -89162.617382
V1 0.01631 0.00317 0.00048
V2 -0.00030 -0.00444 0.00469
V3 -0.03971 0.00493 0.01250
V4 -0.02939 0.01620 0.01052
V5 0.01313 0.00701 0.00479
V6 -0.00838 -0.01229 0.00092
V7 0.01669 0.00757 0.00007
V8 0.00179 0.00086 -0.00051
V9 0.00143 0.00050 0.00063
V10 -0.00017 -0.00141 -0.00120
V11 -0.00044 0.00146 -0.00012
V12 0.00314 0.00115 0.00151
Sn1 -0.01287 0.00464 -0.00906
Sn2 -0.00006 0.00192 -0.00468
Nb1 -0.00106 0.00010 0.00291
Nb2 -0.00294 -0.00221 -0.01019
Nb3 0.00114 -0.00137 -0.00384
Nb4 0.00171 -0.00791 0.00076
O1 -0.00317 0.00049 0.00030
O2 -0.00221 -0.00079 -0.00131
O3 -0.00745 0.00138 0.01011
O4 -0.00422 0.01603 0.00834
O5 -0.00067 -0.00072 -0.00051
O6 -0.00166 0.00111 -0.00089
O7 -0.00249 0.00100 0.00001
O8 -0.01556 0.00433 -0.00965
O9 0.00069 0.00235 0.00053
O10 0.00699 0.02688 -0.01397
O11 -0.00618 -0.00189 0.00250
O12 -0.03532 0.00481 -0.01868
O13 -0.00003 0.00114 0.00069
O14 0.00042 -0.00037 -0.00180
O15 -0.00876 -0.01614 0.00659
O16 0.00711 -0.00471 -0.00111
O17 -0.02850 -0.00458 0.00969
O18 -0.00147 0.00013 -0.00021
O19 0.14638 -0.06140 -0.00567
O20 -0.00131 0.00748 -0.00275
O21 0.00530 0.00025 -0.00028
O22 0.00021 -0.00493 -0.00615
O23 -0.00273 -0.00232 0.00060
O24 0.00035 -0.00001 0.00016
O25 -0.00453 0.01279 0.01447
O26 -0.00130 -0.00139 -0.00026
O27 0.00414 0.00095 0.00039
O28 -0.00021 0.00214 0.00307
O29 0.00050 -0.00008 -0.00030
O30 0.00091 -0.00118 0.00241
O31 0.00056 -0.00065 0.00035
O32 -0.00025 -0.00023 -0.00039
O33 -0.00128 -0.00050 0.00049
O34 -0.00005 0.00151 -0.00320
O35 0.00069 -0.00042 -0.00034
O36 -0.00214 0.00006 0.00042
O37 -0.00032 -0.00065 -0.00066
O38 0.00055 0.00182 -0.00091
O39 -0.00031 0.00022 -0.00039
O40 0.00142 -0.00542 -0.00435
O41 -0.00315 -0.00003 -0.00013
O42 -0.00099 0.00166 0.00259

O19 moved by 0.00253 0.01479 -0.00001; energy -89162.617023
V1 0.00371 0.00920 0.00086
V2 0.00481 -0.00891 0.00637
V3 -0.02367 0.05295 0.00632
V4 -0.00752 0.02975 -0.00807
V5 -0.00520 0.01304 0.00078
V6 -0.01013 -0.02315 -0.00027
V7 -0.01187 0.01053 -0.00263
V8 0.00084 0.00365 0.00135
V9 0.00153 0.00100 0.00009
V10 -0.00062 -0.00225 0.00142
V11 0.00014 0.00138 -0.00022
V12 -0.00320 -0.00409 -0.00229
Sn1 -0.00149 0.01780 0.00171
Sn2 -0.00016 0.00283 -0.00559
Nb1 -0.00095 -0.00072 0.00483
Nb2 0.00119 0.00018 -0.01560
Nb3 -0.00974 -0.01480 -0.00239
Nb4 0.00128 -0.01771 0.00449
O1 -0.00165 0.00044 0.00098
O2 0.00014 -0.00393 0.00761
O3 -0.00011 -0.00695 0.00054
O4 -0.01350 0.02428 0.01363
O5 0.00130 -0.00261 -0.00004
O6 -0.00046 0.00064 -0.00254
O7 -0.00104 0.00189 -0.00019
O8 -0.01200 -0.00058 -0.00616
O9 0.00153 0.00754 -0.00165
O10 0.01005 0.03593 -0.01701
O11 0.00275 0.00074 -0.00167
O12 -0.02310 -0.01445 -0.00852
O13 -0.00023 0.00114 0.00062
O14 -0.00019 -0.00060 -0.00355
O15 0.04501 0.02497 -0.01447
O16 0.00367 -0.00948 -0.01235
O17 -0.01766 -0.01183 0.00127
O18 -0.00067 -0.00158 -0.00372
O19 0.03642 -0.20436 0.02296
O20 -0.00465 0.01074 -0.00176
O21 0.00530 0.00219 -0.00035
O22 0.02024 0.01220 0.01533
O23 0.00142 0.01101 -0.00387
O24 0.00048 0.00080 -0.00032
O25 -0.00413 0.01371 0.01767
O26 -0.00125 -0.00190 -0.00020
O27 0.00916 0.02294 -0.01139
O28 -0.00042 0.00496 0.00682
O29 -0.00016 -0.00015 -0.00012
O30 0.00065 -0.00213 0.00290
O31 0.00023 -0.00166 0.00048
O32 0.00012 0.00071 0.00121
O33 0.00038 -0.00255 0.00340
O34 0.00005 0.00224 -0.00297
O35 0.00106 -0.00034 -0.00071
O36 -0.00196 0.00011 0.00032
O37 -0.00008 0.00056 -0.00118
O38 0.00095 0.00647 -0.00161
O39 -0.00030 0.00005 -0.00116
O40 0.00406 0.00315 0.00917
O41 0.00046 0.00364 0.00045
O42 -0.00082 0.00143 0.00095

O19 moved by -0.00253 -0.01479 0.00001; energy -89162.617053
V1 -0.00500 -0.01206 -0.00199
V2 -0.00524 0.00976 -0.00705
V3 0.02014 -0.04749 -0.00747
V4 0.00928 -0.03210 0.00576
V5 0.00356 -0.01310 0.00061
V6 0.00890 0.02196 0.00017
V7 0.01227 -0.01053 0.00527
V8 0.00006 -0.00309 -0.00260
V9 -0.00056 0.00030 -0.00001
V10 -0.00103 0.00085 -0.00301
V11 -0.00021 -0.00037 -0.00037
V12 0.00239 0.00375 0.00203
Sn1 0.00222 -0.01876 -0.00170
Sn2 0.00088 -0.00223 0.00587
Nb1 0.00174 0.00070 -0.00470
Nb2 -0.00154 0.00140 0.01668
Nb3 0.01084 0.01440 0.00157
Nb4 -0.00088 0.01768 -0.00426
O1 0.00137 0.00008 -0.00117
O2 -0.00029 0.00420 -0.00869
O3 0.00112 0.00595 -0.00102
O4 0.01355 -0.02409 -0.01483
O5 -0.00064 0.00193 -0.00029
O6 0.00010 0.00005 0.00111
O7 0.00181 -0.00131 0.00039
O8 0.01324 0.00122 0.00598
O9 -0.00162 -0.00628 0.00138
O10 -0.00897 -0.03314 0.01631
O11 -0.00325 -0.00014 0.00233
O12 0.02235 0.01366 0.00803
O13 -0.00135 -0.00118 -0.00040
O14 -0.00003 0.00010 0.00336
O15 -0.04359 -0.02395 0.01416
O16 -0.00340 0.00854 0.01301
O17 0.01680 0.01147 -0.00131
O18 0.00037 0.00230 0.00400
O19 -0.03385 0.19898 -0.01881
O20 0.00475 -0.01008 0.00100
O21 -0.00618 -0.00190 0.00045
O22 -0.01893 -0.01275 -0.01600
O23 -0.00182 -0.01121 0.00339
O24 0.00011 -0.00180 0.00072
O25 0.00339 -0.01259 -0.01600
O26 0.00012 0.00135 -0.00034
O27 -0.00951 -0.02310 0.01196
O28 0.00014 -0.00495 -0.00717
O29 0.00067 0.00055 0.00015
O30 -0.00046 0.00128 -0.00270
O31 -0.00106 0.00157 0.00004
O32 -0.00002 -0.00045 -0.00079
O33 -0.00026 0.00197 -0.00329
O34 -0.00003 -0.00182 0.00402
O35 0.00117 -0.00065 0.00030
O36 0.00144 0.00044 -0.00063
O37 -0.00091 -0.00193 0.00134
O38 -0.00079 -0.00557 0.00116
O39 -0.00031 0.00056 0.00209
O40 -0.00408 -0.00400 -0.00968
O41 0.00056 -0.00324 -0.00031
O42 0.00043 -0.00112 0.00199

O19 moved by 0.00291 0.00333 0.01433; energy -89162.616280
V1 -0.00341 -0.00137 0.00205
V2 -0.00374 0.00448 0.00751
V3 0.01853 -0.01146 0.06189
V4 -0.01632 0.01496 0.06966
V5 -0.00431 -0.00201 0.00751
V6 -0.00003 -0.00065 0.00396
V7 -0.00415 0.00463 0.01077
V8 -0.00085 0.00044 -0.00796
V9 0.00021 -0.00008 -0.00810
V10 0.00007 0.00141 -0.00975
V11 -0.00438 0.00489 -0.01909
V12 -0.01496 -0.00863 -0.00282
Sn1 0.01104 -0.00576 0.08422
Sn2 -0.00007 0.00125 -0.01295
Nb1 -0.00042 0.00359 -0.00994
Nb2 0.00383 -0.01439 -0.00134
Nb3 0.01032 0.00521 0.00939
Nb4 0.00194 -0.00979 0.00556
O1 0.00039 0.00208 -0.00057
O2 -0.00063 0.00295 -0.00984
O3 -0.01915 0.00983 0.01366
O4 -0.00487 0.00552 -0.02041
O5 -0.00058 0.00030 0.00429
O6 0.00109 -0.00303 0.00479
O7 -0.00043 -0.00043 -0.00103
O8 0.02209 -0.00772 0.00702
O9 -0.00028 0.00381 -0.00142
O10 -0.00060 -0.00490 0.00310
O11 -0.00096 -0.00018 -0.00912
O12 0.01359 -0.00500 0.00254
O13 -0.00003 0.00090 0.00257
O14 -0.00023 0.00001 0.00417
O15 0.00076 0.00082 -0.00691
O16 0.00000 -0.01155 0.04814
O17 -0.01516 -0.00628 -0.00417
O18 0.00013 0.00042 0.00246
O19 -0.00958 -0.01516 -0.30288
O20 -0.00151 0.00548 -0.01465
O21 0.00071 0.00098 -0.00076
O22 0.01744 0.01339 0.01000
O23 0.00078 0.00223 -0.00205
O24 -0.00014 -0.00317 0.00236
O25 -0.00535 0.01915 0.01604
O26 -0.00080 -0.00033 0.00225
O27 -0.00839 -0.02102 0.00251
O28 0.00046 -0.00335 -0.01030
O29 0.00437 -0.00061 0.00121
O30 0.00024 -0.00050 0.00814
O31 0.00105 0.00178 0.00353
O32 0.00007 0.00340 0.00866
O33 -0.00004 -0.00030 0.00438
O34 0.00028 0.00011 0.00455
O35 0.00110 -0.00071 0.00129
O36 -0.00112 0.00028 0.00243
O37 -0.00193 -0.00682 0.00433
O38 0.00142 0.00329 -0.00187
O39 -0.00004 -0.00111 0.00887
O40 0.01265 0.02367 0.01747
O41 0.00095 0.00299 -0.00070
O42 -0.00102 0.00210 0.00535

O19 moved by -0.00291 -0.00333 -0.01433; energy -89162.616317
V1 0.00208 -0.00156 -0.00305
V2 0.00330 -0.00354 -0.00808
V3 -0.01932 0.01401 -0.06053
V4 0.01979 -0.01927 -0.07376
V5 0.00246 0.00164 -0.00623
V6 -0.00087 0.00002 -0.00413
V7 0.00472 -0.00487 -0.00782
V8 0.00175 0.00007 0.00655
V9 0.00075 0.00141 0.00805
V10 -0.00171 -0.00276 0.00802
V11 0.00438 -0.00394 0.01847
V12 0.01376 0.00813 0.00262
Sn1 -0.00930 0.00263 -0.07413
Sn2 0.00080 -0.00066 0.01321
Nb1 0.00124 -0.00361 0.00992
Nb2 -0.00410 0.01553 0.00288
Nb3 -0.00913 -0.00541 -0.01000
Nb4 -0.00157 0.01009 -0.00553
O1 -0.00056 -0.00151 0.00033
O2 0.00049 -0.00256 0.00837
O3 0.01938 -0.01042 -0.01368
O4 0.00541 -0.00613 0.01838
O5 0.00122 -0.00095 -0.00458
O6 -0.00142 0.00366 -0.00617
O7 0.00125 0.00096 0.00119
O8 -0.02028 0.00808 -0.00709
O9 0.00018 -0.00248 0.00108
O10 0.00136 0.00646 -0.00320
O11 0.00059 0.00075 0.00964
O12 -0.01386 0.00479 -0.00283
O13 -0.00154 -0.00096 -0.00234
O14 0.00001 -0.00051 -0.00431
O15 -0.00094 -0.00087 0.00715
O16 0.00039 0.01108 -0.04880
O17 0.01480 0.00596 0.00416
O18 -0.00043 0.00036 -0.00203
O19 0.00702 0.01862 0.29604
O20 0.00153 -0.00469 0.01395
O21 -0.00179 -0.00072 0.00089
O22 -0.01626 -0.01421 -0.01057
O23 -0.00120 -0.00266 0.00164
O24 0.00073 0.00215 -0.00194
O25 0.00466 -0.01838 -0.01464
O26 -0.00027 -0.00018 -0.00277
O27 0.00794 0.02071 -0.00228
O28 -0.00074 0.00324 0.00971
O29 -0.00397 0.00104 -0.00116
O30 -0.00009 -0.00030 -0.00791
O31 -0.00189 -0.00189 -0.00298
O32 0.00006 -0.00309 -0.00817
O33 0.00018 -0.00029 -0.00417
O34 -0.00026 0.00023 -0.00331
O35 0.00112 -0.00029 -0.00167
O36 0.00064 0.00024 -0.00274
O37 0.00096 0.00550 -0.00414
O38 -0.00125 -0.00234 0.00136
O39 -0.00058 0.00170 -0.00790
O40 -0.01232 -0.02363 -0.01751
O41 0.00010 -0.00262 0.00082
O42 0.00063 -0.00178 -0.00228

O20 moved by 0.01500 -0.00002 0.00000; energy -89162.617592
V1 -0.00393 -0.00262 -0.00035
V2 0.04282 -0.00959 0.01197
V3 -0.00063 0.00422 0.00086
V4 0.02156 -0.00858 -0.00343
V5 -0.01172 -0.00320 0.00233
V6 -0.01125 -0.00013 -0.00410
V7 0.00273 0.00484 0.00124
V8 -0.00023 0.00248 -0.00174
V9 -0.00024 -0.00048 -0.00064
V10 0.00003 -0.00128 0.00527
V11 -0.00012 0.00216 -0.00491
V12 0.00006 0.00093 -0.00125
Sn1 0.00259 0.00257 0.00343
Sn2 0.00031 -0.00059 -0.00104
Nb1 0.00155 -0.00142 -0.00378
Nb2 -0.00092 0.00124 0.00146
Nb3 -0.01536 -0.00502 0.00122
Nb4 0.01683 -0.00702 0.00578
O1 0.00027 -0.00016 -0.00012
O2 0.00015 -0.00037 -0.00046
O3 0.00134 -0.00062 -0.00050
O4 0.00070 -0.00122 -0.00230
O5 0.00042 -0.00001 0.00016
O6 0.00089 0.00115 -0.00323
O7 0.01461 -0.00867 0.02462
O8 0.00052 0.00550 0.00501
O9 0.00098 0.00149 -0.00066
O10 0.00113 0.00123 -0.00013
O11 0.00126 0.00054 -0.00178
O12 0.00037 -0.00124 -0.00035
O13 -0.00081 0.00071 0.00023
O14 -0.00103 0.00283 0.00924
O15 -0.00219 -0.00001 -0.00005
O16 0.00302 -0.00447 0.00625
O17 -0.00274 0.00763 -0.00285
O18 -0.00010 -0.00019 -0.00008
O19 0.00182 -0.00539 -0.00096
O20 -0.11889 0.03710 -0.02029
O21 0.00517 0.00531 0.00650
O22 0.01919 -0.00565 0.00652
O23 -0.00133 -0.00816 0.00021
O24 0.00003 -0.00224 0.00064
O25 -0.00773 0.00566 0.00068
O26 -0.00085 -0.00054 0.00007
O27 0.01232 -0.00125 -0.01625
O28 0.00488 0.00069 -0.00077
O29 0.00110 -0.00012 0.00039
O30 0.00014 -0.00040 0.00020
O31 -0.00039 0.00046 0.00074
O32 -0.00017 0.00009 0.00126
O33 0.00075 -0.00082 0.00214
O34 0.00076 0.00017 0.00226
O35 0.00207 -0.00062 -0.00087
O36 0.00029 0.00126 0.00004
O37 -0.00098 -0.00287 0.00144
O38 -0.00334 -0.00118 -0.00324
O39 -0.00093 0.00071 0.00008
O40 -0.00066 -0.00068 -0.00054
O41 0.02108 0.00039 -0.00772
O42 0.00282 -0.00450 -0.01786

O20 moved by -0.01500 0.00002 0.00000; energy -89162.617591
V1 0.00268 -0.00030 -0.00076
V2 -0.04372 0.01082 -0.01307
V3 -0.00015 -0.00310 0.00079
V4 -0.02085 0.00696 0.00301
V5 0.01008 0.00288 -0.00085
V6 0.01004 -0.00077 0.00398
V7 -0.00239 -0.00496 0.00158
V8 0.00113 -0.00195 0.00045
V9 0.00120 0.00177 0.00067
V10 -0.00166 -0.00008 -0.00693
V11 0.00005 -0.00118 0.00426
V12 -0.00105 -0.00146 0.00107
Sn1 -0.00197 -0.00351 -0.00392
Sn2 0.00043 0.00119 0.00129
Nb1 -0.00079 0.00149 0.00393
Nb2 0.00062 0.00004 -0.00002
Nb3 0.01644 0.00480 -0.00200
Nb4 -0.01661 0.00689 -0.00603
O1 -0.00052 0.00072 -0.00011
O2 -0.00029 0.00071 -0.00082
O3 -0.00064 -0.00014 0.00026
O4 -0.00007 0.00047 0.00036
O5 0.00021 -0.00062 -0.00046
O6 -0.00124 -0.00049 0.00185
O7 -0.01358 0.00893 -0.02387
O8 0.00088 -0.00502 -0.00514
O9 -0.00107 -0.00025 0.00037
O10 -0.00016 0.00095 -0.00025
O11 -0.00173 0.00005 0.00240
O12 -0.00077 0.00093 -0.00010
O13 -0.00077 -0.00077 -0.00001
O14 0.00087 -0.00343 -0.00962
O15 0.00262 0.00028 0.00015
O16 -0.00276 0.00357 -0.00555
O17 0.00204 -0.00789 0.00271
O18 -0.00020 0.00093 0.00041
O19 -0.00079 0.00465 0.00044
O20 0.11902 -0.03580 0.02005
O21 -0.00610 -0.00506 -0.00643
O22 -0.01796 0.00537 -0.00715
O23 0.00091 0.00782 -0.00064
O24 0.00056 0.00122 -0.00022
O25 0.00701 -0.00467 0.00112
O26 -0.00027 0.00001 -0.00060
O27 -0.01275 0.00125 0.01680
O28 -0.00531 -0.00081 0.00035
O29 -0.00059 0.00053 -0.00035
O30 0.00003 -0.00041 -0.00002
O31 -0.00043 -0.00053 -0.00021
O32 0.00030 0.00020 -0.00082
O33 -0.00062 0.00027 -0.00205
O34 -0.00072 0.00021 -0.00120
O35 0.00017 -0.00039 0.00047
O36 -0.00080 -0.00071 -0.00034
O37 -0.00001 0.00150 -0.00127
O38 0.00356 0.00227 0.00269
O39 0.00033 -0.00013 0.00095
O40 0.00075 0.00009 0.00008
O41 -0.01944 -0.00008 0.00750
O42 -0.00314 0.00478 0.02080

O20 moved by 0.00253 0.01479 -0.00001; energy -89162.617147
V1 -0.00591 -0.00246 -0.00525
V2 -0.00562 0.04300 0.00178
V3 0.00242 -0.01382 0.00075
V4 -0.00546 0.05211 -0.01200
V5 -0.00710 0.00639 0.00133
V6 -0.01090 0.00144 -0.00136
V7 -0.01051 -0.02763 -0.00169
V8 0.00112 -0.00268 0.00513
V9 0.00046 0.00500 0.00189
V10 -0.00213 -0.00049 -0.00672
V11 0.00153 -0.00531 0.01828
V12 0.00015 -0.01336 0.00729
Sn1 0.00190 -0.00069 -0.00861
Sn2 0.00054 0.00242 0.00657
Nb1 -0.00117 0.00228 0.01044
Nb2 0.00050 -0.00375 0.00044
Nb3 0.00776 0.00942 0.00009
Nb4 -0.00340 0.02363 -0.01883
O1 -0.00235 0.00192 -0.00056
O2 -0.00014 0.00292 0.00174
O3 0.00085 0.00047 0.00133
O4 -0.00070 0.00263 0.00278
O5 -0.00107 0.00288 -0.00018
O6 0.00033 -0.00308 0.00066
O7 -0.01709 -0.00093 -0.00838
O8 0.00800 0.00584 0.01418
O9 -0.00013 0.00231 -0.00063
O10 0.00204 0.00866 -0.00242
O11 0.00157 -0.00429 0.00508
O12 0.00063 0.00284 0.00012
O13 -0.00197 -0.00283 -0.00075
O14 0.00413 -0.00778 -0.02546
O15 0.00258 0.00253 0.00116
O16 -0.01224 0.01923 -0.02332
O17 0.02957 0.03069 -0.00564
O18 0.00078 0.00183 -0.00299
O19 -0.00636 0.01043 0.00365
O20 0.01606 -0.18493 0.05064
O21 0.01612 0.00602 0.01220
O22 -0.00853 -0.00254 -0.00229
O23 0.00078 0.02305 0.00056
O24 0.00105 0.00435 -0.00150
O25 0.00344 -0.01184 -0.01301
O26 -0.00010 0.00041 -0.00171
O27 -0.00287 -0.00766 0.00367
O28 0.00170 -0.00081 0.00039
O29 -0.00248 0.00114 -0.00118
O30 0.00008 -0.00048 -0.00207
O31 -0.00190 -0.00162 -0.00187
O32 0.00098 -0.00005 -0.00466
O33 0.00044 -0.00052 -0.00340
O34 0.00103 -0.00309 0.00083
O35 0.00143 -0.00043 -0.00003
O36 0.00009 -0.00141 -0.00106
O37 0.00133 0.00763 -0.00417
O38 0.00124 0.02143 -0.01785
O39 0.00023 -0.00144 0.00036
O40 0.00226 0.00253 0.00074
O41 -0.00285 -0.00809 -0.00013
O42 -0.00211 0.00658 0.02561

O20 moved by -0.00253 -0.01479 0.00001; energy -89162.617161
V1 0.00468 -0.00031 0.00413
V2 0.00517 -0.04166 -0.00156
V3 -0.00309 0.01477 0.00088
V4 0.00409 -0.04867 0.00812
V5 0.00525 -0.00634 0.00001
V6 0.00987 -0.00246 0.00109
V7 0.01078 0.02719 0.00440
V8 -0.00022 0.00325 -0.00635
V9 0.00051 -0.00364 -0.00183
V10 0.00046 -0.00093 0.00512
V11 -0.00156 0.00624 -0.01867
V12 -0.00116 0.01276 -0.00748
Sn1 -0.00129 -0.00012 0.00806
Sn2 0.00020 -0.00179 -0.00625
Nb1 0.00192 -0.00224 -0.01016
Nb2 -0.00083 0.00492 0.00101
Nb3 -0.00655 -0.00960 -0.00083
Nb4 0.00437 -0.02384 0.01772
O1 0.00213 -0.00133 0.00033
O2 0.00003 -0.00260 -0.00284
O3 -0.00015 -0.00125 -0.00155
O4 0.00131 -0.00333 -0.00465
O5 0.00171 -0.00355 -0.00013
O6 -0.00066 0.00369 -0.00211
O7 0.01762 0.00169 0.00842
O8 -0.00649 -0.00537 -0.01415
O9 0.00003 -0.00095 0.00029
O10 -0.00105 -0.00636 0.00201
O11 -0.00200 0.00474 -0.00443
O12 -0.00100 -0.00316 -0.00060
O13 0.00036 0.00276 0.00096
O14 -0.00428 0.00704 0.02504
O15 -0.00223 -0.00222 -0.00106
O16 0.01229 -0.01972 0.02352
O17 -0.02919 -0.03014 0.00539
O18 -0.00106 -0.00110 0.00323
O19 0.00723 -0.01103 -0.00412
O20 -0.01527 0.18038 -0.04702
O21 -0.01735 -0.00582 -0.01231
O22 0.01004 0.00201 0.00200
O23 -0.00103 -0.02361 -0.00111
O24 -0.00046 -0.00530 0.00186
O25 -0.00414 0.01262 0.01466
O26 -0.00103 -0.00095 0.00116
O27 0.00273 0.00747 -0.00360
O28 -0.00200 0.00076 -0.00074
O29 0.00293 -0.00073 0.00120
O30 0.00009 -0.00033 0.00222
O31 0.00104 0.00149 0.00238
O32 -0.00086 0.00034 0.00508
O33 -0.00028 -0.00011 0.00356
O34 -0.00100 0.00345 0.00027
O35 0.00083 -0.00056 -0.00038
O36 -0.00057 0.00192 0.00073
O37 -0.00229 -0.00888 0.00428
O38 -0.00102 -0.02050 0.01763
O39 -0.00082 0.00199 0.00063
O40 -0.00217 -0.00311 -0.00119
O41 0.00373 0.00852 0.00035
O42 0.00171 -0.00639 -0.02263

O20 moved by 0.00291 0.00333 0.01433; energy -89162.616621
V1 -0.01477 -0.01014 0.00048
V2 0.02593 -0.01077 0.06974
V3 0.00038 0.00321 0.01078
V4 -0.00604 0.02457 0.04051
V5 -0.00033 0.00517 0.00956
V6 -0.01485 -0.00247 0.00884
V7 -0.00075 0.00062 0.01297
V8 0.00121 0.00051 -0.00815
V9 0.00342 0.00155 -0.00851
V10 0.00043 0.00176 -0.02862
V11 -0.00025 0.00740 -0.01865
V12 -0.00268 0.02367 -0.01451
Sn1 0.00450 -0.00987 0.00232
Sn2 -0.00246 0.00140 -0.02010
Nb1 0.00565 -0.00852 -0.03060
Nb2 -0.00198 0.00729 -0.00164
Nb3 -0.01195 -0.00394 0.01100
Nb4 0.00343 -0.01646 -0.01797
O1 0.00558 -0.00306 0.00144
O2 -0.00060 0.00214 -0.01214
O3 0.00232 0.00102 -0.00076
O4 0.00147 -0.00382 -0.00930
O5 0.00279 -0.00274 0.00461
O6 0.00180 -0.00128 0.01098
O7 0.05046 -0.00995 0.01418
O8 0.01584 0.02340 0.01833
O9 0.00045 -0.00366 0.00203
O10 0.00199 0.00616 -0.00370
O11 0.00040 0.00586 -0.01018
O12 -0.00241 -0.00282 -0.00182
O13 0.00626 0.00406 0.00570
O14 -0.00712 0.01469 0.04685
O15 0.00087 -0.00095 -0.00157
O16 0.00946 -0.01439 0.01201
O17 -0.01286 -0.00984 -0.00630
O18 -0.00055 0.00100 0.00306
O19 0.00148 -0.00064 -0.01392
O20 -0.03575 0.01773 -0.25761
O21 0.02844 0.01163 0.01253
O22 0.01434 -0.00390 0.00176
O23 0.00083 0.01460 -0.00906
O24 0.00068 -0.00129 0.00360
O25 0.00135 -0.01404 0.04809
O26 -0.00052 -0.00287 0.00281
O27 -0.02700 0.00790 0.01814
O28 0.00431 -0.00427 -0.02019
O29 0.00068 0.00000 0.00175
O30 0.00032 -0.00186 0.00819
O31 0.00175 -0.00187 0.00421
O32 -0.00139 0.00056 0.00898
O33 -0.00049 -0.00105 0.00425
O34 -0.00170 0.00128 0.01133
O35 -0.00578 0.00002 0.00303
O36 -0.00346 -0.00072 0.00349
O37 -0.00239 -0.00914 0.00682
O38 -0.01370 -0.04237 0.01187
O39 -0.00246 0.00304 0.00748
O40 -0.00408 -0.00404 -0.00142
O41 -0.01594 -0.00220 0.00002
O42 -0.00454 0.01271 0.05297

O20 moved by -0.00291 -0.00333 -0.01433; energy -89162.616656
V1 0.01342 0.00718 -0.00142
V2 -0.02490 0.00863 -0.06024
V3 -0.00119 -0.00184 -0.00911
V4 0.00613 -0.02398 -0.04263
V5 -0.00124 -0.00534 -0.00818
V6 0.01375 0.00146 -0.00905
V7 0.00122 -0.00046 -0.00996
V8 -0.00037 0.00007 0.00659
V9 -0.00247 -0.00029 0.00838
V10 -0.00210 -0.00305 0.02685
V11 0.00017 -0.00631 0.01760
V12 0.00165 -0.02359 0.01396
Sn1 -0.00386 0.00895 -0.00253
Sn2 0.00319 -0.00084 0.02021
Nb1 -0.00478 0.00845 0.03026
Nb2 0.00163 -0.00589 0.00310
Nb3 0.01250 0.00343 -0.01142
Nb4 -0.00130 0.01421 0.01569
O1 -0.00567 0.00354 -0.00164
O2 0.00044 -0.00182 0.01066
O3 -0.00159 -0.00179 0.00049
O4 -0.00081 0.00300 0.00722
O5 -0.00209 0.00201 -0.00488
O6 -0.00212 0.00197 -0.01233
O7 -0.04805 0.01021 -0.01394
O8 -0.01415 -0.02243 -0.01815
O9 -0.00051 0.00489 -0.00232
O10 -0.00105 -0.00403 0.00332
O11 -0.00085 -0.00519 0.01054
O12 0.00197 0.00244 0.00134
O13 -0.00781 -0.00409 -0.00544
O14 0.00683 -0.01506 -0.04619
O15 -0.00047 0.00117 0.00165
O16 -0.00907 0.01322 -0.01096
O17 0.01180 0.00890 0.00633
O18 0.00021 -0.00024 -0.00255
O19 -0.00034 -0.00037 0.01325
O20 0.03289 -0.01256 0.25072
O21 -0.02973 -0.01167 -0.01270
O22 -0.01264 0.00346 -0.00201
O23 -0.00129 -0.01500 0.00870
O24 -0.00010 0.00016 -0.00313
O25 -0.00207 0.01572 -0.04759
O26 -0.00054 0.00239 -0.00329
O27 0.02623 -0.00775 -0.01767
O28 -0.00443 0.00416 0.01947
O29 -0.00017 0.00040 -0.00168
O30 -0.00016 0.00104 -0.00788
O31 -0.00259 0.00183 -0.00362
O32 0.00146 -0.00026 -0.00832
O33 0.00063 0.00044 -0.00394
O34 0.00171 -0.00087 -0.01007
O35 0.00799 -0.00102 -0.00340
O36 0.00303 0.00127 -0.00379
O37 0.00137 0.00759 -0.00652
O38 0.01339 0.04223 -0.01236
O39 0.00183 -0.00242 -0.00640
O40 0.00405 0.00333 0.00091
O41 0.01692 0.00279 0.00024
O42 0.00412 -0.01239 -0.05020

O21 moved by 0.01500 -0.00002 0.00000; energy -89162.614591
V1 -0.00477 0.00063 -0.00130
V2 -0.00189 0.00425 -0.01530
V3 0.00333 -0.03595 0.02596
V4 0.01082 -0.01663 -0.01121
V5 -0.00853 -0.00521 -0.00176
V6 0.33401 -0.06646 -0.01576
V7 0.00985 0.02094 -0.00392
V8 -0.00408 0.00666 0.00343
V9 -0.00952 0.01712 -0.00871
V10 -0.00632 -0.00265 0.02459
V11 0.00160 -0.00138 -0.00230
V12 0.00054 0.00002 -0.00315
Sn1 0.00253 0.00075 -0.00055
Sn2 0.00145 -0.00242 0.01157
Nb1 0.01072 -0.01014 -0.01265
Nb2 -0.00292 -0.00178 0.00575
Nb3 -0.00808 0.01383 0.02544
Nb4 -0.04697 -0.04827 -0.01145
O1 0.00277 0.00008 -0.00001
O2 0.00120 -0.00247 0.00611
O3 0.00229 0.00095 -0.00049
O4 0.00086 0.00000 -0.00780
O5 0.00064 -0.00037 -0.00012
O6 0.00128 0.00009 -0.00796
O7 0.00842 -0.00054 0.00011
O8 0.00018 0.00084 0.00135
O9 0.00115 0.00486 -0.00392
O10 0.03866 0.07238 -0.02399
O11 0.00239 -0.00304 0.00103
O12 0.00903 0.00536 0.00036
O13 -0.00607 0.00026 -0.00516
O14 -0.00107 0.00121 0.00565
O15 -0.00982 0.00319 -0.00099
O16 -0.00343 0.00502 0.00015
O17 0.00291 0.00030 0.00069
O18 0.00230 -0.00443 -0.00412
O19 -0.00531 0.00640 0.00061
O20 0.00553 0.01649 0.02536
O21 -0.51349 0.05433 0.01849
O22 0.00340 -0.00819 -0.00190
O23 0.01703 -0.03724 0.02124
O24 0.00056 -0.00230 -0.00206
O25 0.00820 0.04064 -0.00602
O26 -0.00101 0.00088 -0.00138
O27 -0.00562 -0.00208 -0.00086
O28 0.01171 -0.01637 -0.05405
O29 0.00159 0.00059 0.00082
O30 0.00119 -0.00290 -0.00038
O31 -0.00442 -0.00154 -0.00025
O32 -0.00019 0.00026 0.00093
O33 0.00277 -0.00290 -0.00035
O34 0.01527 -0.01995 0.05658
O35 0.00899 -0.00021 -0.00205
O36 0.00861 0.00251 -0.00022
O37 -0.00237 0.00022 0.00156
O38 -0.00139 -0.00151 0.00120
O39 -0.00062 0.00037 0.00390
O40 -0.00224 -0.00062 -0.00034
O41 0.09056 0.02333 0.00455
O42 0.02581 -0.00718 -0.03493

O21 moved by -0.01500 0.00002 0.00000; energy -89162.614450
V1 0.00343 -0.00351 0.00019
V2 0.00149 -0.00323 0.01458
V3 -0.00423 0.03710 -0.02437
V4 -0.01011 0.01540 0.01059
V5 0.00637 0.00494 0.00329
V6 -0.37461 0.07516 0.01929
V7 -0.00858 -0.02056 0.00678
V8 0.00492 -0.00604 -0.00471
V9 0.01030 -0.01568 0.00855
V10 0.00474 0.00129 -0.02538
V11 -0.00181 0.00218 0.00174
V12 -0.00154 -0.00050 0.00289
Sn1 -0.00186 -0.00167 0.00003
Sn2 -0.00060 0.00308 -0.01125
Nb1 -0.01015 0.01011 0.01208
Nb2 0.00254 0.00299 -0.00435
Nb3 0.00908 -0.01384 -0.02576
Nb4 0.05259 0.04899 0.01212
O1 -0.00297 0.00046 -0.00021
O2 -0.00134 0.00277 -0.00729
O3 -0.00155 -0.00168 0.00026
O4 -0.00022 -0.00073 0.00591
O5 0.00000 -0.00027 -0.00016
O6 -0.00162 0.00057 0.00642
O7 -0.00751 0.00109 0.00007
O8 0.00128 -0.00035 -0.00142
O9 -0.00122 -0.00350 0.00355
O10 -0.03811 -0.07135 0.02378
O11 -0.00282 0.00357 -0.00048
O12 -0.00941 -0.00574 -0.00081
O13 0.00433 -0.00033 0.00548
O14 0.00085 -0.00169 -0.00574
O15 0.00986 -0.00250 0.00091
O16 0.00362 -0.00580 0.00039
O17 -0.00356 -0.00074 -0.00084
O18 -0.00261 0.00515 0.00438
O19 0.00630 -0.00722 -0.00113
O20 -0.00576 -0.01560 -0.02581
O21 0.54370 -0.06371 -0.02220
O22 -0.00142 0.00735 0.00135
O23 -0.01706 0.03525 -0.02061
O24 -0.00001 0.00111 0.00245
O25 -0.00923 -0.03889 0.00742
O26 -0.00009 -0.00137 0.00084
O27 0.00515 0.00197 0.00112
O28 -0.01133 0.01602 0.05342
O29 -0.00099 -0.00021 -0.00080
O30 -0.00100 0.00205 0.00059
O31 0.00356 0.00145 0.00079
O32 0.00032 0.00003 -0.00047
O33 -0.00259 0.00234 0.00046
O34 -0.01462 0.02020 -0.05564
O35 -0.00650 -0.00080 0.00156
O36 -0.00900 -0.00190 -0.00006
O37 0.00155 -0.00132 -0.00118
O38 0.00152 0.00242 -0.00166
O39 0.00004 0.00021 -0.00283
O40 0.00232 0.00004 -0.00011
O41 -0.08854 -0.02162 -0.00409
O42 -0.02527 0.00705 0.03605

O21 moved by 0.00253 0.01479 -0.00001; energy -89162.617700
V1 -0.00112 -0.00281 -0.00035
V2 -0.00043 0.00319 -0.00580
V3 -0.00259 -0.00929 0.00617
V4 0.00092 -0.01052 -0.00685
V5 0.00302 -0.00233 -0.00060
V6 -0.03268 0.05436 0.00332
V7 0.00237 -0.00153 0.00212
V8 0.00012 -0.00241 -0.00248
V9 0.00004 0.00021 0.00044
V10 -0.00062 0.00005 0.00117
V11 -0.00113 -0.00373 0.00019
V12 -0.00061 0.00062 -0.00019
Sn1 0.00053 -0.00097 -0.00024
Sn2 0.00086 -0.00058 0.00541
Nb1 0.00024 0.00159 -0.00459
Nb2 -0.00043 0.00031 0.00198
Nb3 -0.00049 0.00194 0.00149
Nb4 0.01932 0.00754 0.00032
O1 0.00025 0.00015 -0.00018
O2 -0.00028 0.00075 -0.00227
O3 0.00051 0.00010 -0.00024
O4 0.00026 -0.00043 -0.00248
O5 0.00031 -0.00017 -0.00037
O6 -0.00012 0.00039 -0.00127
O7 0.00182 -0.00010 0.00021
O8 0.00124 0.00104 0.00052
O9 0.00017 0.00097 -0.00053
O10 0.02644 0.00246 -0.00609
O11 0.00015 -0.00024 0.00142
O12 0.00172 0.00292 0.00028
O13 -0.00191 -0.00119 -0.00054
O14 -0.00028 0.00013 0.00153
O15 -0.00173 0.00840 -0.00448
O16 -0.00079 0.00185 -0.00087
O17 0.00193 0.00362 0.00130
O18 -0.00134 0.00278 0.00198
O19 -0.00062 0.00282 0.00028
O20 0.00615 0.00822 0.01393
O21 -0.03349 -0.10041 0.00423
O22 -0.00733 0.01007 0.00244
O23 -0.00485 -0.00395 -0.00060
O24 0.00013 -0.00120 0.00044
O25 0.01476 0.02914 -0.00563
O26 0.00030 0.00142 -0.00050
O27 -0.00065 0.00018 0.00038
O28 -0.00251 -0.00462 -0.00408
O29 0.00073 0.00040 0.00015
O30 -0.00004 -0.00018 -0.00011
O31 -0.00084 0.00127 0.00002
O32 0.00009 0.00037 0.00048
O33 0.00002 0.00075 -0.00105
O34 -0.00738 -0.00332 0.00086
O35 0.00164 -0.00068 -0.00051
O36 0.00046 0.00031 -0.00070
O37 0.00200 0.00321 0.00351
O38 -0.00054 -0.00152 0.00027
O39 -0.00009 0.00003 0.00073
O40 -0.00023 -0.00025 -0.00042
O41 0.01665 0.00243 0.00043
O42 -0.00001 -0.00356 -0.00402

O21 moved by -0.00253 -0.01479 0.00001; energy -89162.617697
V1 -0.00022 -0.00009 -0.00074
V2 -0.00002 -0.00221 0.00513
V3 0.00186 0.01031 -0.00443
V4 -0.00040 0.00918 0.00617
V5 -0.00474 0.00226 0.00215
V6 0.03540 -0.05638 -0.00372
V7 -0.00198 0.00132 0.00074
V8 0.00073 0.00298 0.00130
V9 0.00090 0.00118 -0.00050
V10 -0.00103 -0.00143 -0.00280
V11 0.00107 0.00473 -0.00080
V12 -0.00041 -0.00106 -0.00001
Sn1 0.00012 0.00003 -0.00026
Sn2 -0.00011 0.00119 -0.00510
Nb1 0.00059 -0.00164 0.00455
Nb2 0.00009 0.00092 -0.00054
Nb3 0.00162 -0.00207 -0.00202
Nb4 -0.01894 -0.00798 -0.00012
O1 -0.00045 0.00039 -0.00005
O2 0.00015 -0.00039 0.00099
O3 0.00021 -0.00084 0.00000
O4 0.00038 -0.00033 0.00049
O5 0.00034 -0.00047 0.00006
O6 -0.00022 0.00023 -0.00015
O7 -0.00096 0.00065 -0.00005
O8 0.00024 -0.00054 -0.00059
O9 -0.00026 0.00035 0.00019
O10 -0.02595 -0.00016 0.00574
O11 -0.00060 0.00080 -0.00087
O12 -0.00208 -0.00324 -0.00072
O13 0.00032 0.00114 0.00076
O14 0.00005 -0.00062 -0.00164
O15 0.00208 -0.00840 0.00477
O16 0.00099 -0.00264 0.00149
O17 -0.00256 -0.00397 -0.00142
O18 0.00109 -0.00215 -0.00176
O19 0.00160 -0.00361 -0.00080
O20 -0.00599 -0.00732 -0.01434
O21 0.02854 0.10152 -0.00412
O22 0.00864 -0.01019 -0.00282
O23 0.00446 0.00367 0.00018
O24 0.00047 0.00019 -0.00004
O25 -0.01490 -0.02719 0.00694
O26 -0.00139 -0.00193 -0.00004
O27 0.00025 -0.00023 -0.00011
O28 0.00234 0.00441 0.00324
O29 -0.00022 0.00000 -0.00012
O30 0.00021 -0.00064 0.00030
O31 0.00001 -0.00138 0.00050
O32 0.00004 -0.00010 -0.00006
O33 0.00012 -0.00133 0.00115
O34 0.00743 0.00352 0.00050
O35 0.00060 -0.00031 0.00011
O36 -0.00094 0.00023 0.00042
O37 -0.00303 -0.00463 -0.00340
O38 0.00070 0.00243 -0.00073
O39 -0.00050 0.00054 0.00035
O40 0.00029 -0.00035 -0.00004
O41 -0.01564 -0.00222 -0.00033
O42 -0.00039 0.00388 0.00699

O21 moved by 0.00291 0.00333 0.01433; energy -89162.617796
V1 -0.00167 -0.00195 -0.00273
V2 -0.00046 0.00299 -0.01039
V3 0.00040 -0.00569 0.00770
V4 0.00151 -0.00642 0.00350
V5 -0.00001 -0.00139 0.00363
V6 0.01368 0.00651 0.02874
V7 0.00350 0.00422 0.00246
V8 -0.00004 0.00015 -0.00072
V9 -0.00291 0.00904 -0.00617
V10 -0.00003 -0.00169 -0.00129
V11 -0.00127 -0.00353 0.00039
V12 -0.00038 0.00142 -0.00339
Sn1 0.00042 -0.00171 -0.00213
Sn2 0.00111 0.00232 0.00056
Nb1 -0.00012 -0.00408 -0.01404
Nb2 -0.00006 0.00241 -0.00083
Nb3 0.00246 -0.00383 -0.00812
Nb4 0.00807 -0.00368 0.01716
O1 0.00038 0.00007 0.00029
O2 0.00008 -0.00023 0.00093
O3 0.00101 0.00010 0.00023
O4 0.00041 -0.00070 -0.00301
O5 0.00051 -0.00080 0.00143
O6 -0.00072 0.00066 0.00175
O7 -0.00004 0.00008 0.00086
O8 0.00121 0.00121 0.00124
O9 -0.00058 -0.00178 0.00122
O10 0.01196 0.01169 -0.00798
O11 -0.00042 0.00166 0.00015
O12 0.00150 0.00079 -0.00052
O13 -0.00276 -0.00073 0.00371
O14 -0.00078 0.00137 0.00641
O15 -0.00133 -0.00175 0.00009
O16 -0.00108 0.00183 -0.00262
O17 -0.00014 0.00005 -0.00079
O18 -0.00046 0.00077 -0.00094
O19 -0.00035 0.00096 -0.00081
O20 0.00859 0.01572 0.01587
O21 -0.07204 -0.01262 -0.07856
O22 -0.00188 0.00309 -0.00129
O23 0.00888 -0.01134 0.00351
O24 0.00018 -0.00070 0.00029
O25 -0.00137 0.00121 -0.00559
O26 -0.00061 0.00014 -0.00027
O27 0.00159 0.00215 0.00136
O28 -0.02281 0.00751 0.01574
O29 0.00119 0.00025 0.00021
O30 0.00089 -0.00233 0.00280
O31 -0.00161 -0.00075 0.00046
O32 -0.00014 0.00074 0.00205
O33 0.00052 -0.00090 -0.00143
O34 0.02550 -0.01563 0.02428
O35 0.00271 -0.00036 0.00020
O36 0.00286 0.00037 0.00058
O37 0.00244 0.00561 0.00403
O38 -0.00046 -0.00232 0.00141
O39 -0.00027 0.00019 0.00320
O40 -0.00043 -0.00071 0.00007
O41 0.01855 0.00355 0.00173
O42 -0.00488 -0.00323 -0.00663

O21 moved by -0.00291 -0.00333 -0.01433; energy -89162.617800
V1 0.00032 -0.00098 0.00166
V2 0.00002 -0.00199 0.00970
V3 -0.00117 0.00663 -0.00586
V4 -0.00099 0.00510 -0.00401
V5 -0.00175 0.00132 -0.00206
V6 -0.01099 -0.00810 -0.02868
V7 -0.00310 -0.00433 0.00038
V8 0.00090 0.00043 -0.00051
V9 0.00387 -0.00775 0.00617
V10 -0.00165 0.00036 -0.00031
V11 0.00121 0.00457 -0.00105
V12 -0.00065 -0.00184 0.00319
Sn1 0.00024 0.00074 0.00166
Sn2 -0.00037 -0.00176 -0.00033
Nb1 0.00102 0.00408 0.01408
Nb2 -0.00027 -0.00117 0.00231
Nb3 -0.00128 0.00362 0.00754
Nb4 -0.00827 0.00362 -0.01749
O1 -0.00057 0.00047 -0.00051
O2 -0.00021 0.00059 -0.00224
O3 -0.00028 -0.00083 -0.00048
O4 0.00023 -0.00009 0.00097
O5 0.00013 0.00017 -0.00175
O6 0.00038 -0.00003 -0.00318
O7 0.00089 0.00047 -0.00069
O8 0.00027 -0.00068 -0.00131
O9 0.00048 0.00307 -0.00155
O10 -0.01088 -0.00915 0.00755
O11 -0.00005 -0.00107 0.00035
O12 -0.00184 -0.00111 0.00007
O13 0.00123 0.00072 -0.00367
O14 0.00054 -0.00186 -0.00653
O15 0.00174 0.00205 -0.00001
O16 0.00129 -0.00264 0.00328
O17 -0.00051 -0.00045 0.00064
O18 0.00018 -0.00008 0.00120
O19 0.00132 -0.00172 0.00025
O20 -0.00829 -0.01445 -0.01617
O21 0.06801 0.01306 0.07856
O22 0.00343 -0.00356 0.00080
O23 -0.00907 0.01082 -0.00395
O24 0.00041 -0.00036 0.00012
O25 0.00062 -0.00035 0.00728
O26 -0.00047 -0.00067 -0.00026
O27 -0.00197 -0.00217 -0.00108
O28 0.02201 -0.00752 -0.01605
O29 -0.00068 0.00015 -0.00017
O30 -0.00073 0.00154 -0.00264
O31 0.00080 0.00066 0.00008
O32 0.00028 -0.00048 -0.00163
O33 -0.00038 0.00033 0.00158
O34 -0.02604 0.01638 -0.02330
O35 -0.00047 -0.00064 -0.00061
O36 -0.00338 0.00018 -0.00086
O37 -0.00352 -0.00717 -0.00392
O38 0.00061 0.00321 -0.00188
O39 -0.00033 0.00039 -0.00213
O40 0.00048 0.00010 -0.00054
O41 -0.01735 -0.00342 -0.00166
O42 0.00462 0.00357 0.00961

O22 moved by 0.01500 -0.00002 0.00000; energy -89162.615876
V1 -0.00679 0.00598 0.00645
V2 -0.00341 0.00225 -0.01095
V3 0.01610 -0.00340 0.00349
V4 -0.07214 -0.04061 -0.01355
V5 0.21306 -0.06553 -0.02624
V6 0.03536 0.01492 -0.00121
V7 -0.00503 -0.00620 0.00175
V8 -0.00333 0.01494 -0.00635
V9 0.00729 -0.00659 -0.00564
V10 -0.00020 0.00002 -0.00092
V11 0.00398 -0.00485 0.01318
V12 -0.00196 0.00169 -0.00080
Sn1 0.00040 0.00079 -0.00493
Sn2 -0.00288 -0.00167 0.00792
Nb1 0.00186 -0.00210 0.00244
Nb2 -0.00021 0.00073 -0.00075
Nb3 0.00732 -0.01396 0.00148
Nb4 -0.02892 0.00313 -0.00383
O1 0.00126 0.00006 0.00008
O2 0.00080 -0.00030 0.00082
O3 -0.00179 -0.00143 -0.00044
O4 -0.00076 -0.00001 -0.00057
O5 0.00149 -0.00207 -0.00130
O6 -0.00009 0.00120 -0.00290
O7 0.00586 0.00038 0.00065
O8 0.00534 0.00099 0.00023
O9 0.00007 0.00223 -0.00116
O10 -0.00318 -0.00300 0.00183
O11 0.00089 0.00240 -0.03154
O12 -0.00670 -0.02085 -0.00544
O13 0.00013 -0.00091 -0.00081
O14 -0.00024 0.00038 0.00074
O15 0.00224 0.00078 -0.00018
O16 0.00292 0.02339 -0.01517
O17 0.08203 0.01072 0.00286
O18 0.00061 -0.00149 -0.00289
O19 0.00099 0.01943 0.01276
O20 0.01877 -0.01251 0.01315
O21 0.00177 -0.00837 -0.00124
O22 -0.34505 0.06647 0.03933
O23 0.00152 0.00140 -0.00129
O24 -0.00023 -0.00262 0.00172
O25 0.02763 -0.01212 -0.01131
O26 0.00470 0.00087 0.00061
O27 -0.00340 0.00025 0.00091
O28 -0.00566 0.00210 0.00430
O29 -0.00630 0.00082 -0.00027
O30 -0.00043 -0.00075 0.00262
O31 -0.00275 0.00063 -0.00315
O32 0.00064 -0.00023 -0.00112
O33 0.01280 -0.01529 0.02979
O34 -0.00331 0.00195 -0.00025
O35 -0.00102 -0.00020 -0.00020
O36 0.00179 0.00100 -0.00008
O37 0.00036 0.00321 -0.00233
O38 -0.00023 -0.00131 0.00055
O39 -0.00129 0.00154 0.00068
O40 -0.00019 0.00024 0.00064
O41 0.04702 0.04099 0.00449
O42 0.00054 0.00048 0.00329

O22 moved by -0.01500 0.00002 0.00000; energy -89162.615749
V1 0.00536 -0.00879 -0.00753
V2 0.00295 -0.00124 0.00997
V3 -0.01680 0.00416 -0.00164
V4 0.07503 0.04008 0.01342
V5 -0.23936 0.07716 0.03258
V6 -0.03677 -0.01830 0.00100
V7 0.00536 0.00570 0.00104
V8 0.00415 -0.01435 0.00513
V9 -0.00656 0.00804 0.00536
V10 -0.00148 -0.00141 -0.00069
V11 -0.00390 0.00589 -0.01363
V12 0.00093 -0.00212 0.00054
Sn1 0.00028 -0.00168 0.00438
Sn2 0.00369 0.00224 -0.00753
Nb1 -0.00099 0.00200 -0.00261
Nb2 -0.00014 0.00048 0.00217
Nb3 -0.00630 0.01387 -0.00169
Nb4 0.02940 -0.00267 0.00400
O1 -0.00144 0.00049 -0.00030
O2 -0.00091 0.00065 -0.00203
O3 0.00250 0.00067 0.00019
O4 0.00137 -0.00066 -0.00134
O5 -0.00083 0.00142 0.00101
O6 -0.00023 -0.00060 0.00149
O7 -0.00485 0.00017 -0.00045
O8 -0.00380 -0.00049 -0.00031
O9 -0.00016 -0.00087 0.00080
O10 0.00439 0.00589 -0.00247
O11 -0.00098 -0.00215 0.03235
O12 0.00679 0.02074 0.00504
O13 -0.00173 0.00084 0.00102
O14 0.00000 -0.00085 -0.00077
O15 -0.00187 -0.00048 0.00027
O16 -0.00297 -0.02383 0.01541
O17 -0.08233 -0.01048 -0.00278
O18 -0.00090 0.00222 0.00316
O19 -0.00031 -0.02003 -0.01309
O20 -0.01834 0.01268 -0.01335
O21 -0.00304 0.00868 0.00135
O22 0.36740 -0.07750 -0.04453
O23 -0.00188 -0.00168 0.00083
O24 0.00083 0.00163 -0.00133
O25 -0.02761 0.01258 0.01228
O26 -0.00578 -0.00141 -0.00114
O27 0.00291 -0.00031 -0.00064
O28 0.00556 -0.00182 -0.00554
O29 0.00671 -0.00042 0.00031
O30 0.00061 -0.00009 -0.00246
O31 0.00182 -0.00081 0.00380
O32 -0.00051 0.00050 0.00156
O33 -0.01239 0.01451 -0.03010
O34 0.00341 -0.00131 0.00185
O35 0.00329 -0.00079 -0.00019
O36 -0.00222 -0.00044 -0.00021
O37 -0.00134 -0.00449 0.00249
O38 0.00037 0.00218 -0.00099
O39 0.00072 -0.00100 0.00037
O40 0.00025 -0.00083 -0.00108
O41 -0.04641 -0.04134 -0.00440
O42 -0.00092 -0.00021 -0.00038

O22 moved by 0.00253 0.01479 -0.00001; energy -89162.617739
V1 -0.00146 0.00054 -0.00208
V2 -0.00024 0.00043 0.00030
V3 -0.00306 -0.02439 0.00449
V4 0.00208 0.01396 0.00139
V5 -0.04156 0.04010 0.00613
V6 -0.02605 -0.05196 0.00242
V7 -0.00107 -0.01092 0.00076
V8 0.00154 -0.00222 0.00318
V9 -0.00204 0.00895 -0.00160
V10 -0.00190 -0.00208 -0.00225
V11 0.00211 -0.00446 0.01154
V12 -0.00122 -0.00180 0.00066
Sn1 0.00066 0.00228 -0.00419
Sn2 0.00045 0.00256 0.00034
Nb1 0.00198 -0.00450 -0.00333
Nb2 -0.00129 -0.00245 -0.00026
Nb3 -0.00237 0.00917 0.01208
Nb4 0.00013 -0.00101 -0.00051
O1 0.00055 0.00049 0.00000
O2 -0.00001 0.00045 0.00079
O3 -0.00006 -0.00048 0.00054
O4 -0.00023 0.00303 0.00215
O5 0.00039 -0.00043 -0.00003
O6 0.00060 -0.00107 -0.00131
O7 0.00214 0.00000 -0.00033
O8 0.00115 -0.00078 0.00043
O9 0.00049 0.00493 -0.00217
O10 0.01073 0.02910 -0.01104
O11 -0.00016 -0.00748 0.00495
O12 0.00204 0.01683 0.00452
O13 -0.00097 -0.00037 0.00059
O14 -0.00022 -0.00011 0.00056
O15 0.00073 0.00243 -0.00030
O16 0.00943 0.02435 -0.01490
O17 0.00498 0.00987 0.00213
O18 -0.00018 0.00078 -0.00087
O19 0.00533 0.01464 0.01264
O20 -0.00237 -0.00307 -0.00062
O21 -0.00758 0.01003 0.00213
O22 0.01058 -0.10224 -0.00080
O23 0.00125 0.00661 -0.00303
O24 0.00082 0.00213 -0.00090
O25 0.00029 -0.00580 -0.00105
O26 -0.00044 -0.00060 -0.00094
O27 -0.00271 -0.00236 -0.00068
O28 0.00814 0.01463 -0.03180
O29 -0.00195 0.00126 -0.00036
O30 0.00033 -0.00119 -0.00066
O31 -0.00112 -0.00232 -0.00115
O32 0.00031 0.00005 -0.00100
O33 -0.00372 -0.00441 -0.00605
O34 0.00332 0.00547 0.01667
O35 0.00161 -0.00010 0.00036
O36 0.00023 -0.00063 -0.00002
O37 0.00053 0.00524 -0.00192
O38 0.00009 0.00204 -0.00096
O39 -0.00006 -0.00062 0.00079
O40 0.00044 0.00076 0.00074
O41 0.02922 0.00586 -0.00071
O42 -0.00067 0.00086 0.00451

O22 moved by -0.00253 -0.01479 0.00001; energy -89162.617734
V1 0.00014 -0.00342 0.00105
V2 -0.00020 0.00046 -0.00079
V3 0.00222 0.02589 -0.00297
V4 -0.00054 -0.01531 -0.00175
V5 0.04037 -0.04120 -0.00486
V6 0.02538 0.05028 -0.00306
V7 0.00145 0.01088 0.00210
V8 -0.00066 0.00285 -0.00450
V9 0.00303 -0.00776 0.00153
V10 0.00028 0.00072 0.00057
V11 -0.00214 0.00556 -0.01217
V12 0.00020 0.00137 -0.00089
Sn1 -0.00002 -0.00324 0.00374
Sn2 0.00029 -0.00199 -0.00016
Nb1 -0.00121 0.00454 0.00345
Nb2 0.00098 0.00375 0.00165
Nb3 0.00361 -0.00960 -0.01281
Nb4 0.00011 0.00087 0.00063
O1 -0.00079 0.00007 -0.00023
O2 -0.00012 -0.00011 -0.00208
O3 0.00075 -0.00030 -0.00078
O4 0.00085 -0.00380 -0.00406
O5 0.00026 -0.00023 -0.00028
O6 -0.00095 0.00172 -0.00007
O7 -0.00138 0.00056 0.00049
O8 0.00036 0.00130 -0.00054
O9 -0.00059 -0.00370 0.00189
O10 -0.01013 -0.02766 0.01097
O11 -0.00011 0.00805 -0.00464
O12 -0.00283 -0.01694 -0.00488
O13 -0.00058 0.00034 -0.00036
O14 0.00000 -0.00041 -0.00076
O15 -0.00024 -0.00220 0.00039
O16 -0.00889 -0.02461 0.01524
O17 -0.00511 -0.01036 -0.00231
O18 -0.00011 -0.00008 0.00116
O19 -0.00420 -0.01537 -0.01297
O20 0.00227 0.00393 -0.00024
O21 0.00691 -0.00997 -0.00209
O22 -0.01092 0.10370 0.00034
O23 -0.00167 -0.00690 0.00257
O24 -0.00024 -0.00320 0.00134
O25 -0.00120 0.00690 0.00275
O26 -0.00065 0.00006 0.00042
O27 0.00238 0.00233 0.00096
O28 -0.00861 -0.01505 0.03217
O29 0.00242 -0.00086 0.00040
O30 -0.00017 0.00038 0.00087
O31 0.00029 0.00220 0.00174
O32 -0.00019 0.00023 0.00145
O33 0.00395 0.00376 0.00627
O34 -0.00336 -0.00507 -0.01586
O35 0.00058 -0.00090 -0.00076
O36 -0.00075 0.00118 -0.00026
O37 -0.00153 -0.00664 0.00208
O38 0.00009 -0.00110 0.00049
O39 -0.00054 0.00122 0.00025
O40 -0.00035 -0.00136 -0.00120
O41 -0.02847 -0.00522 0.00086
O42 0.00028 -0.00052 -0.00149

O22 moved by 0.00291 0.00333 0.01433; energy -89162.617822
V1 0.00114 -0.00490 -0.00784
V2 -0.00030 0.00309 -0.00581
V3 0.00155 -0.01328 0.00918
V4 -0.00599 -0.00063 0.01636
V5 -0.01339 0.01392 0.01791
V6 -0.00898 -0.02666 0.01787
V7 -0.00081 -0.00743 0.00548
V8 -0.00184 0.00800 -0.00459
V9 -0.00184 0.00051 -0.00906
V10 -0.00118 0.00001 -0.00409
V11 0.00185 0.00296 0.00203
V12 -0.00105 -0.00049 -0.00236
Sn1 -0.00011 -0.00060 -0.00605
Sn2 0.00083 0.00001 -0.00267
Nb1 0.00198 -0.00271 -0.00705
Nb2 0.00008 0.00126 -0.00348
Nb3 0.00005 0.00768 -0.00550
Nb4 -0.00223 -0.00190 0.00580
O1 -0.00006 0.00036 0.00031
O2 -0.00055 0.00160 -0.00101
O3 0.00090 0.00069 0.00131
O4 -0.00011 0.00093 -0.00017
O5 -0.00020 0.00047 0.00266
O6 0.00011 -0.00071 0.00319
O7 0.00021 -0.00032 0.00075
O8 -0.00012 -0.00006 0.00112
O9 -0.00054 -0.00176 0.00197
O10 0.00542 0.01470 -0.00610
O11 -0.00993 -0.00213 0.01989
O12 0.00012 0.00585 -0.00240
O13 -0.00118 0.00021 0.00079
O14 -0.00049 0.00079 0.00471
O15 0.00063 0.00140 -0.00100
O16 -0.00100 0.00100 -0.00620
O17 0.01299 0.00579 0.00069
O18 0.00040 -0.00082 -0.00258
O19 0.00748 0.02061 0.01054
O20 0.00896 -0.00558 0.00300
O21 -0.00322 0.00390 -0.00109
O22 -0.01348 -0.01900 -0.08518
O23 0.00094 0.00452 -0.00296
O24 -0.00006 -0.00251 0.00168
O25 -0.00593 -0.00060 -0.00195
O26 0.00118 -0.00033 0.00067
O27 0.00052 -0.00057 0.00130
O28 -0.00249 -0.01071 -0.00144
O29 -0.00137 -0.00004 0.00031
O30 0.00062 -0.00176 0.00401
O31 -0.00226 -0.00392 0.00556
O32 -0.00019 0.00057 0.00224
O33 0.01143 -0.01052 0.01350
O34 0.00369 0.01195 0.01392
O35 0.00203 -0.00019 0.00072
O36 0.00172 0.00101 0.00108
O37 -0.00074 -0.00088 0.00064
O38 -0.00021 -0.00104 0.00053
O39 -0.00070 0.00077 0.00357
O40 0.00065 0.00062 0.00097
O41 0.01551 0.00673 -0.00703
O42 -0.00043 0.00012 0.00131

O22 moved by -0.00291 -0.00333 -0.01433; energy -89162.617822
V1 -0.00252 0.00204 0.00682
V2 -0.00019 -0.00215 0.00510
V3 -0.00206 0.01442 -0.00742
V4 0.00647 -0.00076 -0.01703
V5 0.01368 -0.01483 -0.01671
V6 0.00807 0.02575 -0.01833
V7 0.00111 0.00724 -0.00258
V8 0.00264 -0.00728 0.00321
V9 0.00293 0.00066 0.00906
V10 -0.00042 -0.00136 0.00242
V11 -0.00190 -0.00198 -0.00268
V12 0.00002 0.00004 0.00210
Sn1 0.00077 -0.00036 0.00555
Sn2 -0.00014 0.00055 0.00294
Nb1 -0.00120 0.00277 0.00717
Nb2 -0.00042 -0.00001 0.00491
Nb3 0.00123 -0.00807 0.00488
Nb4 0.00247 0.00195 -0.00561
O1 -0.00012 0.00019 -0.00053
O2 0.00041 -0.00125 -0.00026
O3 -0.00022 -0.00147 -0.00156
O4 0.00072 -0.00172 -0.00182
O5 0.00085 -0.00114 -0.00296
O6 -0.00044 0.00136 -0.00462
O7 0.00066 0.00087 -0.00056
O8 0.00163 0.00062 -0.00124
O9 0.00044 0.00307 -0.00230
O10 -0.00458 -0.01270 0.00576
O11 0.00912 0.00291 -0.01952
O12 -0.00067 -0.00637 0.00187
O13 -0.00037 -0.00025 -0.00057
O14 0.00026 -0.00130 -0.00490
O15 -0.00017 -0.00114 0.00108
O16 0.00114 -0.00192 0.00683
O17 -0.01334 -0.00612 -0.00082
O18 -0.00069 0.00152 0.00288
O19 -0.00629 -0.02070 -0.01076
O20 -0.00874 0.00619 -0.00370
O21 0.00230 -0.00359 0.00124
O22 0.01273 0.01916 0.08540
O23 -0.00132 -0.00476 0.00248
O24 0.00064 0.00145 -0.00126
O25 0.00521 0.00159 0.00360
O26 -0.00224 -0.00019 -0.00119
O27 -0.00092 0.00052 -0.00100
O28 0.00214 0.01064 0.00098
O29 0.00183 0.00045 -0.00028
O30 -0.00046 0.00096 -0.00377
O31 0.00147 0.00397 -0.00524
O32 0.00031 -0.00028 -0.00177
O33 -0.01139 0.00996 -0.01307
O34 -0.00383 -0.01200 -0.01325
O35 0.00015 -0.00082 -0.00113
O36 -0.00220 -0.00047 -0.00140
O37 -0.00025 -0.00052 -0.00046
O38 0.00038 0.00198 -0.00099
O39 0.00007 -0.00017 -0.00252
O40 -0.00058 -0.00120 -0.00143
O41 -0.01421 -0.00615 0.00726
O42 0.00005 0.00021 0.00169

O23 moved by 0.01500 -0.00002 0.00000; energy -89162.617435
V1 0.00238 -0.00772 0.00333
V2 0.00551 0.00039 -0.00177
V3 -0.01847 0.00535 -0.00040
V4 -0.00910 -0.00837 -0.00568
V5 0.00226 -0.00343 -0.00057
V6 -0.01464 -0.00407 -0.00044
V7 0.07393 0.07448 -0.00528
V8 0.00160 -0.00113 -0.00504
V9 -0.00048 -0.00086 0.00030
V10 -0.00007 0.00066 0.00854
V11 -0.00103 0.00101 -0.00122
V12 -0.00130 0.00313 0.00454
Sn1 -0.00074 -0.00172 0.00092
Sn2 0.00087 -0.00115 0.00336
Nb1 0.00023 0.00062 0.00062
Nb2 -0.00011 0.00209 -0.00043
Nb3 -0.00092 -0.00137 -0.00137
Nb4 0.02148 -0.03835 0.02810
O1 -0.00156 -0.00037 -0.00057
O2 -0.00595 0.00336 -0.01692
O3 -0.00057 -0.00046 -0.00048
O4 0.00748 -0.00445 0.00021
O5 0.00020 0.00008 -0.00185
O6 -0.00090 0.00220 -0.00308
O7 -0.00179 0.00369 0.00344
O8 0.00168 0.00193 -0.00054
O9 -0.00001 -0.00001 0.00014
O10 0.01569 0.00352 -0.00262
O11 -0.00087 0.00141 0.00076
O12 0.00199 -0.01045 -0.00021
O13 -0.00242 0.00020 -0.00094
O14 -0.00009 -0.00044 -0.00084
O15 0.03601 0.01744 0.00032
O16 0.00150 -0.00022 0.00258
O17 0.00687 0.01911 0.00676
O18 -0.00279 0.00618 0.00964
O19 0.00303 0.00074 -0.00003
O20 -0.00109 0.00142 0.00066
O21 0.01654 -0.00740 0.00764
O22 0.00249 0.00096 0.00029
O23 -0.13979 -0.07530 -0.00665
O24 -0.00062 -0.00339 0.00088
O25 -0.00534 0.01366 -0.00150
O26 0.00026 0.00074 -0.00037
O27 -0.00006 0.00054 0.00023
O28 0.00070 -0.00021 0.00022
O29 0.00080 -0.00020 -0.00003
O30 -0.00007 0.00008 0.00002
O31 -0.00058 0.00082 0.00000
O32 0.00038 -0.00051 -0.00140
O33 -0.00053 0.00104 0.00012
O34 0.00077 0.00014 0.00058
O35 0.00234 -0.00048 -0.00105
O36 0.00084 0.00160 -0.00075
O37 -0.00047 -0.00171 0.00031
O38 -0.00018 -0.00390 -0.00382
O39 -0.00029 0.00073 -0.00017
O40 0.00103 -0.00048 -0.00084
O41 0.00407 0.00946 -0.00324
O42 -0.00008 -0.00065 -0.01444

O23 moved by -0.01500 0.00002 0.00000; energy -89162.617441
V1 -0.00370 0.00485 -0.00445
V2 -0.00592 0.00061 0.00123
V3 0.01791 -0.00413 0.00225
V4 0.00951 0.00720 0.00525
V5 -0.00396 0.00330 0.00216
V6 0.01353 0.00301 0.00031
V7 -0.07319 -0.07718 0.00817
V8 -0.00071 0.00163 0.00379
V9 0.00148 0.00216 -0.00033
V10 -0.00156 -0.00200 -0.01035
V11 0.00096 -0.00001 0.00064
V12 0.00027 -0.00362 -0.00475
Sn1 0.00138 0.00078 -0.00145
Sn2 -0.00014 0.00175 -0.00320
Nb1 0.00055 -0.00060 -0.00059
Nb2 -0.00022 -0.00085 0.00178
Nb3 0.00212 0.00113 0.00064
Nb4 -0.02073 0.03725 -0.02712
O1 0.00135 0.00092 0.00036
O2 0.00589 -0.00291 0.01577
O3 0.00129 -0.00028 0.00025
O4 -0.00665 0.00357 -0.00207
O5 0.00045 -0.00072 0.00156
O6 0.00056 -0.00160 0.00172
O7 0.00257 -0.00313 -0.00326
O8 -0.00021 -0.00145 0.00046
O9 -0.00009 0.00130 -0.00045
O10 -0.01437 -0.00116 0.00203
O11 0.00040 -0.00083 -0.00021
O12 -0.00243 0.00990 -0.00029
O13 0.00087 -0.00024 0.00118
O14 -0.00014 -0.00006 0.00069
O15 -0.03685 -0.01796 -0.00014
O16 -0.00128 -0.00062 -0.00201
O17 -0.00761 -0.01959 -0.00694
O18 0.00257 -0.00538 -0.00930
O19 -0.00204 -0.00164 -0.00052
O20 0.00113 -0.00074 -0.00148
O21 -0.01762 0.00787 -0.00779
O22 -0.00091 -0.00139 -0.00075
O23 0.13932 0.07961 0.00510
O24 0.00121 0.00237 -0.00044
O25 0.00484 -0.01289 0.00321
O26 -0.00135 -0.00127 -0.00014
O27 -0.00031 -0.00059 0.00005
O28 -0.00100 0.00017 -0.00069
O29 -0.00031 0.00061 0.00006
O30 0.00023 -0.00090 0.00020
O31 -0.00022 -0.00092 0.00053
O32 -0.00024 0.00078 0.00183
O33 0.00066 -0.00160 -0.00002
O34 -0.00077 0.00026 0.00053
O35 -0.00013 -0.00052 0.00066
O36 -0.00139 -0.00108 0.00048
O37 -0.00051 0.00035 -0.00014
O38 0.00036 0.00484 0.00335
O39 -0.00030 -0.00016 0.00124
O40 -0.00094 -0.00011 0.00040
O41 -0.00322 -0.00909 0.00330
O42 -0.00037 0.00104 0.01766

O23 moved by 0.00253 0.01479 -0.00001; energy -89162.615694
V1 0.00988 -0.03154 0.01711
V2 0.00704 -0.00098 -0.01491
V3 -0.02306 0.00731 -0.01189
V4 -0.01680 -0.03611 -0.01959
V5 -0.00037 -0.03199 -0.00798
V6 0.00228 0.01059 -0.00339
V7 0.05261 0.13594 -0.00971
V8 0.00274 -0.00653 -0.02147
V9 -0.00268 -0.00920 0.00324
V10 0.00191 0.00343 0.03822
V11 -0.00192 0.00239 -0.00432
V12 -0.00543 0.01676 0.01529
Sn1 -0.00264 -0.00741 0.00725
Sn2 0.00217 -0.00793 0.01598
Nb1 0.00009 0.00393 0.00410
Nb2 0.00290 0.00676 0.00760
Nb3 -0.00232 -0.00410 -0.00652
Nb4 0.00913 0.08298 -0.03960
O1 -0.00309 -0.00226 -0.00269
O2 -0.00694 0.02831 -0.06250
O3 -0.00330 0.00089 -0.00291
O4 0.00223 -0.00240 -0.00357
O5 0.00027 0.00099 -0.00703
O6 -0.00322 0.00875 -0.01092
O7 0.00003 0.00590 0.00763
O8 0.00614 0.00957 -0.00142
O9 -0.00089 -0.00458 0.00106
O10 0.00474 -0.02070 0.00803
O11 -0.00198 0.00651 0.00221
O12 -0.01424 0.02379 0.00528
O13 -0.00601 0.00054 -0.00423
O14 0.00022 -0.00001 -0.00201
O15 0.06963 -0.00665 0.00440
O16 0.00183 0.00303 0.00893
O17 0.01827 0.05021 0.01703
O18 0.00015 0.02035 0.03904
O19 0.00303 0.01052 -0.00062
O20 -0.00808 0.02530 0.01102
O21 -0.03313 0.00098 -0.00328
O22 0.00262 0.00643 0.00263
O23 -0.09556 -0.35931 0.10279
O24 -0.00289 -0.01310 0.00098
O25 -0.02666 0.05239 -0.00894
O26 0.00447 0.00496 -0.00005
O27 0.00022 0.00364 0.00069
O28 0.00158 0.00029 0.00883
O29 0.00065 -0.00079 0.00027
O30 -0.00121 0.00306 -0.00226
O31 -0.00097 0.00457 -0.00097
O32 0.00120 -0.00211 -0.00499
O33 -0.00172 0.00656 -0.00016
O34 0.00079 0.00178 -0.00556
O35 0.00536 -0.00085 -0.00364
O36 0.00408 0.00644 -0.00326
O37 -0.00117 -0.00627 0.00168
O38 -0.00391 -0.01145 0.00502
O39 -0.00038 0.00247 -0.00334
O40 0.00157 -0.00165 -0.00406
O41 0.04177 0.03451 0.00321
O42 0.00898 -0.02495 -0.06174

O23 moved by -0.00253 -0.01479 0.00001; energy -89162.615649
V1 -0.01135 0.02906 -0.01848
V2 -0.00754 0.00228 0.01433
V3 0.02327 -0.00650 0.01367
V4 0.01739 0.03493 0.01904
V5 -0.00149 0.03170 0.00952
V6 -0.00368 -0.01123 0.00323
V7 -0.06077 -0.15536 0.01412
V8 -0.00186 0.00691 0.01998
V9 0.00364 0.01054 -0.00330
V10 -0.00351 -0.00473 -0.03979
V11 0.00188 -0.00146 0.00376
V12 0.00446 -0.01756 -0.01560
Sn1 0.00334 0.00650 -0.00780
Sn2 -0.00144 0.00851 -0.01576
Nb1 0.00070 -0.00392 -0.00413
Nb2 -0.00320 -0.00562 -0.00614
Nb3 0.00354 0.00406 0.00592
Nb4 -0.00969 -0.07214 0.03170
O1 0.00292 0.00286 0.00247
O2 0.00709 -0.02839 0.06278
O3 0.00411 -0.00160 0.00270
O4 -0.00184 0.00182 0.00164
O5 0.00036 -0.00159 0.00682
O6 0.00290 -0.00820 0.00955
O7 0.00084 -0.00541 -0.00746
O8 -0.00479 -0.00922 0.00135
O9 0.00079 0.00589 -0.00138
O10 -0.00409 0.02298 -0.00843
O11 0.00155 -0.00602 -0.00165
O12 0.01407 -0.02429 -0.00581
O13 0.00441 -0.00060 0.00447
O14 -0.00045 -0.00051 0.00183
O15 -0.07120 0.00778 -0.00440
O16 -0.00167 -0.00382 -0.00843
O17 -0.01905 -0.05124 -0.01730
O18 -0.00049 -0.01945 -0.03885
O19 -0.00213 -0.01135 0.00012
O20 0.00800 -0.02444 -0.01164
O21 0.03257 -0.00104 0.00354
O22 -0.00099 -0.00693 -0.00308
O23 0.10527 0.36750 -0.09727
O24 0.00345 0.01195 -0.00049
O25 0.02578 -0.05081 0.01047
O26 -0.00549 -0.00543 -0.00045
O27 -0.00061 -0.00374 -0.00041
O28 -0.00187 -0.00042 -0.00944
O29 -0.00020 0.00122 -0.00023
O30 0.00137 -0.00387 0.00247
O31 0.00014 -0.00466 0.00151
O32 -0.00107 0.00241 0.00547
O33 0.00183 -0.00708 0.00024
O34 -0.00073 -0.00145 0.00684
O35 -0.00308 -0.00015 0.00324
O36 -0.00458 -0.00591 0.00301
O37 0.00019 0.00494 -0.00149
O38 0.00414 0.01231 -0.00575
O39 -0.00021 -0.00190 0.00443
O40 -0.00153 0.00109 0.00364
O41 -0.04019 -0.03368 -0.00311
O42 -0.00916 0.02450 0.06421

O23 moved by 0.00291 0.00333 0.01433; energy -89162.617479
V1 -0.00352 0.00301 -0.00462
V2 0.00332 -0.00784 -0.00438
V3 -0.00074 0.00342 0.00893
V4 0.00147 0.00137 0.00742
V5 -0.00041 0.00374 0.00457
V6 -0.00586 -0.00244 0.00326
V7 0.04515 0.08165 0.02243
V8 0.00194 -0.00568 -0.00866
V9 0.00192 0.00147 -0.00185
V10 -0.00019 0.00036 -0.01216
V11 0.00047 0.00086 -0.00061
V12 0.00059 0.00260 -0.00781
Sn1 0.00112 -0.00011 -0.00174
Sn2 -0.00055 0.00051 -0.00517
Nb1 0.00111 -0.00128 -0.00470
Nb2 -0.00233 0.00146 -0.00437
Nb3 -0.00216 -0.00177 -0.00025
Nb4 0.00376 -0.07046 0.07178
O1 0.00149 -0.00005 0.00081
O2 -0.00599 -0.01708 0.00615
O3 0.00112 -0.00058 0.00051
O4 0.00562 -0.00451 -0.00248
O5 0.00084 -0.00135 0.00201
O6 0.00069 -0.00133 0.00364
O7 0.00179 0.00597 0.00589
O8 0.00028 -0.00011 0.00062
O9 -0.00007 0.00079 0.00052
O10 0.00079 0.00602 -0.00304
O11 0.00018 0.00017 -0.00092
O12 -0.00263 -0.00040 -0.00276
O13 0.00099 0.00015 0.00141
O14 -0.00082 0.00127 0.00522
O15 -0.00108 0.00027 -0.00378
O16 -0.00018 -0.00044 -0.00243
O17 -0.00153 -0.00547 -0.00161
O18 0.00439 0.01925 0.01822
O19 0.00070 -0.00111 -0.00124
O20 -0.00159 0.00691 -0.00686
O21 0.01473 -0.00459 0.00104
O22 0.00046 -0.00105 -0.00127
O23 -0.05030 0.00251 -0.13053
O24 0.00058 -0.00116 0.00261
O25 0.00720 -0.01058 0.00598
O26 0.00168 0.00042 0.00101
O27 -0.00112 0.00060 0.00055
O28 -0.00003 -0.00052 -0.00428
O29 -0.00178 0.00067 0.00031
O30 -0.00005 -0.00051 0.00414
O31 0.00016 -0.00091 0.00110
O32 -0.00042 0.00102 0.00342
O33 -0.00098 0.00072 -0.00075
O34 -0.00017 0.00029 0.00174
O35 -0.00109 -0.00039 0.00080
O36 -0.00137 -0.00117 0.00096
O37 -0.00043 -0.00106 0.00085
O38 -0.00396 0.00313 0.01030
O39 -0.00064 0.00024 0.00235
O40 -0.00078 -0.00083 0.00028
O41 -0.00941 -0.00190 -0.00492
O42 -0.00233 -0.00415 0.02234

O23 moved by -0.00291 -0.00333 -0.01433; energy -89162.617496
V1 0.00220 -0.00595 0.00355
V2 -0.00369 0.00873 0.00378
V3 -0.00008 -0.00231 -0.00716
V4 -0.00113 -0.00276 -0.00797
V5 -0.00132 -0.00403 -0.00302
V6 0.00478 0.00156 -0.00341
V7 -0.04444 -0.08134 -0.01868
V8 -0.00104 0.00623 0.00739
V9 -0.00097 -0.00018 0.00182
V10 -0.00143 -0.00168 0.01060
V11 -0.00055 0.00015 -0.00006
V12 -0.00160 -0.00299 0.00761
Sn1 -0.00047 -0.00087 0.00129
Sn2 0.00129 0.00007 0.00538
Nb1 -0.00032 0.00129 0.00468
Nb2 0.00199 -0.00019 0.00582
Nb3 0.00331 0.00153 -0.00042
Nb4 -0.00331 0.07251 -0.07132
O1 -0.00170 0.00059 -0.00103
O2 0.00585 0.01733 -0.00743
O3 -0.00039 -0.00016 -0.00076
O4 -0.00488 0.00367 0.00044
O5 -0.00019 0.00071 -0.00233
O6 -0.00103 0.00197 -0.00505
O7 -0.00093 -0.00526 -0.00556
O8 0.00119 0.00062 -0.00071
O9 -0.00003 0.00050 -0.00084
O10 0.00013 -0.00384 0.00267
O11 -0.00065 0.00044 0.00144
O12 0.00221 0.00019 0.00235
O13 -0.00257 -0.00019 -0.00118
O14 0.00058 -0.00176 -0.00535
O15 0.00173 0.00004 0.00391
O16 0.00041 -0.00038 0.00310
O17 0.00095 0.00534 0.00157
O18 -0.00489 -0.01903 -0.01833
O19 0.00032 0.00034 0.00066
O20 0.00156 -0.00608 0.00599
O21 -0.01578 0.00493 -0.00093
O22 0.00114 0.00064 0.00082
O23 0.04945 -0.00530 0.12911
O24 -0.00002 0.00009 -0.00219
O25 -0.00785 0.01151 -0.00432
O26 -0.00279 -0.00096 -0.00153
O27 0.00074 -0.00062 -0.00027
O28 -0.00025 0.00044 0.00376
O29 0.00231 -0.00027 -0.00028
O30 0.00022 -0.00030 -0.00396
O31 -0.00097 0.00083 -0.00056
O32 0.00056 -0.00075 -0.00298
O33 0.00112 -0.00128 0.00088
O34 0.00019 0.00009 -0.00057
O35 0.00333 -0.00060 -0.00120
O36 0.00087 0.00175 -0.00124
O37 -0.00055 -0.00033 -0.00065
O38 0.00397 -0.00219 -0.01055
O39 0.00005 0.00035 -0.00129
O40 0.00084 0.00023 -0.00075
O41 0.01055 0.00228 0.00508
O42 0.00203 0.00469 -0.01985

O24 moved by 0.01500 -0.00002 0.00000; energy -89162.617399
V1 0.00171 -0.00636 0.00187
V2 -0.00001 0.00157 -0.00233
V3 0.00006 0.00158 0.00115
V4 -0.00061 -0.00159 0.00050
V5 0.00011 -0.00108 0.00534
V6 -0.00114 -0.00017 -0.00033
V7 0.00138 0.00129 0.00681
V8 0.02470 -0.03117 0.01727
V9 -0.00436 -0.00675 -0.00597
V10 0.07516 0.09616 -0.00918
V11 -0.01230 -0.00107 -0.00071
V12 -0.00323 -0.00111 -0.00143
Sn1 -0.00018 -0.00179 0.00110
Sn2 0.00174 -0.00461 -0.00109
Nb1 -0.02720 0.00661 -0.00189
Nb2 0.00506 -0.00107 -0.00241
Nb3 0.00022 0.00262 0.00514
Nb4 0.00231 -0.00283 -0.00693
O1 0.00027 0.00332 0.00290
O2 -0.00059 0.00151 -0.00175
O3 0.00081 0.00112 -0.00041
O4 0.00030 -0.00067 -0.00134
O5 0.00009 0.00061 0.00105
O6 -0.00378 0.00097 -0.01456
O7 -0.00109 -0.00005 -0.00015
O8 -0.00006 0.00029 -0.00042
O9 -0.00024 -0.00289 -0.00471
O10 0.00053 -0.00001 0.00005
O11 -0.00043 0.00084 -0.00194
O12 -0.00142 -0.00046 -0.00092
O13 -0.00237 -0.01130 0.00002
O14 0.00605 -0.00315 0.00239
O15 0.00033 0.00009 -0.00047
O16 0.00094 -0.00083 0.00067
O17 0.00058 0.00076 -0.00090
O18 -0.00145 0.00168 -0.01188
O19 0.00044 -0.00019 -0.00076
O20 -0.00026 0.00118 -0.00013
O21 -0.00020 -0.00008 -0.00007
O22 0.00026 0.00042 -0.00057
O23 -0.00111 -0.00319 0.00097
O24 -0.14507 -0.10271 0.00235
O25 -0.00099 0.00283 -0.00035
O26 0.00874 0.01369 -0.00428
O27 0.00102 -0.00016 -0.00025
O28 0.00006 -0.00064 -0.00239
O29 0.01885 -0.00872 0.01057
O30 -0.00112 -0.00153 0.00055
O31 0.00194 0.00131 0.00074
O32 0.00083 -0.00014 0.00065
O33 -0.00580 0.01086 -0.00204
O34 0.00080 0.00105 0.00224
O35 0.04246 0.01984 -0.00189
O36 0.00412 0.01211 0.00402
O37 0.01431 -0.00015 -0.00196
O38 0.00013 -0.00037 0.00027
O39 0.00134 0.00326 0.00066
O40 0.00055 0.00040 -0.00009
O41 0.00150 0.00166 0.00008
O42 -0.00463 0.00723 0.01711

O24 moved by -0.01500 0.00002 0.00000; energy -89162.617390
V1 -0.00305 0.00341 -0.00294
V2 -0.00043 -0.00062 0.00181
V3 -0.00082 -0.00048 0.00056
V4 0.00108 0.00027 -0.00107
V5 -0.00186 0.00084 -0.00372
V6 0.00009 -0.00078 0.00017
V7 -0.00107 -0.00144 -0.00392
V8 -0.02406 0.03219 -0.01895
V9 0.00545 0.00797 0.00590
V10 -0.07729 -0.09476 0.00731
V11 0.01239 0.00220 0.00005
V12 0.00221 0.00069 0.00125
Sn1 0.00084 0.00081 -0.00156
Sn2 -0.00107 0.00516 0.00134
Nb1 0.02784 -0.00682 0.00183
Nb2 -0.00542 0.00225 0.00375
Nb3 0.00098 -0.00279 -0.00588
Nb4 -0.00193 0.00298 0.00711
O1 -0.00045 -0.00279 -0.00315
O2 0.00045 -0.00114 0.00043
O3 -0.00009 -0.00184 0.00017
O4 0.00034 -0.00010 -0.00065
O5 0.00056 -0.00124 -0.00136
O6 0.00341 -0.00044 0.01309
O7 0.00192 0.00060 0.00031
O8 0.00155 0.00023 0.00033
O9 0.00012 0.00415 0.00440
O10 0.00044 0.00222 -0.00044
O11 -0.00003 -0.00025 0.00247
O12 0.00105 0.00016 0.00048
O13 0.00087 0.01140 0.00023
O14 -0.00638 0.00271 -0.00274
O15 0.00013 0.00017 0.00057
O16 -0.00072 0.00000 -0.00001
O17 -0.00123 -0.00114 0.00074
O18 0.00122 -0.00097 0.01208
O19 0.00055 -0.00059 0.00021
O20 0.00026 -0.00042 -0.00067
O21 -0.00077 0.00036 0.00018
O22 0.00131 -0.00083 0.00012
O23 0.00071 0.00290 -0.00144
O24 0.14569 0.09817 -0.00130
O25 0.00031 -0.00184 0.00199
O26 -0.00982 -0.01434 0.00380
O27 -0.00141 0.00013 0.00052
O28 -0.00035 0.00058 0.00190
O29 -0.01816 0.00895 -0.01025
O30 0.00124 0.00076 -0.00034
O31 -0.00277 -0.00141 -0.00021
O32 -0.00069 0.00041 -0.00023
O33 0.00583 -0.01136 0.00212
O34 -0.00079 -0.00064 -0.00106
O35 -0.03907 -0.02003 0.00136
O36 -0.00467 -0.01159 -0.00430
O37 -0.01570 -0.00141 0.00240
O38 0.00003 0.00128 -0.00074
O39 -0.00192 -0.00257 0.00040
O40 -0.00049 -0.00099 -0.00038
O41 -0.00046 -0.00126 0.00005
O42 0.00414 -0.00703 -0.01415

O24 moved by 0.00253 0.01479 -0.00001; energy -89162.615655
V1 0.00671 -0.02500 0.01264
V2 0.00201 0.00532 0.00623
V3 0.00138 0.00652 0.00410
V4 -0.00189 -0.00973 0.00414
V5 0.00207 -0.00699 0.02141
V6 -0.00065 0.00116 -0.00216
V7 0.00541 0.00440 0.02687
V8 0.02272 -0.02592 0.02374
V9 -0.00950 -0.03245 -0.01712
V10 0.07083 0.25638 -0.02426
V11 0.00364 0.00860 -0.00121
V12 -0.00556 -0.00200 -0.00549
Sn1 -0.00022 -0.00742 0.00499
Sn2 -0.00190 -0.03190 -0.00688
Nb1 -0.02994 0.00458 -0.01205
Nb2 0.00528 -0.00594 -0.02245
Nb3 -0.00472 0.01649 0.01798
Nb4 0.00629 -0.01062 -0.02935
O1 0.00527 0.00467 0.00604
O2 -0.00253 0.00630 -0.00752
O3 0.00426 0.00840 -0.00017
O4 0.00047 -0.00111 -0.00192
O5 -0.00054 0.00615 0.00171
O6 -0.00329 0.01895 -0.05393
O7 -0.00211 -0.00130 -0.00204
O8 -0.00258 0.00214 -0.00238
O9 -0.00540 -0.01159 0.00739
O10 -0.00004 -0.00468 0.00147
O11 -0.00010 0.00207 -0.00903
O12 -0.00471 -0.00124 -0.00338
O13 -0.01500 0.02170 0.00448
O14 0.00262 -0.00225 -0.00590
O15 0.00007 -0.00031 -0.00243
O16 0.00080 -0.00019 -0.00599
O17 0.00419 0.00500 -0.00431
O18 0.00440 -0.01242 -0.04155
O19 0.00001 0.00102 -0.00332
O20 -0.00174 0.00561 -0.00191
O21 -0.00211 -0.00031 0.00029
O22 -0.00137 0.00291 -0.00235
O23 -0.00319 -0.01261 0.00268
O24 -0.12972 -0.36410 0.04075
O25 -0.00209 0.01032 -0.00043
O26 0.03239 0.03360 -0.00201
O27 0.00139 -0.00023 -0.00310
O28 0.00049 -0.00177 -0.00619
O29 -0.02776 0.00520 -0.00615
O30 -0.01033 0.03049 0.01050
O31 0.00353 0.00862 0.00295
O32 0.00113 0.00015 0.00544
O33 -0.02563 0.04267 -0.01100
O34 0.00029 0.00623 0.00583
O35 0.07990 -0.00764 -0.00137
O36 0.01692 0.03642 0.01097
O37 0.00493 -0.02286 0.01001
O38 -0.00098 -0.00540 0.00130
O39 0.00041 0.01166 0.00198
O40 0.00000 0.00218 0.00046
O41 0.00630 0.00730 0.00098
O42 -0.00046 0.02479 0.06200

O24 moved by -0.00253 -0.01479 0.00001; energy -89162.615785
V1 -0.00798 0.02202 -0.01370
V2 -0.00251 -0.00432 -0.00703
V3 -0.00216 -0.00548 -0.00244
V4 0.00241 0.00845 -0.00472
V5 -0.00386 0.00683 -0.02012
V6 -0.00043 -0.00208 0.00196
V7 -0.00514 -0.00458 -0.02445
V8 -0.02148 0.02181 -0.02216
V9 0.01041 0.03386 0.01726
V10 -0.06104 -0.23008 0.02019
V11 -0.00335 -0.00804 0.00068
V12 0.00449 0.00144 0.00526
Sn1 0.00087 0.00646 -0.00547
Sn2 0.00276 0.03283 0.00721
Nb1 0.02955 -0.00422 0.01210
Nb2 -0.00560 0.00677 0.02393
Nb3 0.00588 -0.01640 -0.01881
Nb4 -0.00592 0.01084 0.02975
O1 -0.00552 -0.00407 -0.00628
O2 0.00242 -0.00597 0.00630
O3 -0.00352 -0.00910 -0.00007
O4 0.00016 0.00038 0.00000
O5 0.00117 -0.00678 -0.00205
O6 0.00282 -0.01830 0.05179
O7 0.00292 0.00183 0.00224
O8 0.00401 -0.00166 0.00230
O9 0.00520 0.01296 -0.00733
O10 0.00101 0.00692 -0.00189
O11 -0.00033 -0.00154 0.00962
O12 0.00441 0.00095 0.00296
O13 0.01330 -0.02181 -0.00423
O14 -0.00259 0.00161 0.00584
O15 0.00033 0.00058 0.00256
O16 -0.00065 -0.00059 0.00656
O17 -0.00491 -0.00545 0.00420
O18 -0.00487 0.01399 0.04275
O19 0.00099 -0.00181 0.00279
O20 0.00175 -0.00490 0.00119
O21 0.00115 0.00058 -0.00019
O22 0.00298 -0.00336 0.00197
O23 0.00283 0.01249 -0.00318
O24 0.11847 0.34150 -0.04134
O25 0.00140 -0.00945 0.00212
O26 -0.03453 -0.03498 0.00150
O27 -0.00173 0.00015 0.00338
O28 -0.00079 0.00172 0.00576
O29 0.02800 -0.00447 0.00602
O30 0.01075 -0.03177 -0.01052
O31 -0.00442 -0.00865 -0.00241
O32 -0.00101 0.00016 -0.00501
O33 0.02604 -0.04400 0.01138
O34 -0.00023 -0.00591 -0.00462
O35 -0.07608 0.00581 0.00088
O36 -0.01740 -0.03567 -0.01122
O37 -0.00555 0.02159 -0.00992
O38 0.00116 0.00634 -0.00176
O39 -0.00094 -0.01109 -0.00099
O40 0.00008 -0.00274 -0.00092
O41 -0.00531 -0.00696 -0.00087
O42 0.00010 -0.02466 -0.05878

O24 moved by 0.00291 0.00333 0.01433; energy -89162.617474
V1 -0.00216 0.00060 -0.00323
V2 -0.00101 0.00158 -0.00593
V3 -0.00081 -0.00075 -0.00218
V4 0.00077 0.00016 -0.00214
V5 -0.00192 -0.00044 -0.00532
V6 -0.00048 -0.00041 -0.00186
V7 0.00047 0.00216 -0.00543
V8 -0.00153 -0.02173 0.05301
V9 0.00178 0.00164 0.00764
V10 0.04033 0.08084 0.02728
V11 -0.00538 -0.00031 0.00194
V12 -0.00410 -0.00248 -0.00069
Sn1 0.00066 -0.00022 -0.00134
Sn2 0.00044 0.00223 0.00300
Nb1 -0.00305 0.00343 0.00734
Nb2 0.00296 -0.01202 -0.00709
Nb3 0.00086 0.00513 -0.00976
Nb4 0.00211 -0.00552 -0.01055
O1 0.00454 0.00533 0.00499
O2 0.00074 -0.00090 0.00322
O3 0.00032 0.00033 0.00067
O4 -0.00001 0.00094 0.00211
O5 0.00040 0.00028 -0.00097
O6 -0.00429 -0.00956 -0.00048
O7 0.00098 0.00003 0.00084
O8 0.00103 -0.00019 0.00043
O9 -0.00652 0.00118 0.01495
O10 0.00082 0.00118 0.00032
O11 0.00043 -0.00102 0.00336
O12 0.00143 0.00033 0.00072
O13 -0.00226 -0.00067 -0.00222
O14 0.00434 -0.00322 0.00159
O15 -0.00063 0.00018 0.00066
O16 0.00008 -0.00042 0.00134
O17 -0.00101 -0.00106 0.00087
O18 -0.00194 -0.00628 0.01976
O19 0.00042 -0.00056 0.00123
O20 -0.00002 -0.00002 0.00298
O21 -0.00297 0.00061 0.00047
O22 0.00168 -0.00075 0.00062
O23 -0.00038 -0.00284 0.00275
O24 -0.04836 -0.05513 -0.11843
O25 -0.00125 0.00130 0.00045
O26 -0.00420 -0.00059 -0.00523
O27 -0.00049 -0.00088 0.00069
O28 -0.00062 0.00111 0.00456
O29 0.01627 -0.00712 0.00392
O30 -0.00350 0.00965 -0.00592
O31 -0.00085 -0.00126 -0.00088
O32 0.00042 -0.00010 -0.00165
O33 0.00731 -0.00972 0.00324
O34 -0.00006 0.00008 -0.00181
O35 0.00041 -0.00058 -0.00350
O36 -0.00161 -0.00393 -0.00176
O37 0.00107 0.00358 -0.00321
O38 -0.00011 0.00025 0.00055
O39 -0.00008 -0.00004 -0.00078
O40 -0.00023 0.00072 0.00039
O41 0.00272 0.00099 0.00147
O42 0.00610 0.02485 0.02298

O24 moved by -0.00291 -0.00333 -0.01433; energy -89162.617468
V1 0.00082 -0.00345 0.00208
V2 0.00058 -0.00066 0.00530
V3 0.00002 0.00183 0.00391
V4 -0.00027 -0.00147 0.00158
V5 0.00015 0.00022 0.00683
V6 -0.00058 -0.00054 0.00178
V7 -0.00016 -0.00231 0.00817
V8 0.00234 0.02100 -0.05384
V9 -0.00071 -0.00020 -0.00759
V10 -0.04236 -0.08300 -0.02991
V11 0.00532 0.00122 -0.00253
V12 0.00316 0.00207 0.00048
Sn1 0.00000 -0.00072 0.00080
Sn2 0.00027 -0.00154 -0.00272
Nb1 0.00401 -0.00341 -0.00734
Nb2 -0.00341 0.01351 0.00867
Nb3 0.00033 -0.00545 0.00905
Nb4 -0.00173 0.00564 0.01072
O1 -0.00491 -0.00497 -0.00540
O2 -0.00086 0.00123 -0.00451
O3 0.00040 -0.00109 -0.00090
O4 0.00066 -0.00172 -0.00412
O5 0.00025 -0.00095 0.00068
O6 0.00398 0.01019 -0.00084
O7 -0.00016 0.00053 -0.00065
O8 0.00046 0.00070 -0.00050
O9 0.00669 0.00013 -0.01561
O10 0.00016 0.00105 -0.00073
O11 -0.00090 0.00162 -0.00280
O12 -0.00178 -0.00064 -0.00115
O13 0.00075 0.00049 0.00242
O14 -0.00466 0.00278 -0.00172
O15 0.00107 0.00008 -0.00056
O16 0.00012 -0.00038 -0.00074
O17 0.00033 0.00064 -0.00100
O18 0.00149 0.00670 -0.01872
O19 0.00058 -0.00023 -0.00177
O20 0.00003 0.00076 -0.00377
O21 0.00199 -0.00033 -0.00037
O22 -0.00009 0.00032 -0.00107
O23 0.00000 0.00256 -0.00321
O24 0.04928 0.05619 0.11869
O25 0.00055 -0.00033 0.00115
O26 0.00305 0.00010 0.00463
O27 0.00012 0.00086 -0.00039
O28 0.00033 -0.00118 -0.00507
O29 -0.01559 0.00742 -0.00388
O30 0.00372 -0.01056 0.00620
O31 0.00002 0.00115 0.00140
O32 -0.00030 0.00038 0.00210
O33 -0.00710 0.00905 -0.00309
O34 0.00006 0.00029 0.00291
O35 0.00141 -0.00047 0.00304
O36 0.00098 0.00428 0.00141
O37 -0.00202 -0.00488 0.00334
O38 0.00028 0.00069 -0.00101
O39 -0.00053 0.00057 0.00186
O40 0.00029 -0.00134 -0.00086
O41 -0.00166 -0.00060 -0.00134
O42 -0.00620 -0.02381 -0.01953

O25 moved by 0.01500 -0.00002 0.00000; energy -89162.617599
V1 -0.00102 -0.00080 -0.00038
V2 -0.00008 -0.00002 0.00000
V3 -0.00082 0.00566 0.00148
V4 0.02011 -0.01696 -0.00878
V5 -0.01500 -0.00444 -0.00189
V6 -0.01571 -0.00109 0.00235
V7 0.00650 0.01199 0.00065
V8 -0.00137 -0.00052 -0.00022
V9 -0.01498 -0.00491 -0.00121
V10 0.00149 0.00145 0.00844
V11 0.00151 0.00945 -0.00342
V12 0.00036 -0.00049 -0.00207
Sn1 0.00087 -0.00116 0.00236
Sn2 0.01334 -0.00390 0.01082
Nb1 -0.00309 -0.00018 -0.00215
Nb2 -0.00047 0.00109 0.00160
Nb3 0.00034 -0.00122 -0.00001
Nb4 0.03250 -0.00873 -0.00603
O1 -0.00019 0.00022 -0.00004
O2 0.00011 -0.00144 0.00205
O3 0.00105 -0.00039 -0.00076
O4 0.00077 -0.00151 -0.00233
O5 0.00032 -0.00021 0.00038
O6 -0.00070 0.00085 -0.00251
O7 -0.00009 0.00055 0.00007
O8 0.00028 0.00012 -0.00033
O9 -0.00009 0.00035 -0.00033
O10 0.00199 0.00168 -0.00038
O11 -0.00007 0.00083 -0.00181
O12 0.00115 -0.00133 -0.00018
O13 -0.00208 0.00426 0.00361
O14 0.00000 0.00000 0.00061
O15 -0.00372 0.00010 0.00001
O16 0.00154 -0.00502 0.00197
O17 -0.00266 0.00201 0.00303
O18 -0.00020 -0.00046 -0.00030
O19 0.00474 -0.00504 -0.00537
O20 -0.00740 0.00549 0.00160
O21 0.00824 0.01359 -0.00587
O22 0.02812 -0.00409 -0.01057
O23 -0.00531 -0.02598 0.01474
O24 -0.00036 -0.00219 -0.00022
O25 -0.11770 0.05699 -0.00719
O26 -0.00300 0.00144 -0.00139
O27 -0.00004 0.00054 0.00002
O28 0.00124 -0.00007 0.00084
O29 0.00355 -0.00099 -0.00018
O30 0.00119 -0.00014 -0.00006
O31 0.01266 -0.00971 0.01004
O32 -0.00049 0.00025 0.00193
O33 0.00550 0.00260 0.00110
O34 0.00216 0.00032 0.00103
O35 0.00344 -0.00088 -0.00074
O36 0.01076 0.00046 -0.00868
O37 -0.00134 -0.00316 0.00139
O38 -0.00001 0.00032 0.00033
O39 0.00138 -0.00012 0.00001
O40 -0.00014 -0.00048 -0.00035
O41 0.02820 -0.00313 0.01168
O42 0.00273 -0.01186 -0.00839

O25 moved by -0.01500 0.00002 0.00000; energy -89162.617613
V1 -0.00027 -0.00214 -0.00075
V2 -0.00036 0.00094 -0.00059
V3 0.00001 -0.00450 0.00013
V4 -0.01925 0.01559 0.00820
V5 0.01337 0.00413 0.00324
V6 0.01445 0.00020 -0.00245
V7 -0.00612 -0.01213 0.00219
V8 0.00236 0.00107 -0.00107
V9 0.01602 0.00622 0.00125
V10 -0.00309 -0.00282 -0.01008
V11 -0.00160 -0.00845 0.00279
V12 -0.00137 0.00005 0.00183
Sn1 -0.00022 0.00018 -0.00280
Sn2 -0.01236 0.00442 -0.00990
Nb1 0.00382 0.00018 0.00220
Nb2 0.00016 0.00020 -0.00015
Nb3 0.00085 0.00102 -0.00077
Nb4 -0.03235 0.00823 0.00655
O1 -0.00003 0.00033 -0.00018
O2 -0.00025 0.00179 -0.00334
O3 -0.00034 -0.00037 0.00052
O4 -0.00013 0.00074 0.00037
O5 0.00033 -0.00044 -0.00064
O6 0.00036 -0.00021 0.00113
O7 0.00088 0.00000 0.00012
O8 0.00121 0.00042 0.00022
O9 -0.00002 0.00090 0.00004
O10 -0.00102 0.00049 0.00000
O11 -0.00037 -0.00027 0.00244
O12 -0.00153 0.00106 -0.00028
O13 0.00057 -0.00424 -0.00334
O14 -0.00022 -0.00051 -0.00078
O15 0.00414 0.00017 0.00008
O16 -0.00130 0.00421 -0.00137
O17 0.00194 -0.00233 -0.00306
O18 -0.00010 0.00120 0.00064
O19 -0.00365 0.00418 0.00469
O20 0.00745 -0.00473 -0.00257
O21 -0.00911 -0.01342 0.00603
O22 -0.02718 0.00378 0.01057
O23 0.00498 0.02562 -0.01513
O24 0.00094 0.00115 0.00063
O25 0.11635 -0.05492 0.00751
O26 0.00181 -0.00208 0.00089
O27 -0.00032 -0.00057 0.00026
O28 -0.00151 -0.00001 -0.00126
O29 -0.00306 0.00140 0.00022
O30 -0.00103 -0.00067 0.00026
O31 -0.01364 0.00980 -0.00970
O32 0.00061 0.00004 -0.00147
O33 -0.00526 -0.00309 -0.00100
O34 -0.00214 0.00005 0.00008
O35 -0.00121 -0.00012 0.00035
O36 -0.01128 0.00004 0.00825
O37 0.00035 0.00178 -0.00122
O38 0.00019 0.00061 -0.00080
O39 -0.00198 0.00070 0.00104
O40 0.00022 -0.00012 -0.00012
O41 -0.02652 0.00323 -0.01119
O42 -0.00314 0.01203 0.01128

O25 moved by 0.00253 0.01479 -0.00001; energy -89162.616979
V1 -0.00070 -0.00008 -0.00174
V2 -0.00044 0.00087 -0.00156
V3 0.00296 -0.01878 0.00729
V4 -0.00753 0.05072 0.01189
V5 -0.00545 0.01199 -0.00019
V6 -0.01938 -0.00055 0.00140
V7 -0.01189 -0.03161 0.00102
V8 -0.01050 -0.01157 -0.00021
V9 0.00285 0.01041 0.00085
V10 0.00040 -0.00565 -0.01757
V11 0.00423 -0.00941 0.00874
V12 -0.00142 -0.00132 0.00253
Sn1 -0.00077 0.00245 -0.00666
Sn2 -0.00100 0.01992 -0.00767
Nb1 -0.00361 -0.00630 -0.00247
Nb2 -0.00026 -0.00191 0.00126
Nb3 0.00032 0.00312 0.00291
Nb4 -0.02711 0.03390 0.00768
O1 -0.00014 0.00059 -0.00044
O2 0.00027 0.00284 -0.00191
O3 -0.00112 -0.00022 0.00105
O4 -0.00073 0.00243 -0.00008
O5 0.00037 -0.00069 -0.00086
O6 0.00010 -0.00140 0.00231
O7 0.00088 -0.00005 0.00029
O8 0.00150 -0.00061 0.00069
O9 0.00036 0.00281 -0.00081
O10 0.00408 0.01443 -0.00448
O11 0.00058 -0.00204 0.00281
O12 -0.00012 0.00206 -0.00014
O13 0.00403 0.00624 0.01043
O14 -0.00002 0.00029 0.00184
O15 0.00443 0.00296 -0.00005
O16 -0.00688 0.01044 -0.00305
O17 0.02317 0.02214 0.01830
O18 -0.00020 0.00374 0.00265
O19 -0.01081 0.01399 0.01729
O20 0.00381 -0.01185 -0.01344
O21 0.03973 0.02354 -0.01291
O22 -0.00661 -0.00519 0.00023
O23 0.01202 0.04455 -0.02308
O24 0.00249 0.00867 -0.00170
O25 0.03415 -0.20937 0.00288
O26 0.01067 0.01931 -0.01028
O27 -0.00095 -0.00204 0.00021
O28 -0.00024 -0.00204 -0.00732
O29 -0.00149 0.00182 -0.00051
O30 0.00012 -0.00108 -0.00122
O31 -0.00959 -0.00065 -0.00487
O32 0.00041 -0.00008 -0.00196
O33 0.00395 -0.00103 -0.00140
O34 0.00073 -0.00272 0.00670
O35 -0.00066 -0.00027 0.00146
O36 -0.00304 -0.00443 0.00132
O37 0.00055 0.00692 -0.00240
O38 0.00041 0.00200 -0.00126
O39 0.00025 -0.00146 0.00120
O40 0.00068 0.00071 0.00044
O41 -0.01773 -0.01135 -0.00570
O42 -0.01010 0.01984 0.02023

O25 moved by -0.00253 -0.01479 0.00001; energy -89162.616949
V1 -0.00063 -0.00284 0.00057
V2 0.00000 0.00007 0.00092
V3 -0.00369 0.01999 -0.00567
V4 0.00665 -0.05046 -0.00940
V5 0.00358 -0.01220 0.00179
V6 0.01846 -0.00049 -0.00145
V7 0.01228 0.03157 0.00179
V8 0.01144 0.01233 -0.00103
V9 -0.00178 -0.00913 -0.00083
V10 -0.00199 0.00421 0.01624
V11 -0.00426 0.01065 -0.00924
V12 0.00040 0.00089 -0.00284
Sn1 0.00142 -0.00343 0.00613
Sn2 0.00169 -0.01954 0.00769
Nb1 0.00424 0.00621 0.00248
Nb2 -0.00007 0.00321 0.00008
Nb3 0.00088 -0.00336 -0.00369
Nb4 0.03017 -0.03774 -0.00496
O1 -0.00007 -0.00005 0.00023
O2 -0.00038 -0.00251 0.00074
O3 0.00185 -0.00053 -0.00127
O4 0.00137 -0.00319 -0.00183
O5 0.00028 0.00003 0.00066
O6 -0.00045 0.00206 -0.00371
O7 -0.00010 0.00061 -0.00011
O8 -0.00003 0.00111 -0.00076
O9 -0.00048 -0.00157 0.00051
O10 -0.00314 -0.01232 0.00411
O11 -0.00104 0.00263 -0.00225
O12 -0.00027 -0.00242 -0.00032
O13 -0.00555 -0.00608 -0.01021
O14 -0.00020 -0.00077 -0.00194
O15 -0.00408 -0.00271 0.00014
O16 0.00697 -0.01111 0.00363
O17 -0.02342 -0.02227 -0.01811
O18 -0.00009 -0.00306 -0.00245
O19 0.01181 -0.01481 -0.01776
O20 -0.00382 0.01271 0.01269
O21 -0.04166 -0.02394 0.01337
O22 0.00845 0.00470 -0.00079
O23 -0.01255 -0.04549 0.02294
O24 -0.00193 -0.00975 0.00211
O25 -0.03629 0.21389 -0.00746
O26 -0.01179 -0.01976 0.00951
O27 0.00059 0.00201 0.00009
O28 -0.00004 0.00201 0.00692
O29 0.00201 -0.00146 0.00053
O30 0.00007 0.00022 0.00147
O31 0.00898 0.00027 0.00548
O32 -0.00029 0.00036 0.00244
O33 -0.00379 0.00042 0.00149
O34 -0.00071 0.00318 -0.00571
O35 0.00297 -0.00072 -0.00189
O36 0.00219 0.00507 -0.00144
O37 -0.00155 -0.00833 0.00257
O38 -0.00024 -0.00109 0.00083
O39 -0.00087 0.00208 -0.00010
O40 -0.00060 -0.00131 -0.00088
O41 0.01901 0.01208 0.00584
O42 0.01009 -0.02017 -0.01790

O25 moved by 0.00291 0.00333 0.01433; energy -89162.616110
V1 -0.00219 -0.00098 -0.01000
V2 -0.00147 0.00567 -0.02413
V3 0.00292 -0.01286 0.01129
V4 -0.00956 0.03395 0.09308
V5 -0.00727 0.00173 0.00775
V6 -0.00871 -0.00101 0.01050
V7 -0.00307 -0.01047 0.00471
V8 0.01159 0.00692 0.00919
V9 0.00749 0.00502 0.00300
V10 0.00527 -0.00854 -0.00398
V11 0.00370 0.01246 0.01248
V12 -0.00188 0.00325 -0.00953
Sn1 -0.00068 0.00103 -0.01484
Sn2 0.00950 -0.00264 0.08507
Nb1 -0.01303 -0.01072 -0.00670
Nb2 -0.00033 0.00200 -0.00997
Nb3 0.00001 0.00081 -0.00691
Nb4 0.01839 -0.01956 0.05082
O1 0.00046 -0.00002 0.00151
O2 0.00064 0.00034 0.00557
O3 -0.00032 0.00027 0.00341
O4 -0.00084 0.00227 0.00211
O5 0.00111 -0.00213 0.00818
O6 -0.00047 -0.00018 0.00686
O7 0.00373 -0.00012 0.00207
O8 0.00269 0.00078 0.00341
O9 -0.00037 -0.00159 0.00225
O10 0.00209 0.00752 -0.00360
O11 0.00048 -0.00051 0.00399
O12 -0.00021 0.00130 -0.00180
O13 0.01005 0.02443 0.01770
O14 -0.00087 0.00432 0.01363
O15 0.00009 0.00165 -0.00089
O16 -0.00443 0.00656 -0.01905
O17 0.02494 0.02434 0.01049
O18 0.00091 -0.00248 -0.00980
O19 -0.01464 0.02093 0.01665
O20 -0.00057 -0.01509 0.04866
O21 0.00395 0.00281 -0.00788
O22 -0.00786 -0.00195 -0.00226
O23 -0.00038 -0.00263 0.00445
O24 -0.00043 0.00023 -0.00016
O25 -0.01607 -0.03579 -0.32000
O26 -0.01289 -0.02057 0.00137
O27 -0.00161 -0.00027 0.00301
O28 0.00028 -0.00060 -0.00045
O29 -0.00067 -0.00130 -0.00103
O30 0.00188 -0.00408 0.00667
O31 0.01751 -0.01900 0.00676
O32 -0.00053 0.00068 0.00413
O33 -0.00036 -0.00130 -0.00812
O34 0.00012 0.00351 -0.00658
O35 0.00171 0.00026 0.00039
O36 -0.02452 0.00288 0.01081
O37 -0.00017 0.00031 -0.00091
O38 -0.00133 -0.00527 0.00354
O39 -0.00190 0.00145 0.00591
O40 0.00129 0.00081 0.00264
O41 0.01137 -0.00491 -0.00065
O42 -0.00451 0.00613 -0.01483

O25 moved by -0.00291 -0.00333 -0.01433; energy -89162.616066
V1 0.00086 -0.00196 0.00895
V2 0.00099 -0.00470 0.02345
V3 -0.00361 0.01368 -0.00943
V4 0.00705 -0.03012 -0.08727
V5 0.00551 -0.00163 -0.00619
V6 0.00732 0.00000 -0.01067
V7 0.00323 0.00983 -0.00181
V8 -0.01069 -0.00630 -0.01060
V9 -0.00657 -0.00374 -0.00312
V10 -0.00700 0.00725 0.00223
V11 -0.00379 -0.01150 -0.01319
V12 0.00085 -0.00366 0.00930
Sn1 0.00132 -0.00198 0.01431
Sn2 -0.00969 0.00539 -0.09683
Nb1 0.01401 0.01079 0.00667
Nb2 0.00001 -0.00076 0.01143
Nb3 0.00114 -0.00098 0.00634
Nb4 -0.01807 0.01812 -0.05062
O1 -0.00066 0.00056 -0.00174
O2 -0.00078 0.00006 -0.00693
O3 0.00100 -0.00101 -0.00364
O4 0.00145 -0.00299 -0.00409
O5 -0.00045 0.00146 -0.00837
O6 0.00015 0.00081 -0.00827
O7 -0.00282 0.00066 -0.00191
O8 -0.00117 -0.00023 -0.00352
O9 0.00028 0.00289 -0.00257
O10 -0.00104 -0.00508 0.00313
O11 -0.00091 0.00106 -0.00347
O12 -0.00021 -0.00162 0.00131
O13 -0.01182 -0.02514 -0.01790
O14 0.00063 -0.00482 -0.01378
O15 0.00039 -0.00134 0.00097
O16 0.00468 -0.00741 0.01962
O17 -0.02485 -0.02412 -0.01038
O18 -0.00122 0.00324 0.01019
O19 0.01535 -0.02125 -0.01690
O20 0.00046 0.01548 -0.04818
O21 -0.00427 -0.00215 0.00784
O22 0.00948 0.00140 0.00174
O23 0.00022 0.00319 -0.00526
O24 0.00102 -0.00130 0.00060
O25 0.01865 0.02993 0.32665
O26 0.01187 0.02025 -0.00181
O27 0.00119 0.00021 -0.00274
O28 -0.00058 0.00050 -0.00021
O29 0.00112 0.00173 0.00108
O30 -0.00172 0.00328 -0.00645
O31 -0.01867 0.01919 -0.00622
O32 0.00065 -0.00039 -0.00366
O33 0.00044 0.00065 0.00838
O34 -0.00012 -0.00316 0.00792
O35 0.00049 -0.00126 -0.00078
O36 0.02454 -0.00245 -0.01128
O37 -0.00082 -0.00171 0.00112
O38 0.00149 0.00613 -0.00400
O39 0.00129 -0.00086 -0.00486
O40 -0.00122 -0.00139 -0.00311
O41 -0.01061 0.00525 0.00059
O42 0.00422 -0.00595 0.01799

O26 moved by 0.01500 -0.00002 0.00000; energy -89162.616390
V1 0.00442 -0.00704 -0.00645
V2 0.00194 0.00337 -0.00209
V3 -0.00408 0.00336 0.00547
V4 0.00355 -0.00078 0.00954
V5 -0.00493 0.00279 -0.01349
V6 -0.00092 0.00025 0.00126
V7 -0.00177 0.00320 -0.02415
V8 0.13694 0.05093 0.02639
V9 -0.02296 0.00768 0.00854
V10 -0.01005 -0.01971 0.00255
V11 -0.07091 0.03008 -0.00048
V12 0.00321 -0.00116 -0.02024
Sn1 -0.00156 -0.00226 -0.00120
Sn2 0.01429 -0.00344 0.00160
Nb1 -0.00362 0.00446 -0.00503
Nb2 0.00566 -0.00132 0.01200
Nb3 0.00045 0.00082 0.00060
Nb4 0.00439 -0.01140 0.00131
O1 -0.00889 0.00013 0.00118
O2 0.00091 -0.00197 0.00739
O3 -0.00011 -0.00087 -0.00038
O4 0.00048 -0.00099 -0.00234
O5 0.00071 0.00531 0.01597
O6 -0.00082 0.00233 -0.00458
O7 -0.00184 0.00022 0.00036
O8 0.00066 0.00058 0.00080
O9 0.00054 0.00080 -0.00096
O10 0.00074 0.00098 -0.00079
O11 -0.00125 0.00079 0.00399
O12 0.00629 0.00077 0.00205
O13 -0.00193 0.00424 0.00043
O14 -0.00038 0.00002 0.00106
O15 -0.00186 0.00020 0.00260
O16 0.00967 -0.00488 -0.02310
O17 -0.00643 -0.00491 0.00145
O18 -0.00452 0.02190 0.04447
O19 0.00124 -0.00123 -0.00048
O20 -0.00029 0.00088 -0.00045
O21 -0.00094 0.00109 -0.00015
O22 0.00604 -0.00103 0.00051
O23 0.00063 0.00484 0.00080
O24 0.00957 0.03201 -0.01314
O25 -0.00269 0.01243 -0.01458
O26 -0.28059 -0.09121 -0.05287
O27 0.00098 -0.00001 0.00019
O28 -0.00013 -0.00017 0.00008
O29 0.08127 -0.00324 0.00194
O30 0.02422 -0.00667 -0.02205
O31 0.05346 0.01874 0.00042
O32 0.01109 -0.00064 0.02826
O33 0.03453 -0.03012 0.01706
O34 0.00134 -0.00003 -0.00091
O35 0.00984 -0.00052 -0.00037
O36 -0.00322 0.00241 -0.00070
O37 0.00167 -0.02138 0.00204
O38 -0.00117 -0.00455 0.00303
O39 0.00196 0.00011 -0.00040
O40 0.00627 0.00183 0.00072
O41 -0.00059 -0.00142 0.00079
O42 -0.00048 0.00341 0.00453

O26 moved by -0.01500 0.00002 0.00000; energy -89162.616459
V1 -0.00568 0.00402 0.00518
V2 -0.00238 -0.00243 0.00144
V3 0.00328 -0.00236 -0.00389
V4 -0.00318 -0.00031 -0.00990
V5 0.00318 -0.00293 0.01485
V6 -0.00015 -0.00124 -0.00137
V7 0.00202 -0.00326 0.02638
V8 -0.12098 -0.04228 -0.02400
V9 0.02449 -0.00612 -0.00823
V10 0.00826 0.01802 -0.00417
V11 0.06876 -0.02810 0.00063
V12 -0.00448 0.00091 0.01982
Sn1 0.00219 0.00129 0.00066
Sn2 -0.01434 0.00198 -0.00160
Nb1 0.00435 -0.00447 0.00506
Nb2 -0.00574 0.00258 -0.01071
Nb3 0.00074 -0.00103 -0.00136
Nb4 -0.00390 0.01119 -0.00105
O1 0.00861 0.00042 -0.00124
O2 -0.00101 0.00226 -0.00852
O3 0.00081 0.00015 0.00017
O4 0.00014 0.00025 0.00045
O5 0.00009 -0.00589 -0.01592
O6 0.00048 -0.00167 0.00317
O7 0.00264 0.00033 -0.00018
O8 0.00084 -0.00006 -0.00085
O9 -0.00065 0.00044 0.00066
O10 0.00025 0.00130 0.00038
O11 0.00076 -0.00019 -0.00336
O12 -0.00659 -0.00108 -0.00243
O13 0.00039 -0.00417 -0.00018
O14 0.00016 -0.00051 -0.00119
O15 0.00228 0.00006 -0.00243
O16 -0.00942 0.00405 0.02416
O17 0.00567 0.00441 -0.00159
O18 0.00357 -0.02078 -0.04279
O19 -0.00022 0.00040 -0.00003
O20 0.00029 -0.00015 -0.00035
O21 -0.00002 -0.00078 0.00025
O22 -0.00441 0.00057 -0.00095
O23 -0.00099 -0.00498 -0.00126
O24 -0.00904 -0.03260 0.01322
O25 0.00210 -0.01111 0.01575
O26 0.26899 0.08350 0.04753
O27 -0.00134 -0.00002 0.00010
O28 -0.00017 0.00012 -0.00053
O29 -0.08151 0.00363 -0.00193
O30 -0.02371 0.00572 0.02180
O31 -0.05530 -0.01949 0.00005
O32 -0.01114 0.00099 -0.02834
O33 -0.03397 0.02877 -0.01650
O34 -0.00134 0.00043 0.00199
O35 -0.00754 -0.00045 -0.00003
O36 0.00204 -0.00158 0.00040
O37 -0.00242 0.02001 -0.00190
O38 0.00134 0.00547 -0.00347
O39 -0.00257 0.00046 0.00145
O40 -0.00618 -0.00244 -0.00114
O41 0.00160 0.00179 -0.00066
O42 0.00008 -0.00302 -0.00151

O26 moved by 0.00253 0.01479 -0.00001; energy -89162.616375
V1 0.00397 -0.00870 -0.00692
V2 0.00079 0.00086 0.00277
V3 -0.00202 0.00022 -0.00082
V4 -0.00132 0.00883 0.00918
V5 -0.00211 0.00187 -0.00358
V6 -0.00146 -0.00296 0.00128
V7 -0.00229 0.00236 -0.01842
V8 0.05929 0.06279 0.02621
V9 0.00098 0.00413 0.00506
V10 -0.01212 -0.02767 0.00162
V11 -0.02384 0.03914 0.00539
V12 -0.00270 0.00987 -0.00710
Sn1 -0.00090 -0.00161 -0.00176
Sn2 0.02527 0.08999 0.01214
Nb1 -0.00244 -0.01310 0.00647
Nb2 0.00129 0.00329 0.00113
Nb3 0.00026 0.00027 0.00171
Nb4 0.00474 -0.01734 0.00399
O1 -0.00293 -0.00102 0.00006
O2 0.00079 -0.00204 0.00551
O3 -0.00031 -0.00049 0.00037
O4 0.00014 -0.00007 0.00026
O5 0.00473 0.00367 0.02173
O6 -0.00061 0.00310 -0.00562
O7 -0.00053 0.00035 -0.00014
O8 0.00150 0.00152 0.00083
O9 0.00002 -0.00040 -0.00067
O10 0.00105 0.00302 -0.00027
O11 -0.00120 0.00166 0.00198
O12 0.00371 -0.00056 0.00193
O13 0.00128 0.00869 0.00155
O14 -0.00012 -0.00085 -0.00373
O15 -0.00036 0.00024 0.00255
O16 0.00211 -0.00602 0.00082
O17 -0.00410 -0.00477 0.00027
O18 0.01079 0.01772 0.03510
O19 0.00175 -0.00234 -0.00016
O20 -0.00032 0.00116 -0.00323
O21 0.00053 0.00179 -0.00013
O22 0.00279 -0.00087 -0.00033
O23 0.00094 0.00570 -0.00070
O24 0.01588 0.03710 -0.01270
O25 0.00096 0.02153 -0.02727
O26 -0.13315 -0.26027 -0.05467
O27 0.00026 0.00031 -0.00011
O28 -0.00017 0.00000 -0.00064
O29 0.03741 0.00028 -0.00186
O30 0.00197 -0.00767 -0.00292
O31 0.03601 0.00126 -0.00143
O32 -0.00055 -0.00253 -0.00113
O33 0.00063 -0.01752 -0.00003
O34 -0.00115 0.00349 -0.00123
O35 0.00627 0.00151 -0.00079
O36 -0.01618 0.01489 0.00111
O37 -0.01349 0.02042 -0.00196
O38 -0.00044 -0.00202 0.00122
O39 -0.00176 0.00409 0.00099
O40 0.00235 -0.00052 0.00066
O41 -0.00114 -0.00033 0.00002
O42 -0.00070 0.00458 0.00639

O26 moved by -0.00253 -0.01479 0.00001; energy -89162.616325
V1 -0.00529 0.00578 0.00583
V2 -0.00122 0.00011 -0.00341
V3 0.00123 0.00092 0.00260
V4 0.00184 -0.01032 -0.00971
V5 0.00035 -0.00211 0.00516
V6 0.00042 0.00203 -0.00143
V7 0.00264 -0.00244 0.02106
V8 -0.05397 -0.06191 -0.02647
V9 -0.00010 -0.00298 -0.00510
V10 0.01042 0.02625 -0.00328
V11 0.02292 -0.03853 -0.00612
V12 0.00167 -0.01041 0.00680
Sn1 0.00155 0.00063 0.00127
Sn2 -0.02873 -0.10229 -0.01407
Nb1 0.00319 0.01325 -0.00650
Nb2 -0.00158 -0.00203 0.00023
Nb3 0.00093 -0.00047 -0.00243
Nb4 -0.00436 0.01752 -0.00392
O1 0.00271 0.00158 -0.00025
O2 -0.00091 0.00239 -0.00678
O3 0.00105 -0.00023 -0.00060
O4 0.00049 -0.00070 -0.00226
O5 -0.00419 -0.00427 -0.02238
O6 0.00027 -0.00247 0.00418
O7 0.00134 0.00020 0.00032
O8 -0.00004 -0.00101 -0.00092
O9 -0.00013 0.00164 0.00037
O10 -0.00008 -0.00083 -0.00013
O11 0.00073 -0.00108 -0.00144
O12 -0.00402 0.00024 -0.00236
O13 -0.00285 -0.00858 -0.00129
O14 -0.00011 0.00034 0.00359
O15 0.00077 0.00002 -0.00243
O16 -0.00175 0.00519 -0.00047
O17 0.00342 0.00439 -0.00043
O18 -0.01084 -0.01677 -0.03395
O19 -0.00076 0.00156 -0.00039
O20 0.00032 -0.00041 0.00249
O21 -0.00154 -0.00151 0.00024
O22 -0.00121 0.00046 -0.00013
O23 -0.00134 -0.00600 0.00027
O24 -0.01497 -0.03765 0.01290
O25 -0.00173 -0.02090 0.02956
O26 0.13221 0.27198 0.05465
O27 -0.00063 -0.00035 0.00039
O28 -0.00012 -0.00006 0.00017
O29 -0.03637 0.00027 0.00191
O30 -0.00193 0.00692 0.00318
O31 -0.03737 -0.00121 0.00203
O32 0.00073 0.00282 0.00171
O33 -0.00063 0.01694 0.00014
O34 0.00117 -0.00311 0.00237
O35 -0.00394 -0.00252 0.00039
O36 0.01606 -0.01457 -0.00144
O37 0.01228 -0.02151 0.00222
O38 0.00061 0.00291 -0.00167
O39 0.00119 -0.00351 0.00005
O40 -0.00228 -0.00005 -0.00111
O41 0.00223 0.00074 0.00013
O42 0.00031 -0.00427 -0.00337

O26 moved by 0.00291 0.00333 0.01433; energy -89162.617180
V1 0.00355 -0.00876 -0.00927
V2 0.00129 0.00359 -0.00230
V3 -0.00160 -0.00252 -0.00483
V4 0.00175 0.00469 -0.00294
V5 -0.00368 0.00225 -0.00920
V6 -0.00068 -0.00097 0.00022
V7 -0.00238 0.00105 -0.01736
V8 0.05854 0.04586 0.05581
V9 -0.00154 0.00490 0.01203
V10 -0.00581 -0.01239 0.00317
V11 -0.02487 0.01931 0.01919
V12 -0.00293 0.00347 -0.01577
Sn1 -0.00113 -0.00297 -0.00263
Sn2 0.00955 0.02622 0.01534
Nb1 -0.00120 -0.00409 0.00412
Nb2 0.00485 0.00224 -0.00305
Nb3 0.00077 0.00156 -0.00282
Nb4 0.00177 -0.00397 0.00005
O1 -0.00541 0.00001 0.00485
O2 0.00080 -0.00160 0.00767
O3 -0.00029 0.00063 0.00096
O4 -0.00027 0.00134 0.00403
O5 0.00507 0.00899 0.02051
O6 -0.00061 0.00201 -0.00314
O7 -0.00054 0.00011 0.00052
O8 0.00204 0.00157 0.00140
O9 -0.00037 -0.00267 0.00102
O10 0.00081 0.00223 -0.00014
O11 -0.00102 0.00103 0.00459
O12 0.00290 0.00057 0.00194
O13 -0.00018 0.00385 0.00005
O14 -0.00006 -0.00096 -0.00210
O15 -0.00022 0.00043 0.00226
O16 -0.00885 0.00216 0.00988
O17 -0.00200 -0.00244 0.00196
O18 0.01989 0.02291 0.02697
O19 0.00088 -0.00089 0.00220
O20 0.00020 -0.00081 0.00227
O21 -0.00139 0.00062 0.00020
O22 0.00290 -0.00129 0.00073
O23 0.00008 0.00219 0.00106
O24 0.00128 0.01184 -0.00866
O25 -0.00152 -0.00227 -0.00400
O26 -0.12280 -0.11866 -0.12915
O27 0.00018 -0.00007 0.00038
O28 -0.00034 0.00046 0.00208
O29 0.03204 -0.00086 -0.00042
O30 -0.00673 -0.00152 -0.00253
O31 0.02030 0.00149 -0.00543
O32 0.01120 -0.00226 0.01584
O33 0.02280 -0.02063 0.00583
O34 -0.00041 0.00151 -0.00195
O35 0.00361 0.00026 -0.00078
O36 -0.00989 0.00690 -0.00198
O37 -0.00320 0.00506 -0.00431
O38 -0.00111 -0.00522 0.00308
O39 -0.00022 0.00184 -0.00103
O40 0.00395 0.00183 0.00187
O41 0.00031 -0.00098 0.00070
O42 -0.00006 0.00179 0.00102

O26 moved by -0.00291 -0.00333 -0.01433; energy -89162.617196
V1 -0.00491 0.00593 0.00824
V2 -0.00173 -0.00267 0.00167
V3 0.00081 0.00364 0.00659
V4 -0.00128 -0.00601 0.00250
V5 0.00190 -0.00247 0.01074
V6 -0.00037 0.00001 -0.00034
V7 0.00269 -0.00117 0.02000
V8 -0.05434 -0.04384 -0.05727
V9 0.00251 -0.00361 -0.01198
V10 0.00417 0.01106 -0.00488
V11 0.02433 -0.01839 -0.02001
V12 0.00193 -0.00397 0.01552
Sn1 0.00179 0.00202 0.00213
Sn2 -0.00928 -0.02732 -0.01473
Nb1 0.00200 0.00419 -0.00419
Nb2 -0.00524 -0.00098 0.00435
Nb3 0.00041 -0.00178 0.00210
Nb4 -0.00135 0.00397 0.00015
O1 0.00529 0.00057 -0.00524
O2 -0.00093 0.00195 -0.00897
O3 0.00103 -0.00137 -0.00120
O4 0.00091 -0.00212 -0.00604
O5 -0.00460 -0.00991 -0.02126
O6 0.00028 -0.00139 0.00179
O7 0.00135 0.00045 -0.00035
O8 -0.00059 -0.00109 -0.00150
O9 0.00027 0.00396 -0.00133
O10 0.00017 0.00000 -0.00027
O11 0.00056 -0.00046 -0.00406
O12 -0.00324 -0.00089 -0.00238
O13 -0.00139 -0.00385 0.00019
O14 -0.00018 0.00047 0.00201
O15 0.00064 -0.00016 -0.00215
O16 0.00891 -0.00295 -0.00915
O17 0.00130 0.00202 -0.00211
O18 -0.01944 -0.02137 -0.02588
O19 0.00012 0.00010 -0.00276
O20 -0.00020 0.00156 -0.00308
O21 0.00041 -0.00033 -0.00010
O22 -0.00129 0.00087 -0.00119
O23 -0.00047 -0.00240 -0.00153
O24 -0.00084 -0.01299 0.00903
O25 0.00082 0.00331 0.00554
O26 0.11869 0.11797 0.12862
O27 -0.00055 0.00003 -0.00009
O28 0.00005 -0.00052 -0.00257
O29 -0.03110 0.00130 0.00048
O30 0.00684 0.00074 0.00285
O31 -0.02114 -0.00153 0.00607
O32 -0.01134 0.00265 -0.01556
O33 -0.02244 0.01981 -0.00570
O34 0.00043 -0.00113 0.00308
O35 -0.00138 -0.00126 0.00039
O36 0.00938 -0.00640 0.00171
O37 0.00228 -0.00663 0.00447
O38 0.00129 0.00618 -0.00355
O39 -0.00037 -0.00128 0.00211
O40 -0.00393 -0.00245 -0.00233
O41 0.00073 0.00137 -0.00057
O42 -0.00034 -0.00146 0.00198

O27 moved by 0.01500 -0.00002 0.00000; energy -89162.616205
V1 -0.03251 0.00136 0.00391
V2 -0.04939 0.00872 0.00275
V3 0.00385 -0.00835 0.00312
V4 0.00133 -0.00558 0.00726
V5 -0.00262 0.00267 -0.01135
V6 -0.00175 -0.00164 -0.02839
V7 -0.00023 -0.00093 0.00345
V8 -0.00024 0.00046 0.00091
V9 0.00464 -0.00304 -0.00370
V10 0.00077 -0.00388 0.01180
V11 0.00223 0.00292 -0.00151
V12 -0.00359 0.00292 -0.00449
Sn1 0.01637 0.01552 0.00378
Sn2 -0.00101 -0.00069 -0.00053
Nb1 0.00643 -0.00354 -0.02285
Nb2 -0.01055 -0.01942 0.00260
Nb3 0.12386 0.05850 0.02063
Nb4 -0.00174 0.00435 0.00788
O1 0.00849 -0.00044 0.00026
O2 0.00064 0.00083 -0.00245
O3 0.00347 0.00185 0.00028
O4 -0.00008 0.00156 0.00135
O5 0.00165 0.00021 0.00019
O6 0.02096 -0.00666 -0.02071
O7 0.09403 0.00454 -0.00110
O8 0.06340 0.02494 0.00311
O9 0.00744 0.03715 -0.01793
O10 0.00189 0.00761 -0.00001
O11 0.02984 -0.02593 0.01377
O12 -0.00130 -0.00179 -0.00008
O13 0.00436 0.00169 0.00030
O14 0.02109 -0.00716 0.04001
O15 -0.00056 0.00082 -0.00017
O16 -0.00052 0.00025 0.00012
O17 0.00402 0.00026 0.00033
O18 -0.00001 0.00027 -0.00052
O19 -0.00380 0.00955 -0.01001
O20 0.01253 -0.00461 -0.02989
O21 -0.00584 0.00060 0.00287
O22 -0.00234 -0.00223 0.00145
O23 -0.00008 0.00021 -0.00132
O24 0.00152 0.00087 -0.00067
O25 -0.00023 -0.00028 -0.00049
O26 0.00062 -0.00001 -0.00018
O27 -0.30244 -0.10064 -0.04647
O28 -0.00503 0.01858 0.04684
O29 -0.00165 0.00043 -0.00003
O30 -0.00051 0.00143 -0.00362
O31 -0.00077 -0.00016 0.00079
O32 -0.00058 0.00042 0.00105
O33 0.00014 0.00004 0.00250
O34 0.00002 -0.00103 0.00894
O35 -0.00519 -0.00069 -0.00079
O36 -0.00073 -0.00013 -0.00060
O37 -0.00225 -0.00575 0.00375
O38 -0.00164 -0.01362 0.00185
O39 -0.00169 0.00503 0.01234
O40 -0.00104 0.00242 0.00012
O41 0.00608 0.00009 0.00152
O42 0.00025 -0.00088 -0.00200

O27 moved by -0.01500 0.00002 0.00000; energy -89162.616165
V1 0.03098 -0.00445 -0.00514
V2 0.05217 -0.00978 -0.00418
V3 -0.00475 0.00980 -0.00159
V4 -0.00069 0.00410 -0.00801
V5 0.00080 -0.00296 0.01296
V6 0.00074 0.00074 0.02873
V7 0.00057 0.00085 -0.00060
V8 0.00111 0.00009 -0.00215
V9 -0.00376 0.00444 0.00386
V10 -0.00263 0.00252 -0.01347
V11 -0.00230 -0.00189 0.00087
V12 0.00262 -0.00319 0.00421
Sn1 -0.01533 -0.01466 -0.00400
Sn2 0.00175 0.00128 0.00081
Nb1 -0.00542 0.00330 0.02302
Nb2 0.01042 0.02123 -0.00118
Nb3 -0.13682 -0.06715 -0.02428
Nb4 0.00210 -0.00419 -0.00764
O1 -0.00872 0.00094 -0.00046
O2 -0.00077 -0.00048 0.00115
O3 -0.00231 -0.00299 -0.00058
O4 0.00073 -0.00238 -0.00338
O5 -0.00099 -0.00087 -0.00048
O6 -0.02154 0.00745 0.01973
O7 -0.09293 -0.00399 0.00128
O8 -0.06107 -0.02387 -0.00319
O9 -0.00747 -0.03651 0.01812
O10 -0.00096 -0.00558 -0.00035
O11 -0.03065 0.02714 -0.01360
O12 0.00098 0.00151 -0.00034
O13 -0.00593 -0.00172 -0.00008
O14 -0.02104 0.00648 -0.03925
O15 0.00097 -0.00059 0.00027
O16 0.00073 -0.00108 0.00056
O17 -0.00471 -0.00063 -0.00047
O18 -0.00028 0.00044 0.00079
O19 0.00475 -0.01079 0.00998
O20 -0.01254 0.00540 0.02863
O21 0.00493 -0.00033 -0.00282
O22 0.00397 0.00184 -0.00187
O23 -0.00033 -0.00057 0.00086
O24 -0.00091 -0.00188 0.00109
O25 -0.00048 0.00132 0.00210
O26 -0.00171 -0.00051 -0.00035
O27 0.31116 0.10986 0.05024
O28 0.00518 -0.01890 -0.04846
O29 0.00216 -0.00003 0.00006
O30 0.00068 -0.00228 0.00384
O31 -0.00007 0.00004 -0.00028
O32 0.00071 -0.00015 -0.00061
O33 0.00000 -0.00061 -0.00242
O34 -0.00002 0.00149 -0.00791
O35 0.00756 -0.00031 0.00028
O36 0.00025 0.00068 0.00031
O37 0.00124 0.00435 -0.00357
O38 0.00158 0.01426 -0.00220
O39 0.00097 -0.00456 -0.01174
O40 0.00103 -0.00317 -0.00060
O41 -0.00507 0.00034 -0.00142
O42 -0.00063 0.00119 0.00492

O27 moved by 0.00253 0.01479 -0.00001; energy -89162.615935
V1 -0.00915 -0.00181 -0.00034
V2 -0.01746 0.04565 0.00554
V3 0.00585 -0.01740 0.00744
V4 -0.00423 0.00840 0.00644
V5 -0.00135 0.00370 -0.00059
V6 -0.00311 -0.00273 -0.02388
V7 -0.00051 -0.00418 0.00393
V8 0.00046 -0.00064 0.00131
V9 0.00555 -0.00532 -0.00716
V10 -0.00053 0.00123 0.00011
V11 0.00058 -0.00096 0.00216
V12 -0.00210 -0.01601 0.00722
Sn1 0.03539 0.13773 0.02451
Sn2 -0.00007 0.00024 -0.00142
Nb1 -0.00263 0.01238 -0.00277
Nb2 -0.01183 -0.03265 0.00114
Nb3 0.08331 0.06575 0.01917
Nb4 0.00066 -0.00097 -0.00235
O1 0.00138 0.00335 -0.00111
O2 -0.00143 0.00354 -0.00342
O3 -0.00928 0.02150 0.00412
O4 -0.00043 0.00362 0.00277
O5 -0.00176 0.00430 0.00114
O6 0.00240 -0.00872 -0.00421
O7 0.03133 0.00253 -0.00012
O8 0.04540 0.00834 0.00102
O9 0.01372 0.03769 -0.01385
O10 0.00256 0.01009 -0.00186
O11 0.00080 -0.01602 -0.00035
O12 -0.00281 -0.00131 -0.00120
O13 0.00004 -0.00145 0.00039
O14 -0.00421 -0.00585 -0.01109
O15 0.00153 0.00154 -0.00021
O16 -0.00009 0.00005 -0.00275
O17 0.00073 -0.00072 -0.00041
O18 -0.00018 0.00046 -0.00056
O19 -0.00107 0.02467 -0.02901
O20 0.00076 -0.00779 0.00489
O21 -0.00335 0.00076 0.00302
O22 0.00054 -0.00295 -0.00002
O23 0.00039 0.00354 -0.00074
O24 0.00036 -0.00043 -0.00078
O25 0.00023 -0.00177 0.00073
O26 -0.00034 0.00011 -0.00038
O27 -0.15593 -0.32067 -0.05652
O28 0.00415 0.01576 0.03832
O29 -0.00051 0.00051 -0.00017
O30 -0.00026 0.00218 -0.00290
O31 0.00045 0.00132 0.00093
O32 -0.00060 0.00069 -0.00156
O33 -0.00050 0.00104 0.00144
O34 0.00068 -0.00279 0.00703
O35 0.00026 -0.00165 -0.00050
O36 -0.00201 -0.00016 0.00025
O37 -0.00054 -0.00113 0.00073
O38 -0.01087 0.02193 -0.00418
O39 0.00315 0.00466 0.02507
O40 0.00375 0.00802 0.00085
O41 0.00320 -0.00144 0.00207
O42 -0.00045 0.00025 0.00265

O27 moved by -0.00253 -0.01479 0.00001; energy -89162.616009
V1 0.00786 -0.00099 -0.00070
V2 0.01843 -0.04447 -0.00618
V3 -0.00659 0.01844 -0.00569
V4 0.00467 -0.00956 -0.00706
V5 -0.00042 -0.00390 0.00209
V6 0.00203 0.00176 0.02390
V7 0.00083 0.00404 -0.00106
V8 0.00041 0.00114 -0.00252
V9 -0.00457 0.00662 0.00713
V10 -0.00116 -0.00260 -0.00172
V11 -0.00067 0.00192 -0.00278
V12 0.00110 0.01556 -0.00745
Sn1 -0.03023 -0.12325 -0.02190
Sn2 0.00082 0.00037 0.00166
Nb1 0.00340 -0.01225 0.00297
Nb2 0.01156 0.03393 0.00024
Nb3 -0.08752 -0.06624 -0.02073
Nb4 -0.00027 0.00102 0.00239
O1 -0.00165 -0.00279 0.00089
O2 0.00129 -0.00318 0.00210
O3 0.00964 -0.02199 -0.00429
O4 0.00106 -0.00437 -0.00475
O5 0.00240 -0.00495 -0.00144
O6 -0.00264 0.00931 0.00279
O7 -0.03116 -0.00231 0.00026
O8 -0.04336 -0.00796 -0.00116
O9 -0.01408 -0.03683 0.01372
O10 -0.00158 -0.00785 0.00144
O11 -0.00117 0.01658 0.00087
O12 0.00239 0.00096 0.00075
O13 -0.00162 0.00137 -0.00018
O14 0.00385 0.00539 0.01070
O15 -0.00106 -0.00129 0.00031
O16 0.00032 -0.00088 0.00335
O17 -0.00140 0.00031 0.00027
O18 -0.00010 0.00024 0.00081
O19 0.00208 -0.02508 0.02783
O20 -0.00098 0.00859 -0.00533
O21 0.00244 -0.00049 -0.00294
O22 0.00105 0.00252 -0.00042
O23 -0.00078 -0.00379 0.00027
O24 0.00023 -0.00055 0.00118
O25 -0.00092 0.00274 0.00091
O26 -0.00074 -0.00063 -0.00014
O27 0.15567 0.30589 0.05507
O28 -0.00454 -0.01595 -0.03935
O29 0.00103 -0.00011 0.00020
O30 0.00043 -0.00300 0.00315
O31 -0.00126 -0.00141 -0.00039
O32 0.00074 -0.00039 0.00202
O33 0.00063 -0.00159 -0.00132
O34 -0.00067 0.00317 -0.00592
O35 0.00200 0.00064 0.00006
O36 0.00146 0.00068 -0.00053
O37 -0.00044 -0.00020 -0.00057
O38 0.01129 -0.02141 0.00371
O39 -0.00366 -0.00411 -0.02365
O40 -0.00370 -0.00880 -0.00135
O41 -0.00221 0.00185 -0.00194
O42 0.00006 0.00007 0.00038

O27 moved by 0.00291 0.00333 0.01433; energy -89162.617219
V1 -0.00743 -0.00069 0.00790
V2 -0.01813 0.01740 0.02153
V3 0.00088 -0.00272 0.00164
V4 0.00110 0.00528 -0.00412
V5 -0.00294 0.00239 -0.00670
V6 -0.00157 -0.00138 -0.02179
V7 0.00031 -0.00094 0.00261
V8 0.00034 0.00161 -0.00260
V9 0.00562 -0.00613 -0.00893
V10 0.00402 0.00101 -0.00548
V11 0.00084 0.00280 -0.00264
V12 -0.00167 -0.00576 0.00432
Sn1 0.01327 0.04820 0.01831
Sn2 -0.00042 -0.00159 -0.00232
Nb1 -0.00043 0.00463 -0.01772
Nb2 -0.00583 -0.01451 0.00432
Nb3 0.06638 0.04144 0.03778
Nb4 0.00077 -0.00321 -0.00759
O1 0.00130 0.00139 -0.00092
O2 -0.00065 0.00178 -0.00381
O3 -0.00498 0.00955 -0.00056
O4 0.00038 0.00038 -0.00178
O5 -0.00015 0.00167 -0.00096
O6 -0.00448 -0.00237 -0.00331
O7 0.02803 0.00174 0.00149
O8 0.02427 0.00555 -0.00455
O9 0.00026 0.01619 -0.01189
O10 0.00115 0.00473 0.00067
O11 0.01575 -0.01536 0.00258
O12 -0.00023 -0.00103 0.00017
O13 0.00212 0.00168 0.00174
O14 0.02256 -0.01039 0.01916
O15 -0.00066 0.00055 0.00013
O16 0.00059 -0.00129 0.00311
O17 -0.00002 -0.00162 0.00048
O18 -0.00032 0.00077 0.00170
O19 -0.00080 -0.00449 -0.00314
O20 -0.01350 0.00396 0.01577
O21 -0.00291 0.00075 0.00248
O22 0.00098 -0.00206 0.00126
O23 0.00004 0.00125 -0.00023
O24 0.00013 -0.00338 0.00118
O25 -0.00030 -0.00005 0.00348
O26 -0.00027 -0.00039 0.00000
O27 -0.12865 -0.13363 -0.11956
O28 0.01068 0.01722 0.02745
O29 -0.00029 0.00014 0.00028
O30 -0.00036 0.00122 -0.00171
O31 0.00082 0.00139 0.00144
O32 -0.00005 -0.00010 -0.00114
O33 -0.00012 0.00057 0.00384
O34 0.00027 -0.00167 0.00956
O35 -0.00496 -0.00078 0.00352
O36 -0.00197 0.00061 0.00070
O37 -0.00185 -0.00596 0.00360
O38 -0.00280 0.00754 -0.00433
O39 0.00333 0.01052 0.02345
O40 0.00120 0.00356 -0.00047
O41 0.00243 0.00027 0.00217
O42 -0.00104 0.00175 0.00838

O27 moved by -0.00291 -0.00333 -0.01433; energy -89162.617219
V1 0.00617 -0.00220 -0.00900
V2 0.01793 -0.01626 -0.02187
V3 -0.00169 0.00391 -0.00001
V4 -0.00061 -0.00659 0.00347
V5 0.00119 -0.00264 0.00822
V6 0.00052 0.00047 0.02185
V7 0.00001 0.00082 0.00020
V8 0.00054 -0.00107 0.00139
V9 -0.00458 0.00733 0.00885
V10 -0.00559 -0.00237 0.00387
V11 -0.00093 -0.00180 0.00203
V12 0.00065 0.00527 -0.00446
Sn1 -0.01219 -0.04709 -0.01936
Sn2 0.00116 0.00216 0.00259
Nb1 0.00119 -0.00454 0.01780
Nb2 0.00553 0.01575 -0.00286
Nb3 -0.06740 -0.04243 -0.03758
Nb4 -0.00037 0.00330 0.00765
O1 -0.00153 -0.00084 0.00068
O2 0.00053 -0.00143 0.00252
O3 0.00564 -0.01026 0.00031
O4 0.00026 -0.00115 -0.00020
O5 0.00079 -0.00230 0.00062
O6 0.00417 0.00297 0.00183
O7 -0.02754 -0.00125 -0.00141
O8 -0.02287 -0.00515 0.00434
O9 -0.00024 -0.01486 0.01164
O10 -0.00020 -0.00261 -0.00106
O11 -0.01635 0.01607 -0.00202
O12 -0.00013 0.00073 -0.00060
O13 -0.00367 -0.00173 -0.00151
O14 -0.02231 0.00958 -0.01916
O15 0.00112 -0.00030 -0.00003
O16 -0.00036 0.00046 -0.00245
O17 -0.00066 0.00123 -0.00062
O18 0.00004 -0.00006 -0.00143
O19 0.00181 0.00369 0.00265
O20 0.01378 -0.00327 -0.01675
O21 0.00198 -0.00048 -0.00239
O22 0.00060 0.00166 -0.00170
O23 -0.00044 -0.00156 -0.00021
O24 0.00046 0.00233 -0.00076
O25 -0.00040 0.00105 -0.00183
O26 -0.00082 -0.00014 -0.00053
O27 0.12973 0.13259 0.11928
O28 -0.01138 -0.01777 -0.02850
O29 0.00081 0.00026 -0.00026
O30 0.00051 -0.00201 0.00185
O31 -0.00161 -0.00145 -0.00090
O32 0.00019 0.00037 0.00153
O33 0.00025 -0.00110 -0.00372
O34 -0.00027 0.00205 -0.00844
O35 0.00709 -0.00024 -0.00382
O36 0.00140 -0.00007 -0.00098
O37 0.00087 0.00457 -0.00342
O38 0.00294 -0.00652 0.00388
O39 -0.00379 -0.00961 -0.02191
O40 -0.00114 -0.00421 0.00000
O41 -0.00140 0.00014 -0.00203
O42 0.00064 -0.00142 -0.00534

O28 moved by 0.01500 -0.00002 0.00000; energy -89162.617688
V1 -0.00257 0.00196 0.00132
V2 -0.01710 -0.00051 -0.00194
V3 0.00049 0.00275 -0.00185
V4 -0.00123 -0.00210 0.00010
V5 0.00442 0.00156 -0.00412
V6 0.03032 0.00147 0.02933
V7 -0.00280 0.00064 0.00023
V8 0.00049 0.00010 0.00093
V9 0.00279 -0.00219 0.00158
V10 -0.00045 -0.00097 0.00359
V11 -0.00001 0.00050 0.00036
V12 -0.00134 0.00064 -0.00132
Sn1 0.00012 -0.00029 0.00034
Sn2 0.00005 -0.00001 0.00099
Nb1 -0.00025 0.00238 0.00506
Nb2 -0.00171 -0.00403 0.00150
Nb3 0.03897 -0.03700 -0.07884
Nb4 -0.01429 -0.00585 0.00006
O1 0.00147 0.00008 0.00006
O2 0.00038 -0.00069 0.00103
O3 -0.00059 -0.00017 -0.00010
O4 -0.00008 0.00338 0.00094
O5 0.00083 -0.00104 -0.00105
O6 0.00359 -0.00259 -0.00633
O7 0.02565 -0.00390 -0.00893
O8 0.00183 -0.00029 -0.00005
O9 0.00002 0.01060 -0.00453
O10 -0.00407 0.00025 0.00709
O11 0.00394 -0.01133 0.00069
O12 -0.00021 -0.00023 0.00009
O13 -0.00008 -0.00031 -0.00095
O14 0.00070 -0.00091 -0.00349
O15 0.00268 -0.00182 -0.00029
O16 0.00014 -0.00027 0.00018
O17 -0.00003 -0.00013 0.00020
O18 -0.00001 0.00008 -0.00048
O19 0.00056 -0.00070 0.00042
O20 0.00518 0.00144 0.00291
O21 0.01117 -0.00437 -0.02506
O22 -0.00484 0.00917 -0.00371
O23 0.00066 0.00144 -0.00065
O24 0.00050 0.00011 -0.00049
O25 0.00102 0.00018 0.00105
O26 -0.00052 -0.00029 -0.00047
O27 -0.00536 0.00527 0.01152
O28 -0.10619 0.04030 0.06130
O29 -0.00003 0.00017 -0.00021
O30 -0.00039 0.00076 -0.00208
O31 -0.00003 0.00041 0.00002
O32 0.00007 0.00020 -0.00004
O33 -0.00019 -0.00021 -0.00020
O34 -0.00099 0.00428 -0.00765
O35 0.00014 -0.00057 -0.00087
O36 -0.00109 0.00008 -0.00047
O37 -0.00057 -0.00079 -0.00061
O38 0.00694 0.00147 0.00378
O39 -0.00018 0.00038 -0.00036
O40 -0.00038 -0.00032 -0.00006
O41 0.02176 -0.00840 0.02018
O42 0.00072 0.00023 0.00031

O28 moved by -0.01500 0.00002 0.00000; energy -89162.617700
V1 0.00123 -0.00482 -0.00246
V2 0.01672 0.00141 0.00123
V3 -0.00124 -0.00165 0.00355
V4 0.00174 0.00074 -0.00066
V5 -0.00625 -0.00176 0.00566
V6 -0.03111 -0.00197 -0.02769
V7 0.00310 -0.00073 0.00261
V8 0.00037 0.00044 -0.00212
V9 -0.00186 0.00357 -0.00161
V10 -0.00118 -0.00042 -0.00512
V11 -0.00007 0.00051 -0.00097
V12 0.00030 -0.00103 0.00109
Sn1 0.00054 -0.00063 -0.00085
Sn2 0.00068 0.00060 -0.00070
Nb1 0.00109 -0.00242 -0.00507
Nb2 0.00133 0.00521 -0.00007
Nb3 -0.03639 0.03641 0.07708
Nb4 0.01450 0.00599 0.00008
O1 -0.00163 0.00046 -0.00028
O2 -0.00050 0.00104 -0.00231
O3 0.00131 -0.00057 -0.00014
O4 0.00072 -0.00417 -0.00291
O5 -0.00017 0.00039 0.00074
O6 -0.00387 0.00309 0.00476
O7 -0.02514 0.00456 0.00946
O8 -0.00034 0.00079 -0.00003
O9 -0.00008 -0.00918 0.00411
O10 0.00511 0.00191 -0.00752
O11 -0.00437 0.01197 -0.00001
O12 -0.00015 -0.00008 -0.00053
O13 -0.00147 0.00026 0.00115
O14 -0.00094 0.00043 0.00340
O15 -0.00223 0.00205 0.00038
O16 0.00007 -0.00055 0.00044
O17 -0.00062 -0.00025 -0.00034
O18 -0.00027 0.00061 0.00072
O19 0.00043 -0.00009 -0.00095
O20 -0.00500 -0.00059 -0.00372
O21 -0.01191 0.00450 0.02448
O22 0.00637 -0.00970 0.00333
O23 -0.00105 -0.00176 0.00021
O24 0.00009 -0.00113 0.00088
O25 -0.00173 0.00084 0.00056
O26 -0.00056 -0.00023 -0.00006
O27 0.00489 -0.00525 -0.01115
O28 0.10440 -0.04050 -0.06189
O29 0.00054 0.00023 0.00024
O30 0.00056 -0.00158 0.00227
O31 -0.00080 -0.00051 0.00051
O32 0.00006 0.00007 0.00047
O33 0.00033 -0.00035 0.00029
O34 0.00108 -0.00408 0.00900
O35 0.00207 -0.00042 0.00046
O36 0.00058 0.00046 0.00019
O37 -0.00042 -0.00058 0.00078
O38 -0.00667 -0.00064 -0.00412
O39 -0.00041 0.00020 0.00143
O40 0.00043 -0.00029 -0.00040
O41 -0.02114 0.00913 -0.02055
O42 -0.00107 0.00007 0.00262

O28 moved by 0.00253 0.01479 -0.00001; energy -89162.617389
V1 0.00398 -0.00961 -0.00440
V2 -0.00443 0.00574 0.00134
V3 -0.00005 -0.01615 0.00724
V4 -0.00154 -0.00253 0.00152
V5 0.00385 -0.00134 0.00881
V6 0.00225 0.02756 -0.03153
V7 0.00287 -0.00457 0.00432
V8 0.00047 -0.00058 -0.00319
V9 -0.00270 0.00681 -0.00347
V10 -0.00146 0.00094 -0.01197
V11 -0.00013 -0.00043 -0.00278
V12 0.00066 -0.00047 0.00163
Sn1 -0.00219 -0.00908 0.00016
Sn2 0.00054 0.00084 -0.00248
Nb1 0.00154 -0.00293 -0.01016
Nb2 0.00365 0.00650 0.00334
Nb3 -0.02568 0.08007 0.11627
Nb4 0.00537 0.00472 0.00032
O1 -0.00260 0.00053 -0.00052
O2 -0.00100 0.00256 -0.00531
O3 0.00161 0.00158 -0.00036
O4 0.00238 0.00802 -0.00384
O5 -0.00075 0.00135 0.00186
O6 -0.00500 0.00819 0.01336
O7 -0.00256 -0.00326 -0.00332
O8 -0.00006 0.00075 -0.00024
O9 -0.00029 -0.02408 0.00261
O10 0.00723 0.02599 0.01741
O11 -0.01137 0.02149 -0.00097
O12 0.00389 0.00435 0.00042
O13 -0.00193 0.00029 0.00206
O14 0.00006 0.00021 0.00431
O15 -0.00404 0.00341 0.00033
O16 -0.00046 0.00174 0.00119
O17 -0.00141 0.00130 -0.00043
O18 -0.00034 0.00122 0.00202
O19 -0.00160 0.00484 -0.00433
O20 0.00160 -0.00038 -0.00410
O21 -0.01449 -0.00236 0.00733
O22 0.00184 0.01611 -0.01572
O23 -0.00024 0.00054 -0.00085
O24 -0.00027 -0.00205 0.00176
O25 -0.00014 -0.00159 0.00077
O26 -0.00068 -0.00021 0.00022
O27 0.01749 0.01361 0.01355
O28 0.02242 -0.15190 -0.13428
O29 0.00083 0.00054 0.00068
O30 0.00063 -0.00189 0.00266
O31 -0.00069 -0.00024 0.00087
O32 0.00010 0.00026 0.00103
O33 -0.00048 0.00000 -0.00220
O34 0.00379 -0.00874 0.01856
O35 0.00299 -0.00037 0.00135
O36 0.00140 0.00061 0.00126
O37 -0.00072 -0.00071 0.00193
O38 -0.00185 -0.00083 -0.00208
O39 0.00004 0.00052 0.00540
O40 0.00022 -0.00090 -0.00105
O41 -0.00161 -0.00694 -0.00364
O42 -0.00092 0.00096 0.00532

O28 moved by -0.00253 -0.01479 0.00001; energy -89162.617387
V1 -0.00531 0.00673 0.00321
V2 0.00391 -0.00475 -0.00193
V3 -0.00077 0.01726 -0.00573
V4 0.00204 0.00129 -0.00206
V5 -0.00565 0.00130 -0.00724
V6 -0.00352 -0.02819 0.03296
V7 -0.00258 0.00442 -0.00148
V8 0.00041 0.00111 0.00202
V9 0.00365 -0.00544 0.00344
V10 -0.00015 -0.00232 0.01038
V11 0.00004 0.00142 0.00221
V12 -0.00170 -0.00001 -0.00181
Sn1 0.00283 0.00812 -0.00069
Sn2 0.00020 -0.00023 0.00274
Nb1 -0.00075 0.00292 0.01018
Nb2 -0.00401 -0.00534 -0.00196
Nb3 0.02571 -0.08069 -0.11468
Nb4 -0.00503 -0.00468 -0.00020
O1 0.00239 0.00002 0.00030
O2 0.00086 -0.00220 0.00403
O3 -0.00089 -0.00232 0.00013
O4 -0.00187 -0.00905 0.00199
O5 0.00139 -0.00198 -0.00215
O6 0.00473 -0.00763 -0.01486
O7 0.00355 0.00380 0.00344
O8 0.00154 -0.00026 0.00016
O9 0.00028 0.02530 -0.00306
O10 -0.00651 -0.02435 -0.01845
O11 0.01067 -0.02057 0.00178
O12 -0.00433 -0.00469 -0.00087
O13 0.00037 -0.00034 -0.00184
O14 -0.00028 -0.00072 -0.00446
O15 0.00456 -0.00321 -0.00025
O16 0.00069 -0.00259 -0.00059
O17 0.00073 -0.00170 0.00029
O18 0.00005 -0.00052 -0.00179
O19 0.00264 -0.00569 0.00383
O20 -0.00158 0.00111 0.00334
O21 0.01353 0.00271 -0.00713
O22 -0.00016 -0.01610 0.01485
O23 -0.00015 -0.00078 0.00038
O24 0.00087 0.00103 -0.00137
O25 -0.00054 0.00256 0.00086
O26 -0.00041 -0.00032 -0.00075
O27 -0.01775 -0.01355 -0.01295
O28 -0.02131 0.15221 0.13053
O29 -0.00031 -0.00015 -0.00067
O30 -0.00046 0.00107 -0.00247
O31 -0.00014 0.00014 -0.00034
O32 0.00003 0.00001 -0.00062
O33 0.00062 -0.00056 0.00227
O34 -0.00371 0.00896 -0.01733
O35 -0.00079 -0.00062 -0.00175
O36 -0.00193 -0.00008 -0.00154
O37 -0.00025 -0.00064 -0.00177
O38 0.00200 0.00179 0.00158
O39 -0.00063 0.00005 -0.00432
O40 -0.00014 0.00032 0.00060
O41 0.00283 0.00723 0.00389
O42 0.00052 -0.00063 -0.00231

O28 moved by 0.00291 0.00333 0.01433; energy -89162.614931
V1 0.00774 -0.01892 0.00171
V2 -0.00111 0.00174 0.00757
V3 0.00361 -0.02994 0.03453
V4 0.00393 0.00072 0.00954
V5 -0.01008 0.01119 0.02219
V6 -0.00537 0.03287 0.03347
V7 0.00142 -0.01003 0.01203
V8 -0.00048 0.00290 -0.01355
V9 -0.00931 0.01952 -0.01851
V10 -0.00429 0.00555 -0.04297
V11 -0.00023 0.00070 -0.01076
V12 0.00144 0.00779 -0.00241
Sn1 -0.00612 -0.02004 0.00088
Sn2 0.00080 0.00177 -0.01142
Nb1 0.00369 -0.01071 -0.03499
Nb2 0.01685 0.03464 -0.00222
Nb3 -0.05147 0.11195 0.24027
Nb4 0.00899 0.00233 0.00428
O1 -0.00817 -0.00007 -0.00068
O2 -0.00217 0.00522 -0.01410
O3 0.00146 0.00080 -0.00173
O4 0.00115 -0.00822 -0.01758
O5 -0.00065 -0.00020 0.00440
O6 -0.01889 0.02550 0.05602
O7 -0.03099 -0.00106 -0.00291
O8 0.00088 0.00381 -0.00079
O9 -0.01312 -0.05931 0.03795
O10 0.01792 0.06672 0.00718
O11 -0.01427 0.02969 -0.02644
O12 0.00235 0.00170 -0.00225
O13 -0.00470 0.00176 0.00792
O14 -0.00105 0.00306 0.01724
O15 -0.00486 0.00347 -0.00165
O16 -0.00104 0.00115 0.00315
O17 -0.00083 -0.00045 -0.00211
O18 -0.00066 0.00239 0.00494
O19 -0.00304 0.00797 -0.01206
O20 0.00055 0.00092 -0.02040
O21 -0.05197 0.00405 0.02263
O22 0.00485 -0.02693 0.00134
O23 0.00038 0.00896 -0.00650
O24 -0.00187 -0.00625 0.00693
O25 0.00090 -0.00701 0.00221
O26 -0.00029 -0.00070 0.00217
O27 0.04873 0.03380 0.01666
O28 0.05097 -0.17188 -0.46778
O29 0.00177 0.00075 0.00238
O30 0.00257 -0.00773 0.01597
O31 -0.00158 -0.00244 0.00334
O32 -0.00006 0.00077 0.00549
O33 0.00131 -0.00340 0.00326
O34 0.01116 -0.02784 0.05831
O35 0.00758 0.00023 0.00559
O36 0.00499 0.00141 0.00536
O37 -0.00112 -0.00201 0.00650
O38 0.00434 -0.00572 0.00313
O39 0.00016 0.00151 0.01490
O40 0.00060 -0.00450 -0.00215
O41 0.04036 -0.01890 0.01600
O42 -0.00364 0.00493 0.01851

O28 moved by -0.00291 -0.00333 -0.01433; energy -89162.614990
V1 -0.00914 0.01621 -0.00258
V2 0.00051 -0.00056 -0.00792
V3 -0.00445 0.03167 -0.03412
V4 -0.00338 -0.00184 -0.01039
V5 0.00810 -0.01112 -0.02097
V6 0.00438 -0.03474 -0.04439
V7 -0.00101 0.01002 -0.00938
V8 0.00135 -0.00226 0.01237
V9 0.01043 -0.01857 0.01870
V10 0.00263 -0.00681 0.04155
V11 0.00013 0.00040 0.01024
V12 -0.00243 -0.00845 0.00241
Sn1 0.00679 0.01922 -0.00130
Sn2 -0.00006 -0.00127 0.01181
Nb1 -0.00303 0.01096 0.03572
Nb2 -0.01721 -0.03360 0.00378
Nb3 0.04416 -0.09953 -0.21832
Nb4 -0.00952 -0.00270 -0.00465
O1 0.00789 0.00065 0.00043
O2 0.00205 -0.00491 0.01292
O3 -0.00080 -0.00159 0.00147
O4 -0.00054 0.00802 0.01611
O5 0.00129 -0.00044 -0.00483
O6 0.01834 -0.02450 -0.05682
O7 0.03238 0.00138 0.00272
O8 0.00066 -0.00336 0.00067
O9 0.01308 0.06039 -0.03808
O10 -0.01780 -0.06728 -0.00777
O11 0.01399 -0.02949 0.02662
O12 -0.00281 -0.00214 0.00186
O13 0.00314 -0.00180 -0.00779
O14 0.00088 -0.00368 -0.01787
O15 0.00531 -0.00319 0.00182
O16 0.00130 -0.00210 -0.00245
O17 0.00016 0.00003 0.00201
O18 0.00038 -0.00171 -0.00468
O19 0.00413 -0.00894 0.01167
O20 -0.00069 -0.00028 0.02002
O21 0.05345 -0.00389 -0.02311
O22 -0.00319 0.02646 -0.00142
O23 -0.00076 -0.00940 0.00620
O24 0.00243 0.00513 -0.00654
O25 -0.00158 0.00817 -0.00051
O26 -0.00082 0.00017 -0.00272
O27 -0.04875 -0.03371 -0.01642
O28 -0.04355 0.16138 0.45765
O29 -0.00126 -0.00038 -0.00239
O30 -0.00244 0.00701 -0.01597
O31 0.00080 0.00239 -0.00284
O32 0.00021 -0.00053 -0.00517
O33 -0.00117 0.00283 -0.00307
O34 -0.01134 0.02869 -0.05869
O35 -0.00529 -0.00125 -0.00606
O36 -0.00559 -0.00085 -0.00569
O37 0.00013 0.00059 -0.00640
O38 -0.00430 0.00678 -0.00382
O39 -0.00075 -0.00092 -0.01403
O40 -0.00049 0.00397 0.00169
O41 -0.03966 0.01986 -0.01569
O42 0.00335 -0.00460 -0.01561

O29 moved by 0.01500 -0.00002 0.00000; energy -89162.614332
V1 -0.00419 -0.00052 -0.00172
V2 -0.00111 0.00009 0.00351
V3 0.01040 -0.01087 -0.01312
V4 -0.00904 0.01647 -0.01063
V5 0.00348 -0.00256 0.01296
V6 0.00068 -0.00187 -0.00302
V7 -0.00450 -0.00374 0.01352
V8 -0.06584 -0.04229 -0.03401
V9 0.02101 -0.00930 -0.00665
V10 0.00638 0.01838 -0.00546
V11 0.42289 -0.12554 -0.03305
V12 -0.00448 0.00373 0.00600
Sn1 0.00157 -0.00039 -0.00103
Sn2 -0.01313 -0.00370 0.00189
Nb1 0.00569 -0.02644 0.02412
Nb2 -0.00214 0.00249 -0.01415
Nb3 0.00117 0.00022 -0.00448
Nb4 -0.00349 0.00519 0.00571
O1 0.00525 -0.00020 0.00044
O2 -0.00008 0.00063 -0.00209
O3 0.00020 0.00160 0.00173
O4 -0.00043 0.00208 0.00544
O5 0.00233 -0.00064 -0.00012
O6 0.00054 -0.00134 0.00407
O7 0.00273 0.00023 -0.00005
O8 0.00291 0.00139 0.00002
O9 -0.00100 -0.00200 0.00227
O10 -0.00110 0.00273 0.00067
O11 0.00035 0.00034 -0.00009
O12 -0.00633 -0.00066 -0.00423
O13 0.00686 0.00035 -0.00011
O14 0.00085 -0.00252 -0.00811
O15 0.00481 0.00055 0.00008
O16 0.01537 -0.01457 0.06192
O17 0.00685 0.00187 -0.00005
O18 0.02570 -0.00176 -0.01827
O19 0.00026 -0.00075 0.00427
O20 0.00085 -0.00256 0.00054
O21 0.00075 0.00041 0.00071
O22 -0.00567 -0.00132 -0.00014
O23 0.00037 0.00024 -0.00255
O24 0.01863 -0.03139 0.02003
O25 0.00291 -0.00187 -0.00022
O26 0.08046 0.02278 0.01053
O27 -0.00209 -0.00048 0.00006
O28 -0.00042 0.00058 0.00122
O29 -0.55949 0.12022 0.01884
O30 0.00734 0.01591 0.02385
O31 -0.00467 -0.02883 -0.00778
O32 0.00389 -0.00433 -0.01501
O33 0.00944 0.04020 -0.01130
O34 -0.00301 0.00244 0.00178
O35 -0.01041 -0.00062 0.00048
O36 -0.00036 0.00130 0.00053
O37 0.03428 0.06007 -0.02454
O38 0.00000 0.00027 -0.00102
O39 -0.00459 0.00453 -0.00013
O40 -0.00183 -0.00016 -0.00005
O41 -0.00019 0.00057 -0.00086
O42 0.00241 -0.00466 -0.00317

O29 moved by -0.01500 0.00002 0.00000; energy -89162.614492
V1 0.00289 -0.00241 0.00061
V2 0.00070 0.00090 -0.00417
V3 -0.01098 0.01190 0.01509
V4 0.00963 -0.01775 0.01006
V5 -0.00542 0.00228 -0.01168
V6 -0.00160 0.00117 0.00288
V7 0.00472 0.00365 -0.01128
V8 0.06289 0.04241 0.03283
V9 -0.02032 0.01052 0.00680
V10 -0.00875 -0.01993 0.00372
V11 -0.38266 0.11154 0.02957
V12 0.00359 -0.00433 -0.00647
Sn1 -0.00093 -0.00060 0.00054
Sn2 0.01408 0.00454 -0.00158
Nb1 -0.00473 0.02660 -0.02421
Nb2 0.00176 -0.00129 0.01560
Nb3 -0.00001 -0.00036 0.00380
Nb4 0.00392 -0.00509 -0.00553
O1 -0.00553 0.00075 -0.00067
O2 -0.00003 -0.00031 0.00091
O3 0.00053 -0.00233 -0.00197
O4 0.00107 -0.00284 -0.00742
O5 -0.00174 0.00003 -0.00022
O6 -0.00086 0.00199 -0.00552
O7 -0.00194 0.00032 0.00024
O8 -0.00144 -0.00089 -0.00011
O9 0.00092 0.00327 -0.00257
O10 0.00192 -0.00077 -0.00124
O11 -0.00080 0.00022 0.00069
O12 0.00604 0.00038 0.00364
O13 -0.00848 -0.00036 0.00035
O14 -0.00109 0.00200 0.00794
O15 -0.00446 -0.00027 0.00008
O16 -0.01550 0.01373 -0.06053
O17 -0.00760 -0.00232 -0.00004
O18 -0.02709 0.00294 0.02008
O19 0.00071 0.00000 -0.00477
O20 -0.00084 0.00327 -0.00129
O21 -0.00185 -0.00011 -0.00060
O22 0.00733 0.00088 -0.00027
O23 -0.00074 -0.00043 0.00212
O24 -0.01832 0.03151 -0.02043
O25 -0.00366 0.00281 0.00187
O26 -0.08240 -0.02426 -0.01155
O27 0.00172 0.00043 0.00022
O28 0.00014 -0.00067 -0.00177
O29 0.52656 -0.10460 -0.01684
O30 -0.00697 -0.01680 -0.02392
O31 0.00315 0.02893 0.00840
O32 -0.00409 0.00479 0.01571
O33 -0.00888 -0.04170 0.01180
O34 0.00305 -0.00212 -0.00056
O35 0.01294 -0.00071 -0.00076
O36 -0.00013 -0.00080 -0.00084
O37 -0.03502 -0.06068 0.02468
O38 0.00015 0.00059 0.00060
O39 0.00402 -0.00397 0.00116
O40 0.00196 -0.00038 -0.00039
O41 0.00125 -0.00022 0.00100
O42 -0.00276 0.00496 0.00619

O29 moved by 0.00253 0.01479 -0.00001; energy -89162.617582
V1 -0.00073 -0.00309 -0.00069
V2 -0.00017 0.00050 0.00108
V3 -0.00095 0.00244 -0.00133
V4 0.00082 -0.00145 0.00100
V5 -0.00048 -0.00126 0.00552
V6 -0.00198 -0.00440 -0.00002
V7 0.00097 0.00108 0.00175
V8 0.02000 0.01317 -0.00221
V9 -0.00147 -0.00697 -0.00405
V10 -0.00065 -0.00351 0.00041
V11 -0.07015 0.05984 0.00137
V12 -0.00118 0.00136 -0.00045
Sn1 0.00048 -0.00110 -0.00028
Sn2 0.00243 -0.00362 -0.00064
Nb1 -0.00309 -0.00751 0.00433
Nb2 -0.00036 0.00290 -0.00361
Nb3 0.00052 0.00002 -0.00019
Nb4 0.00055 -0.00306 -0.00218
O1 0.00083 -0.00008 0.00005
O2 -0.00010 0.00020 -0.00049
O3 0.00069 0.00055 0.00046
O4 0.00026 -0.00013 -0.00014
O5 0.00030 -0.00018 0.00195
O6 -0.00024 0.00117 -0.00267
O7 0.00051 0.00027 -0.00007
O8 0.00095 0.00067 -0.00004
O9 -0.00053 -0.00110 0.00018
O10 0.00321 0.00509 0.00383
O11 -0.00035 0.00087 -0.00046
O12 -0.00076 -0.00104 -0.00019
O13 0.00042 0.00316 0.00068
O14 -0.00006 -0.00060 -0.00209
O15 0.00020 -0.00007 -0.00012
O16 -0.00439 -0.00228 -0.00088
O17 -0.00035 -0.00040 -0.00056
O18 -0.00156 -0.00343 -0.00227
O19 0.00072 -0.00084 -0.00035
O20 -0.00018 0.00090 -0.00060
O21 0.00012 0.00032 0.00010
O22 0.00032 0.00057 -0.00071
O23 -0.00051 -0.00105 0.00017
O24 -0.00526 0.00042 -0.00356
O25 -0.00096 0.00195 -0.00111
O26 0.00965 0.00433 0.00105
O27 -0.00027 0.00018 -0.00004
O28 -0.00022 0.00043 0.00052
O29 0.02121 -0.12589 0.00115
O30 0.00687 0.00761 0.01371
O31 -0.01398 0.01929 0.00524
O32 0.00016 -0.00137 0.00007
O33 0.01551 0.02568 -0.00780
O34 -0.00049 0.00249 -0.00072
O35 0.00250 0.00637 -0.00413
O36 0.00239 0.00273 0.00077
O37 0.02076 -0.00010 -0.00531
O38 0.00002 -0.00013 -0.00014
O39 -0.00073 0.00329 0.00080
O40 -0.00022 -0.00025 0.00000
O41 0.00102 0.00161 0.00007
O42 -0.00199 0.00350 0.00377

O29 moved by -0.00253 -0.01479 0.00001; energy -89162.617574
V1 -0.00058 0.00015 -0.00039
V2 -0.00026 0.00045 -0.00167
V3 0.00014 -0.00127 0.00310
V4 -0.00031 0.00003 -0.00153
V5 -0.00131 0.00101 -0.00399
V6 0.00092 0.00344 -0.00013
V7 -0.00064 -0.00119 0.00111
V8 -0.01945 -0.01230 0.00091
V9 0.00244 0.00820 0.00406
V10 -0.00097 0.00230 -0.00212
V11 0.06663 -0.05731 -0.00182
V12 0.00018 -0.00183 0.00019
Sn1 0.00017 0.00012 -0.00019
Sn2 -0.00175 0.00412 0.00090
Nb1 0.00385 0.00756 -0.00432
Nb2 0.00004 -0.00166 0.00506
Nb3 0.00067 -0.00025 -0.00053
Nb4 -0.00014 0.00315 0.00225
O1 -0.00106 0.00063 -0.00027
O2 -0.00003 0.00017 -0.00082
O3 0.00003 -0.00129 -0.00071
O4 0.00039 -0.00065 -0.00189
O5 0.00034 -0.00043 -0.00228
O6 -0.00010 -0.00054 0.00126
O7 0.00030 0.00028 0.00024
O8 0.00053 -0.00016 -0.00004
O9 0.00043 0.00239 -0.00050
O10 -0.00219 -0.00284 -0.00414
O11 -0.00012 -0.00028 0.00101
O12 0.00040 0.00073 -0.00025
O13 -0.00198 -0.00324 -0.00045
O14 -0.00016 0.00009 0.00191
O15 0.00024 0.00033 0.00021
O16 0.00457 0.00159 0.00126
O17 -0.00034 0.00003 0.00041
O18 0.00138 0.00415 0.00252
O19 0.00027 0.00007 -0.00022
O20 0.00017 -0.00013 -0.00018
O21 -0.00110 -0.00004 0.00001
O22 0.00128 -0.00098 0.00026
O23 0.00011 0.00072 -0.00061
O24 0.00593 -0.00162 0.00403
O25 0.00026 -0.00094 0.00277
O26 -0.01100 -0.00477 -0.00154
O27 -0.00009 -0.00021 0.00032
O28 -0.00007 -0.00048 -0.00099
O29 -0.01690 0.12571 -0.00082
O30 -0.00690 -0.00861 -0.01388
O31 0.01379 -0.02004 -0.00491
O32 -0.00009 0.00169 0.00049
O33 -0.01596 -0.02723 0.00831
O34 0.00050 -0.00211 0.00185
O35 -0.00022 -0.00710 0.00351
O36 -0.00294 -0.00219 -0.00106
O37 -0.02140 -0.00118 0.00546
O38 0.00014 0.00103 -0.00032
O39 0.00014 -0.00269 0.00025
O40 0.00029 -0.00034 -0.00046
O41 0.00003 -0.00120 0.00007
O42 0.00153 -0.00306 -0.00071

O29 moved by 0.00291 0.00333 0.01433; energy -89162.617830
V1 -0.00168 -0.00189 -0.00255
V2 0.00030 0.00192 -0.00109
V3 0.00016 -0.00308 -0.00792
V4 -0.00207 0.00592 -0.00533
V5 0.00047 0.00130 0.00148
V6 -0.00226 -0.00454 -0.00056
V7 -0.00005 -0.00069 0.00002
V8 -0.00458 0.00052 0.01176
V9 0.00231 -0.00403 0.00308
V10 0.00274 0.00385 0.00058
V11 0.01406 0.00018 0.03487
V12 0.00074 -0.00244 -0.00621
Sn1 0.00046 -0.00155 -0.00176
Sn2 0.00028 -0.00003 0.00218
Nb1 0.00096 -0.00524 0.00729
Nb2 -0.00103 0.00223 -0.00825
Nb3 0.00086 0.00078 -0.00421
Nb4 -0.00025 -0.00010 0.00075
O1 0.00003 -0.00002 0.00043
O2 -0.00019 0.00021 0.00168
O3 0.00085 0.00120 0.00129
O4 -0.00042 0.00141 0.00350
O5 0.00020 0.00068 0.00012
O6 -0.00014 0.00003 0.00072
O7 0.00062 0.00023 0.00037
O8 0.00139 0.00063 0.00032
O9 -0.00061 -0.00204 0.00149
O10 0.00348 0.00743 0.00393
O11 -0.00011 0.00009 0.00149
O12 -0.00035 -0.00094 0.00319
O13 0.00056 0.00013 -0.00022
O14 0.00010 -0.00095 -0.00218
O15 0.00142 0.00022 0.00044
O16 0.02512 -0.01189 0.01602
O17 0.00185 0.00002 0.00049
O18 -0.00780 -0.00265 -0.00377
O19 0.00081 -0.00073 0.00158
O20 0.00045 -0.00119 0.00163
O21 0.00063 0.00022 0.00020
O22 -0.00060 -0.00052 0.00003
O23 -0.00022 -0.00004 -0.00026
O24 0.01174 -0.01267 0.00613
O25 -0.00017 -0.00001 -0.00069
O26 0.01628 0.00235 0.00145
O27 -0.00054 -0.00022 0.00041
O28 -0.00042 0.00086 0.00243
O29 -0.06130 -0.01282 -0.07588
O30 0.01026 0.01537 0.01681
O31 -0.00889 0.00526 -0.00163
O32 -0.01038 0.00455 0.01015
O33 -0.00055 0.00069 -0.00594
O34 -0.00068 0.00198 -0.00165
O35 -0.00161 -0.00269 0.00020
O36 0.00008 0.00060 -0.00072
O37 0.00816 0.01066 -0.00876
O38 -0.00044 -0.00191 0.00088
O39 -0.00095 0.00136 -0.00017
O40 0.00125 0.00120 0.00090
O41 0.00020 0.00028 -0.00001
O42 -0.00056 0.00056 -0.00058

O29 moved by -0.00291 -0.00333 -0.01433; energy -89162.617822
V1 0.00039 -0.00104 0.00146
V2 -0.00074 -0.00098 0.00045
V3 -0.00096 0.00420 0.00970
V4 0.00257 -0.00726 0.00477
V5 -0.00225 -0.00156 0.00008
V6 0.00119 0.00357 0.00044
V7 0.00037 0.00056 0.00279
V8 0.00593 0.00009 -0.01273
V9 -0.00140 0.00532 -0.00313
V10 -0.00443 -0.00524 -0.00227
V11 -0.01832 0.00185 -0.03564
V12 -0.00178 0.00202 0.00601
Sn1 0.00017 0.00060 0.00127
Sn2 0.00048 0.00052 -0.00193
Nb1 -0.00017 0.00539 -0.00738
Nb2 0.00070 -0.00101 0.00973
Nb3 0.00033 -0.00102 0.00352
Nb4 0.00065 0.00019 -0.00063
O1 -0.00025 0.00057 -0.00066
O2 0.00006 0.00015 -0.00300
O3 -0.00014 -0.00196 -0.00155
O4 0.00106 -0.00220 -0.00552
O5 0.00044 -0.00131 -0.00039
O6 -0.00020 0.00061 -0.00212
O7 0.00018 0.00032 -0.00019
O8 0.00009 -0.00013 -0.00040
O9 0.00052 0.00335 -0.00181
O10 -0.00243 -0.00508 -0.00422
O11 -0.00036 0.00051 -0.00095
O12 -0.00001 0.00061 -0.00346
O13 -0.00217 -0.00018 0.00046
O14 -0.00034 0.00046 0.00208
O15 -0.00098 0.00003 -0.00034
O16 -0.02435 0.01076 -0.01534
O17 -0.00252 -0.00041 -0.00063
O18 0.00739 0.00335 0.00403
O19 0.00018 -0.00005 -0.00215
O20 -0.00044 0.00193 -0.00241
O21 -0.00160 0.00006 -0.00010
O22 0.00219 0.00012 -0.00049
O23 -0.00017 -0.00025 -0.00020
O24 -0.01138 0.01188 -0.00576
O25 -0.00053 0.00101 0.00231
O26 -0.01748 -0.00276 -0.00193
O27 0.00018 0.00019 -0.00012
O28 0.00013 -0.00092 -0.00292
O29 0.06548 0.01275 0.07614
O30 -0.01041 -0.01674 -0.01712
O31 0.00815 -0.00531 0.00224
O32 0.01081 -0.00433 -0.00993
O33 0.00077 -0.00113 0.00602
O34 0.00069 -0.00159 0.00276
O35 0.00387 0.00170 -0.00060
O36 -0.00062 -0.00005 0.00044
O37 -0.00928 -0.01231 0.00900
O38 0.00061 0.00284 -0.00135
O39 0.00037 -0.00080 0.00124
O40 -0.00119 -0.00181 -0.00137
O41 0.00085 0.00013 0.00014
O42 0.00015 -0.00022 0.00361

O30 moved by 0.01500 -0.00002 0.00000; energy -89162.617660
V1 -0.00457 -0.00307 -0.00109
V2 -0.00083 0.00057 0.00047
V3 0.00127 -0.00206 -0.00535
V4 -0.00066 -0.00101 -0.00184
V5 -0.00052 -0.00128 0.00003
V6 0.00016 0.00113 -0.00644
V7 0.00052 -0.00103 0.00524
V8 0.01766 -0.00049 0.00761
V9 0.02040 -0.00522 -0.00412
V10 0.00195 0.00398 -0.00032
V11 -0.01295 -0.00506 -0.00467
V12 -0.01676 -0.00355 0.00158
Sn1 0.00298 0.00191 0.00443
Sn2 -0.00797 -0.00458 0.00298
Nb1 0.00050 0.00415 0.00160
Nb2 0.03412 -0.00774 0.03183
Nb3 0.00123 0.00168 -0.00347
Nb4 -0.00049 0.00173 -0.00065
O1 0.01361 -0.00396 0.01578
O2 0.00049 0.00070 -0.00171
O3 -0.00078 0.00680 0.00438
O4 -0.00084 0.00269 0.01262
O5 0.00229 -0.00017 -0.00057
O6 0.00014 -0.00004 -0.00059
O7 0.00121 0.00005 0.00004
O8 0.00218 0.00044 -0.00026
O9 -0.00430 -0.00504 -0.00281
O10 -0.00007 -0.00117 0.00116
O11 -0.00002 0.00061 0.00063
O12 0.00029 0.00057 0.00014
O13 0.00010 -0.00156 -0.00021
O14 0.00035 -0.00110 -0.00195
O15 0.00067 0.00010 -0.00022
O16 0.00142 -0.00051 0.00468
O17 0.00042 0.00075 0.00014
O18 0.00198 -0.00369 -0.01287
O19 -0.00033 0.00032 -0.00009
O20 0.00006 0.00036 -0.00014
O21 0.00059 -0.00017 0.00076
O22 0.00023 0.00013 0.00040
O23 -0.00035 -0.00144 -0.00004
O24 -0.00088 -0.01103 -0.00091
O25 0.00077 0.00033 0.00254
O26 0.02308 -0.00229 -0.01155
O27 -0.00080 -0.00028 -0.00014
O28 -0.00062 0.00060 0.00236
O29 0.00731 0.00598 0.00805
O30 -0.11010 0.03111 -0.04645
O31 0.02235 -0.00133 0.01185
O32 0.00477 -0.00066 -0.00374
O33 -0.00783 0.00482 -0.00308
O34 0.00342 -0.00650 0.00903
O35 -0.00234 -0.00067 -0.00049
O36 -0.00547 0.00993 -0.00405
O37 0.00078 0.00029 -0.00040
O38 0.00093 0.00097 -0.00040
O39 0.00077 -0.00587 -0.00096
O40 0.00853 0.00014 -0.00983
O41 0.00014 0.00029 0.00042
O42 -0.00018 -0.00052 0.00066

O30 moved by -0.01500 0.00002 0.00000; energy -89162.617660
V1 0.00316 0.00014 0.00002
V2 0.00035 0.00034 -0.00107
V3 -0.00198 0.00307 0.00688
V4 0.00114 -0.00030 0.00123
V5 -0.00116 0.00108 0.00141
V6 -0.00121 -0.00207 0.00631
V7 -0.00021 0.00091 -0.00242
V8 -0.01676 0.00125 -0.00857
V9 -0.01970 0.00663 0.00377
V10 -0.00359 -0.00532 -0.00133
V11 0.01305 0.00591 0.00401
V12 0.01583 0.00309 -0.00177
Sn1 -0.00228 -0.00288 -0.00490
Sn2 0.00867 0.00526 -0.00270
Nb1 0.00032 -0.00416 -0.00158
Nb2 -0.03359 0.00853 -0.02900
Nb3 -0.00006 -0.00178 0.00266
Nb4 0.00088 -0.00160 0.00076
O1 -0.01388 0.00465 -0.01643
O2 -0.00061 -0.00037 0.00042
O3 0.00157 -0.00742 -0.00459
O4 0.00139 -0.00335 -0.01429
O5 -0.00164 -0.00049 0.00023
O6 -0.00047 0.00069 -0.00083
O7 -0.00036 0.00050 0.00014
O8 -0.00067 0.00009 0.00016
O9 0.00411 0.00608 0.00263
O10 0.00104 0.00338 -0.00154
O11 -0.00041 -0.00005 -0.00006
O12 -0.00068 -0.00088 -0.00059
O13 -0.00167 0.00149 0.00044
O14 -0.00057 0.00058 0.00177
O15 -0.00025 0.00017 0.00033
O16 -0.00121 -0.00031 -0.00394
O17 -0.00107 -0.00114 -0.00026
O18 -0.00234 0.00448 0.01330
O19 0.00132 -0.00109 -0.00045
O20 -0.00005 0.00039 -0.00064
O21 -0.00160 0.00045 -0.00064
O22 0.00128 -0.00056 -0.00078
O23 -0.00005 0.00113 -0.00041
O24 0.00151 0.01003 0.00131
O25 -0.00146 0.00065 -0.00085
O26 -0.02488 0.00192 0.01141
O27 0.00040 0.00023 0.00043
O28 0.00033 -0.00067 -0.00280
O29 -0.00696 -0.00552 -0.00797
O30 0.10971 -0.03200 0.04485
O31 -0.02258 0.00112 -0.01094
O32 -0.00455 0.00098 0.00413
O33 0.00798 -0.00534 0.00302
O34 -0.00344 0.00697 -0.00791
O35 0.00456 -0.00033 0.00009
O36 0.00495 -0.00955 0.00381
O37 -0.00177 -0.00163 0.00057
O38 -0.00076 0.00001 -0.00009
O39 -0.00137 0.00639 0.00200
O40 -0.00842 -0.00073 0.00919
O41 0.00092 0.00012 -0.00029
O42 -0.00021 0.00084 0.00237

O30 moved by 0.00253 0.01479 -0.00001; energy -89162.617236
V1 -0.00399 -0.00291 -0.00313
V2 0.00002 -0.00230 -0.00061
V3 -0.00148 0.00311 0.00920
V4 0.00011 0.00241 0.00149
V5 -0.00076 0.00137 0.00472
V6 -0.00154 -0.00475 0.01650
V7 -0.00011 0.00070 -0.00194
V8 -0.00041 0.01206 -0.01545
V9 -0.00143 0.04948 -0.01332
V10 -0.01168 -0.02400 -0.00300
V11 -0.00864 0.00823 -0.00083
V12 0.00611 0.00724 0.00192
Sn1 0.00216 -0.00078 -0.00847
Sn2 -0.00888 0.00500 0.00186
Nb1 0.00177 -0.01294 -0.00290
Nb2 -0.00196 0.02889 -0.02251
Nb3 0.00098 -0.01050 0.00900
Nb4 0.00051 -0.00218 0.00440
O1 -0.01582 -0.00020 -0.00302
O2 0.00042 -0.00161 -0.00028
O3 0.00521 0.00149 0.01198
O4 0.00349 -0.00422 -0.02270
O5 0.00196 -0.00414 0.00326
O6 -0.00047 0.00294 -0.00061
O7 -0.00113 0.00109 -0.00014
O8 0.00071 0.00064 0.00090
O9 0.00048 0.01843 -0.01750
O10 0.00184 0.00713 -0.00275
O11 -0.00131 0.00289 -0.00094
O12 -0.00168 -0.00186 -0.00078
O13 -0.00017 0.00354 0.00075
O14 -0.00086 0.00176 0.00343
O15 0.00043 0.00015 0.00010
O16 0.00079 -0.00227 0.00066
O17 -0.00047 -0.00150 -0.00053
O18 -0.00118 0.00596 0.01396
O19 0.00112 -0.00210 -0.00005
O20 0.00002 0.00029 -0.00181
O21 -0.00273 0.00073 -0.00147
O22 0.00034 -0.00087 -0.00121
O23 0.00026 0.00298 -0.00116
O24 -0.00110 0.02923 0.00347
O25 0.00008 -0.00020 -0.00256
O26 -0.00253 -0.00688 -0.00073
O27 0.00155 0.00221 0.00084
O28 0.00092 -0.00160 -0.00721
O29 0.01773 0.00660 0.01357
O30 0.01173 -0.16958 0.07176
O31 -0.01147 -0.00705 -0.00295
O32 0.00159 -0.00087 -0.00049
O33 0.00243 -0.00992 -0.01109
O34 -0.00987 0.02131 -0.01934
O35 0.00616 0.00134 0.00090
O36 0.02496 0.03244 -0.00707
O37 0.00037 0.00420 -0.00128
O38 0.00020 0.00228 -0.00087
O39 -0.00594 0.01019 0.00523
O40 -0.00110 -0.00600 0.00189
O41 0.00121 -0.00007 -0.00094
O42 0.00106 0.00301 -0.00018

O30 moved by -0.00253 -0.01479 0.00001; energy -89162.617220
V1 0.00264 -0.00012 0.00204
V2 -0.00045 0.00333 0.00001
V3 0.00075 -0.00207 -0.00777
V4 0.00038 -0.00377 -0.00211
V5 -0.00093 -0.00163 -0.00331
V6 0.00051 0.00387 -0.01688
V7 0.00046 -0.00078 0.00471
V8 0.00096 -0.01129 0.01496
V9 0.00456 -0.05267 0.01629
V10 0.01008 0.02285 0.00140
V11 0.00850 -0.00715 0.00025
V12 -0.00729 -0.00774 -0.00218
Sn1 -0.00149 -0.00031 0.00806
Sn2 0.00973 -0.00459 -0.00156
Nb1 -0.00105 0.01307 0.00301
Nb2 0.00171 -0.02872 0.02459
Nb3 0.00021 0.01038 -0.00977
Nb4 -0.00010 0.00227 -0.00442
O1 0.01613 0.00062 0.00286
O2 -0.00055 0.00198 -0.00096
O3 -0.00455 -0.00216 -0.01238
O4 -0.00295 0.00368 0.02117
O5 -0.00134 0.00361 -0.00364
O6 0.00012 -0.00227 -0.00090
O7 0.00193 -0.00055 0.00032
O8 0.00080 -0.00008 -0.00101
O9 -0.00062 -0.01724 0.01695
O10 -0.00089 -0.00504 0.00241
O11 0.00086 -0.00231 0.00150
O12 0.00132 0.00157 0.00033
O13 -0.00146 -0.00359 -0.00053
O14 0.00065 -0.00232 -0.00370
O15 -0.00001 0.00011 0.00001
O16 -0.00057 0.00143 0.00007
O17 -0.00019 0.00112 0.00042
O18 0.00089 -0.00511 -0.01360
O19 -0.00012 0.00134 -0.00046
O20 -0.00001 0.00046 0.00107
O21 0.00176 -0.00045 0.00160
O22 0.00118 0.00047 0.00087
O23 -0.00067 -0.00334 0.00076
O24 0.00149 -0.02985 -0.00294
O25 -0.00082 0.00124 0.00425
O26 0.00161 0.00631 0.00008
O27 -0.00192 -0.00225 -0.00057
O28 -0.00122 0.00155 0.00683
O29 -0.01691 -0.00603 -0.01321
O30 -0.01313 0.17462 -0.07665
O31 0.01065 0.00704 0.00341
O32 -0.00142 0.00115 0.00087
O33 -0.00237 0.00958 0.01100
O34 0.01002 -0.02131 0.02087
O35 -0.00386 -0.00238 -0.00130
O36 -0.02644 -0.03295 0.00701
O37 -0.00137 -0.00564 0.00146
O38 -0.00003 -0.00147 0.00045
O39 0.00548 -0.00976 -0.00429
O40 0.00100 0.00552 -0.00223
O41 -0.00015 0.00049 0.00108
O42 -0.00148 -0.00271 0.00335

O30 moved by 0.00291 0.00333 0.01433; energy -89162.616011
V1 -0.01795 -0.01203 -0.00412
V2 0.00110 0.00741 -0.00182
V3 0.00088 -0.01051 -0.02683
V4 0.00192 0.00065 -0.01095
V5 -0.00549 0.00092 -0.02234
V6 0.00103 0.00517 -0.02025
V7 -0.00243 0.00483 -0.02443
V8 0.00929 -0.02948 -0.03173
V9 -0.00975 0.02950 0.03103
V10 -0.00343 -0.00168 0.01122
V11 -0.01525 -0.00560 0.00321
V12 -0.01981 -0.00478 0.00520
Sn1 0.00935 -0.01181 0.00175
Sn2 0.00511 0.00524 0.01030
Nb1 -0.00101 0.00066 0.01508
Nb2 0.02823 -0.02848 0.18720
Nb3 -0.00210 0.02346 -0.02201
Nb4 0.00130 0.00079 -0.00930
O1 0.06297 -0.00673 0.00565
O2 0.00352 -0.00200 0.01191
O3 0.01426 0.03463 0.02033
O4 -0.00679 0.01306 0.04473
O5 0.00029 0.00709 -0.00919
O6 0.00072 0.00231 -0.01042
O7 0.00369 -0.00095 0.00092
O8 0.00354 0.00213 0.00013
O9 -0.01504 -0.04952 0.01379
O10 -0.00067 -0.00474 0.00453
O11 0.00236 -0.00222 0.01038
O12 0.00768 0.00446 0.00460
O13 -0.00202 -0.00128 -0.00172
O14 0.00122 -0.00377 -0.01085
O15 -0.00141 0.00050 0.00282
O16 -0.00033 -0.00040 0.01382
O17 -0.00237 -0.00087 0.00385
O18 -0.00355 0.01440 0.04439
O19 -0.00168 0.00242 0.00755
O20 0.00013 -0.00175 0.00780
O21 -0.00127 0.00011 0.00265
O22 0.00305 -0.00147 0.00321
O23 -0.00019 -0.00184 0.00415
O24 0.00027 0.01443 -0.00780
O25 -0.00024 -0.00096 0.00715
O26 -0.01818 -0.00153 -0.00084
O27 -0.00342 -0.00187 -0.00025
O28 -0.00204 0.00254 0.01425
O29 0.02829 0.01219 0.01458
O30 -0.05596 0.04207 -0.34135
O31 0.01809 -0.00080 0.00371
O32 0.00561 -0.00355 -0.01415
O33 0.00172 -0.01752 0.05511
O34 0.00918 -0.01706 0.01120
O35 0.00260 -0.00181 -0.00288
O36 -0.01516 -0.00977 -0.00656
O37 0.00176 0.00752 -0.00527
O38 -0.00032 -0.00802 0.00334
O39 0.00053 0.00088 -0.01545
O40 -0.02192 0.00592 0.01172
O41 0.00083 -0.00100 0.00245
O42 -0.00076 0.00052 0.00481

O30 moved by -0.00291 -0.00333 -0.01433; energy -89162.615944
V1 0.01681 0.00919 0.00291
V2 -0.00155 -0.00650 0.00114
V3 -0.00168 0.01165 0.02869
V4 -0.00145 -0.00194 0.01050
V5 0.00375 -0.00103 0.02363
V6 -0.00215 -0.00616 0.02036
V7 0.00279 -0.00499 0.02721
V8 -0.00968 0.03159 0.03225
V9 0.01106 -0.02938 -0.02959
V10 0.00179 0.00034 -0.01302
V11 0.01531 0.00673 -0.00371
V12 0.01936 0.00450 -0.00565
Sn1 -0.00876 0.01080 -0.00251
Sn2 -0.00461 -0.00468 -0.00996
Nb1 0.00189 -0.00084 -0.01506
Nb2 -0.03128 0.03526 -0.20455
Nb3 0.00329 -0.02389 0.02145
Nb4 -0.00090 -0.00069 0.00966
O1 -0.06461 0.00740 -0.00576
O2 -0.00367 0.00232 -0.01318
O3 -0.01383 -0.03608 -0.02086
O4 0.00749 -0.01394 -0.04729
O5 0.00036 -0.00782 0.00904
O6 -0.00105 -0.00169 0.00922
O7 -0.00291 0.00150 -0.00073
O8 -0.00210 -0.00161 -0.00022
O9 0.01534 0.05155 -0.01395
O10 0.00166 0.00706 -0.00499
O11 -0.00281 0.00276 -0.00975
O12 -0.00810 -0.00478 -0.00510
O13 0.00046 0.00124 0.00195
O14 -0.00147 0.00331 0.01082
O15 0.00182 -0.00022 -0.00274
O16 0.00055 -0.00047 -0.01329
O17 0.00166 0.00045 -0.00399
O18 0.00326 -0.01356 -0.04335
O19 0.00272 -0.00323 -0.00811
O20 -0.00011 0.00248 -0.00863
O21 0.00030 0.00018 -0.00257
O22 -0.00145 0.00102 -0.00351
O23 -0.00019 0.00166 -0.00465
O24 0.00036 -0.01579 0.00807
O25 -0.00047 0.00195 -0.00562
O26 0.01715 0.00085 0.00007
O27 0.00310 0.00186 0.00056
O28 0.00177 -0.00265 -0.01486
O29 -0.02739 -0.01138 -0.01422
O30 0.05991 -0.04894 0.35607
O31 -0.01903 0.00066 -0.00329
O32 -0.00565 0.00390 0.01486
O33 -0.00161 0.01630 -0.05356
O34 -0.00922 0.01762 -0.01029
O35 -0.00041 0.00084 0.00250
O36 0.01493 0.01067 0.00600
O37 -0.00274 -0.00881 0.00541
O38 0.00048 0.00898 -0.00381
O39 -0.00128 -0.00006 0.01653
O40 0.02219 -0.00663 -0.01217
O41 0.00017 0.00135 -0.00239
O42 0.00039 -0.00021 -0.00200

O31 moved by 0.01500 -0.00002 0.00000; energy -89162.616516
V1 -0.00543 0.00417 0.00167
V2 -0.00092 -0.00079 -0.00238
V3 0.00213 -0.00358 -0.00233
V4 0.00162 -0.00230 -0.00865
V5 -0.00143 -0.00099 0.00723
V6 0.00081 -0.00465 0.01024
V7 -0.00068 -0.00029 0.00105
V8 -0.02400 0.00778 -0.00574
V9 -0.01814 -0.00778 -0.00366
V10 -0.00839 -0.01162 0.00064
V11 0.04045 -0.00015 0.00352
V12 0.00030 -0.00490 0.00690
Sn1 0.00160 0.00102 -0.00724
Sn2 0.10272 -0.03744 -0.01557
Nb1 0.00827 -0.01369 0.00345
Nb2 -0.00438 0.00477 -0.01365
Nb3 -0.00076 0.00072 -0.00159
Nb4 -0.00236 0.00879 -0.00073
O1 0.00660 0.00008 0.00065
O2 0.00039 -0.00005 -0.00209
O3 0.00250 0.00026 0.00180
O4 -0.00003 0.00084 0.00216
O5 0.00601 -0.00250 -0.01835
O6 0.00075 0.00057 0.00065
O7 0.00194 0.00029 0.00032
O8 -0.00081 -0.00013 0.00041
O9 -0.00051 -0.00157 0.00092
O10 0.00109 0.00501 -0.00125
O11 0.00095 -0.00079 -0.00132
O12 -0.00023 -0.00081 -0.00035
O13 0.00149 -0.00564 -0.00206
O14 -0.00101 0.00102 0.00134
O15 0.00002 0.00056 0.00057
O16 -0.00118 0.00617 0.01243
O17 0.00263 0.00006 0.00005
O18 0.00015 0.00042 0.00099
O19 -0.00046 0.00042 0.00125
O20 0.00001 -0.00110 0.00223
O21 -0.00446 0.00038 -0.00045
O22 -0.00145 -0.00053 -0.00165
O23 -0.00038 -0.00070 0.00054
O24 0.00264 0.00313 -0.00158
O25 0.01283 -0.01122 0.02000
O26 0.05432 0.02808 0.00389
O27 -0.00052 0.00090 0.00126
O28 0.00023 -0.00037 -0.00146
O29 -0.00353 -0.01312 -0.00498
O30 0.02226 -0.01519 0.01815
O31 -0.26314 0.02409 0.01529
O32 -0.00107 0.00468 -0.01053
O33 0.02478 -0.01648 -0.01159
O34 -0.00058 0.01785 -0.01036
O35 0.00290 0.00195 -0.00076
O36 0.04049 0.01037 0.00512
O37 0.00287 0.00712 -0.00295
O38 0.00065 0.00295 -0.00141
O39 -0.00159 0.01499 0.01231
O40 -0.00344 -0.00151 0.00047
O41 0.00334 0.00046 -0.00019
O42 0.00119 -0.00003 -0.00266

O31 moved by -0.01500 0.00002 0.00000; energy -89162.616562
V1 0.00419 -0.00715 -0.00275
V2 0.00051 0.00180 0.00174
V3 -0.00297 0.00483 0.00418
V4 -0.00097 0.00078 0.00823
V5 -0.00042 0.00081 -0.00586
V6 -0.00190 0.00378 -0.01060
V7 0.00105 0.00020 0.00169
V8 0.02470 -0.00766 0.00444
V9 0.01647 0.00723 0.00324
V10 0.00683 0.01048 -0.00232
V11 -0.03980 0.00219 -0.00444
V12 -0.00117 0.00434 -0.00743
Sn1 -0.00099 -0.00205 0.00687
Sn2 -0.09106 0.03212 0.01345
Nb1 -0.00761 0.01429 -0.00367
Nb2 0.00411 -0.00362 0.01546
Nb3 0.00198 -0.00094 0.00091
Nb4 0.00278 -0.00870 0.00076
O1 -0.00702 0.00048 -0.00090
O2 -0.00053 0.00041 0.00081
O3 -0.00180 -0.00102 -0.00209
O4 0.00068 -0.00163 -0.00422
O5 -0.00550 0.00194 0.01785
O6 -0.00111 0.00006 -0.00209
O7 -0.00119 0.00026 -0.00014
O8 0.00229 0.00065 -0.00051
O9 0.00042 0.00290 -0.00126
O10 -0.00013 -0.00290 0.00086
O11 -0.00143 0.00138 0.00188
O12 -0.00012 0.00049 -0.00010
O13 -0.00324 0.00550 0.00230
O14 0.00078 -0.00155 -0.00144
O15 0.00037 -0.00031 -0.00048
O16 0.00114 -0.00706 -0.01233
O17 -0.00337 -0.00046 -0.00018
O18 -0.00047 0.00040 -0.00052
O19 0.00147 -0.00121 -0.00184
O20 -0.00002 0.00188 -0.00300
O21 0.00352 -0.00011 0.00057
O22 0.00311 0.00012 0.00116
O23 -0.00003 0.00036 -0.00096
O24 -0.00207 -0.00410 0.00197
O25 -0.01349 0.01211 -0.01800
O26 -0.05447 -0.02778 -0.00442
O27 0.00016 -0.00096 -0.00099
O28 -0.00053 0.00032 0.00103
O29 0.00426 0.01376 0.00505
O30 -0.02267 0.01486 -0.01861
O31 0.25569 -0.01723 -0.01192
O32 0.00095 -0.00451 0.01155
O33 -0.02532 0.01630 0.01225
O34 0.00074 -0.01789 0.01181
O35 -0.00061 -0.00301 0.00037
O36 -0.04226 -0.01009 -0.00558
O37 -0.00431 -0.00947 0.00358
O38 -0.00049 -0.00213 0.00100
O39 0.00119 -0.01472 -0.01153
O40 0.00362 0.00095 -0.00093
O41 -0.00230 -0.00005 0.00034
O42 -0.00161 0.00033 0.00574

O31 moved by 0.00253 0.01479 -0.00001; energy -89162.616787
V1 -0.00055 -0.00164 -0.00420
V2 -0.00174 -0.00348 0.00058
V3 0.00373 -0.00907 -0.00980
V4 -0.00615 0.01753 -0.00221
V5 -0.00187 0.00418 0.00312
V6 -0.00125 -0.01155 0.01641
V7 -0.00291 -0.00133 -0.00144
V8 0.00814 0.00912 -0.00014
V9 -0.03629 0.01062 -0.00286
V10 0.00018 -0.01678 -0.00058
V11 -0.00999 0.04856 0.02679
V12 -0.00577 0.01362 0.01319
Sn1 0.00025 0.00281 -0.00946
Sn2 -0.01410 0.03423 0.00595
Nb1 -0.00222 -0.04684 0.01426
Nb2 -0.00143 0.00367 -0.00416
Nb3 -0.00063 -0.00206 0.00049
Nb4 0.00143 -0.00649 0.00662
O1 0.00374 -0.00058 0.00007
O2 0.00085 -0.00154 0.00045
O3 0.00038 -0.00219 0.00124
O4 -0.00005 0.00144 0.00282
O5 -0.00165 -0.00636 0.01243
O6 -0.00025 0.00151 0.00042
O7 0.00212 0.00058 0.00016
O8 0.00089 0.00112 0.00115
O9 -0.00020 0.00149 -0.00055
O10 0.00225 0.01102 -0.00158
O11 -0.00029 0.00055 0.00015
O12 -0.00128 -0.00129 0.00092
O13 0.00295 0.01997 0.00382
O14 0.00012 0.00168 -0.00081
O15 0.00298 0.00081 0.00160
O16 0.01055 0.00258 0.04065
O17 0.00173 -0.00198 0.00002
O18 -0.00143 0.00019 0.00223
O19 0.00095 -0.00199 0.00218
O20 0.00050 -0.00152 -0.00159
O21 -0.00257 0.00177 -0.00081
O22 0.00109 -0.00265 -0.00410
O23 0.00065 0.00426 -0.00223
O24 0.00202 0.00848 -0.00356
O25 -0.00790 -0.00013 -0.01428
O26 0.02746 0.00224 -0.00144
O27 -0.00035 0.00150 0.00147
O28 0.00036 -0.00034 -0.00293
O29 -0.02959 0.02288 0.00480
O30 0.00283 -0.00984 0.00435
O31 -0.02462 -0.22698 -0.03145
O32 0.01083 0.01072 -0.04122
O33 0.00752 -0.01372 -0.00512
O34 0.00782 0.03095 -0.01497
O35 0.00015 0.00354 -0.00135
O36 0.02642 0.01020 0.00447
O37 0.02268 0.05710 -0.02460
O38 0.00089 0.00530 -0.00215
O39 0.00360 0.02571 0.01769
O40 -0.00330 -0.00374 0.00011
O41 0.00056 -0.00015 -0.00106
O42 -0.00021 0.00230 0.00001

O31 moved by -0.00253 -0.01479 0.00001; energy -89162.616839
V1 -0.00068 -0.00148 0.00295
V2 0.00130 0.00443 -0.00109
V3 -0.00439 0.01006 0.01115
V4 0.00648 -0.01841 0.00175
V5 0.00012 -0.00430 -0.00161
V6 0.00012 0.01053 -0.01674
V7 0.00320 0.00120 0.00420
V8 -0.00662 -0.00806 -0.00106
V9 0.03489 -0.01004 0.00259
V10 -0.00169 0.01534 -0.00108
V11 0.01184 -0.03789 -0.02485
V12 0.00470 -0.01377 -0.01364
Sn1 0.00035 -0.00385 0.00896
Sn2 0.01653 -0.03384 -0.00596
Nb1 0.00285 0.04635 -0.01386
Nb2 0.00108 -0.00231 0.00537
Nb3 0.00184 0.00184 -0.00123
Nb4 -0.00101 0.00629 -0.00639
O1 -0.00394 0.00110 -0.00027
O2 -0.00098 0.00186 -0.00165
O3 0.00028 0.00146 -0.00146
O4 0.00067 -0.00215 -0.00464
O5 0.00211 0.00577 -0.01212
O6 -0.00010 -0.00083 -0.00187
O7 -0.00131 -0.00003 0.00001
O8 0.00067 -0.00054 -0.00125
O9 0.00008 -0.00029 0.00027
O10 -0.00128 -0.00880 0.00123
O11 -0.00017 0.00006 0.00043
O12 0.00083 0.00093 -0.00137
O13 -0.00434 -0.01987 -0.00358
O14 -0.00030 -0.00224 0.00045
O15 -0.00247 -0.00055 -0.00147
O16 -0.01004 -0.00366 -0.03893
O17 -0.00235 0.00154 -0.00015
O18 0.00108 0.00051 -0.00189
O19 0.00008 0.00116 -0.00267
O20 -0.00048 0.00225 0.00078
O21 0.00169 -0.00147 0.00093
O22 0.00046 0.00222 0.00364
O23 -0.00103 -0.00448 0.00174
O24 -0.00147 -0.00952 0.00396
O25 0.00690 0.00143 0.01538
O26 -0.02854 -0.00321 0.00076
O27 -0.00003 -0.00155 -0.00121
O28 -0.00067 0.00030 0.00252
O29 0.02866 -0.02164 -0.00459
O30 -0.00235 0.00888 -0.00398
O31 0.02283 0.21716 0.03001
O32 -0.01060 -0.01023 0.04099
O33 -0.00715 0.01296 0.00524
O34 -0.00806 -0.03114 0.01646
O35 0.00196 -0.00451 0.00094
O36 -0.02702 -0.00988 -0.00484
O37 -0.02308 -0.05720 0.02435
O38 -0.00073 -0.00445 0.00172
O39 -0.00434 -0.02523 -0.01707
O40 0.00341 0.00315 -0.00052
O41 0.00043 0.00059 0.00118
O42 -0.00021 -0.00192 0.00308

O31 moved by 0.00291 0.00333 0.01433; energy -89162.617474
V1 0.00151 -0.00621 -0.00779
V2 0.00106 0.00240 -0.00329
V3 0.00219 -0.00672 -0.01046
V4 -0.00541 0.00703 -0.01130
V5 0.00194 0.00045 -0.00154
V6 -0.00028 -0.00277 0.00349
V7 -0.00235 -0.00042 -0.00343
V8 0.00322 0.00356 0.00495
V9 -0.01606 0.00160 0.01597
V10 -0.00196 -0.00955 0.00267
V11 -0.00259 0.01072 0.03669
V12 -0.00040 0.00559 -0.00699
Sn1 -0.00086 -0.00109 -0.00925
Sn2 -0.00474 0.01309 0.01741
Nb1 0.00083 -0.02547 0.01466
Nb2 -0.00165 0.00471 -0.00847
Nb3 0.00000 0.00030 -0.00380
Nb4 -0.00032 0.00420 -0.00040
O1 -0.00041 -0.00067 0.00074
O2 0.00047 -0.00108 0.00488
O3 0.00047 -0.00046 0.00173
O4 -0.00009 0.00203 0.00544
O5 -0.00840 0.00105 0.01570
O6 -0.00039 0.00185 -0.00102
O7 0.00020 0.00027 0.00062
O8 0.00118 0.00143 0.00156
O9 -0.00040 -0.00191 0.00114
O10 0.00093 0.00480 -0.00015
O11 -0.00092 0.00078 0.00444
O12 -0.00042 0.00053 0.00099
O13 0.00096 0.00798 -0.00038
O14 -0.00015 0.00000 -0.00180
O15 0.00296 0.00071 0.00160
O16 0.00956 0.01641 0.03344
O17 0.00228 0.00044 0.00119
O18 -0.00063 0.00012 0.00015
O19 0.00038 -0.00041 0.00375
O20 0.00057 -0.00244 0.00407
O21 -0.00209 0.00040 0.00010
O22 -0.00285 -0.00166 0.00502
O23 -0.00029 -0.00040 0.00059
O24 0.00150 0.00458 -0.00273
O25 0.00951 -0.00817 0.00654
O26 0.01433 0.00293 -0.00532
O27 0.00023 0.00102 0.00155
O28 -0.00020 0.00047 0.00194
O29 -0.01477 0.00939 -0.00157
O30 0.01496 -0.00976 0.00631
O31 -0.03297 -0.07996 -0.11604
O32 -0.00486 -0.01151 0.00720
O33 -0.00188 -0.00471 -0.00423
O34 -0.00060 0.00690 -0.00733
O35 0.00145 0.00186 -0.00178
O36 0.01593 0.00601 0.00169
O37 0.01344 0.03133 -0.01333
O38 -0.00076 -0.00396 0.00205
O39 0.00498 0.02386 0.01182
O40 0.00131 -0.00070 0.00188
O41 0.00112 -0.00090 0.00008
O42 0.00026 0.00017 -0.00171

O31 moved by -0.00291 -0.00333 -0.01433; energy -89162.617474
V1 -0.00282 0.00327 0.00668
V2 -0.00150 -0.00143 0.00267
V3 -0.00289 0.00774 0.01200
V4 0.00581 -0.00816 0.01073
V5 -0.00368 -0.00063 0.00312
V6 -0.00080 0.00177 -0.00362
V7 0.00264 0.00029 0.00627
V8 -0.00218 -0.00292 -0.00623
V9 0.01645 -0.00051 -0.01583
V10 0.00039 0.00821 -0.00437
V11 0.00277 -0.00789 -0.03738
V12 -0.00059 -0.00602 0.00655
Sn1 0.00149 0.00011 0.00879
Sn2 0.00501 -0.01225 -0.01687
Nb1 -0.00013 0.02551 -0.01469
Nb2 0.00135 -0.00347 0.00991
Nb3 0.00121 -0.00051 0.00309
Nb4 0.00074 -0.00414 0.00055
O1 0.00015 0.00122 -0.00096
O2 -0.00061 0.00143 -0.00614
O3 0.00025 -0.00028 -0.00197
O4 0.00072 -0.00275 -0.00735
O5 0.00924 -0.00172 -0.01611
O6 0.00004 -0.00122 -0.00037
O7 0.00059 0.00028 -0.00044
O8 0.00030 -0.00091 -0.00166
O9 0.00030 0.00319 -0.00145
O10 0.00005 -0.00253 -0.00026
O11 0.00046 -0.00020 -0.00388
O12 -0.00001 -0.00088 -0.00144
O13 -0.00248 -0.00796 0.00063
O14 -0.00006 -0.00052 0.00164
O15 -0.00247 -0.00044 -0.00149
O16 -0.00904 -0.01666 -0.03188
O17 -0.00290 -0.00084 -0.00134
O18 0.00033 0.00059 0.00015
O19 0.00063 -0.00040 -0.00429
O20 -0.00056 0.00317 -0.00484
O21 0.00112 -0.00011 0.00000
O22 0.00438 0.00119 -0.00533
O23 -0.00010 0.00012 -0.00105
O24 -0.00093 -0.00564 0.00315
O25 -0.01010 0.00907 -0.00496
O26 -0.01560 -0.00359 0.00466
O27 -0.00061 -0.00107 -0.00128
O28 -0.00009 -0.00053 -0.00242
O29 0.01501 -0.00892 0.00151
O30 -0.01498 0.00907 -0.00615
O31 0.03279 0.07765 0.11585
O32 0.00500 0.01187 -0.00654
O33 0.00212 0.00412 0.00432
O34 0.00067 -0.00643 0.00850
O35 0.00073 -0.00287 0.00140
O36 -0.01655 -0.00557 -0.00205
O37 -0.01428 -0.03255 0.01353
O38 0.00092 0.00484 -0.00249
O39 -0.00572 -0.02377 -0.01104
O40 -0.00120 0.00013 -0.00234
O41 -0.00007 0.00130 0.00005
O42 -0.00066 0.00015 0.00473

O32 moved by 0.01500 -0.00002 0.00000; energy -89162.617545
V1 -0.00180 0.00273 0.00183
V2 -0.00134 -0.00255 -0.00033
V3 -0.00098 0.00315 0.00450
V4 0.00207 -0.00319 0.00151
V5 -0.00137 -0.00003 0.00167
V6 -0.00042 -0.00075 0.00083
V7 0.00148 -0.00070 0.00576
V8 -0.00647 -0.00231 -0.00142
V9 -0.00344 -0.00141 -0.00051
V10 -0.00373 0.00008 -0.00128
V11 0.01903 -0.00248 0.01935
V12 0.07291 -0.06259 -0.12567
Sn1 -0.00026 -0.00085 0.00034
Sn2 0.00283 0.00055 -0.00426
Nb1 0.00202 0.00370 -0.00070
Nb2 -0.02167 0.00122 -0.00339
Nb3 -0.00057 0.00197 -0.00221
Nb4 0.00014 -0.00058 0.00176
O1 0.03638 -0.00711 -0.01724
O2 0.00172 -0.00226 -0.00643
O3 0.00111 -0.00190 -0.00029
O4 0.00103 -0.00135 -0.00391
O5 0.00348 -0.01334 -0.00170
O6 0.00024 -0.00064 0.00054
O7 0.00128 0.00018 0.00017
O8 -0.00087 -0.00021 -0.00034
O9 0.00761 0.00000 0.00456
O10 0.00046 0.00124 -0.00057
O11 0.00054 -0.00081 -0.00071
O12 0.00005 -0.00053 -0.00084
O13 -0.00122 -0.00078 0.00038
O14 -0.00050 0.00193 0.00112
O15 -0.00123 0.00008 -0.00055
O16 -0.00271 0.00259 -0.00706
O17 -0.00118 -0.00075 -0.00058
O18 0.00028 0.00039 -0.00029
O19 0.00080 -0.00037 -0.00035
O20 -0.00023 0.00135 -0.00205
O21 -0.00074 0.00021 -0.00013
O22 0.00137 -0.00005 -0.00063
O23 0.00011 0.00094 -0.00105
O24 0.00105 0.00044 0.00020
O25 -0.00090 0.00095 0.00021
O26 0.01069 -0.00287 0.00999
O27 -0.00082 -0.00058 0.00028
O28 -0.00014 0.00000 -0.00040
O29 0.00423 -0.00034 -0.01162
O30 0.00466 0.00027 0.00492
O31 -0.00136 0.01101 -0.00726
O32 -0.12486 0.05734 0.12116
O33 0.00094 -0.00056 0.00029
O34 0.00019 0.00083 0.00006
O35 0.00370 -0.00252 -0.00072
O36 0.00121 0.00035 0.00036
O37 -0.00277 0.00060 0.00554
O38 -0.00089 0.00800 -0.00249
O39 -0.00021 0.00003 0.00136
O40 -0.00153 0.01204 0.01765
O41 0.00065 0.00026 -0.00009
O42 -0.00003 -0.00004 0.00072

O32 moved by -0.01500 0.00002 0.00000; energy -89162.617534
V1 0.00050 -0.00571 -0.00287
V2 0.00096 0.00361 -0.00029
V3 0.00017 -0.00204 -0.00277
V4 -0.00161 0.00184 -0.00208
V5 -0.00039 -0.00021 -0.00014
V6 -0.00063 -0.00019 -0.00098
V7 -0.00118 0.00060 -0.00306
V8 0.00743 0.00284 0.00016
V9 0.00439 0.00276 0.00047
V10 0.00212 -0.00145 -0.00041
V11 -0.01923 0.00349 -0.02039
V12 -0.07624 0.06221 0.12548
Sn1 0.00090 -0.00013 -0.00081
Sn2 -0.00207 -0.00002 0.00456
Nb1 -0.00127 -0.00369 0.00079
Nb2 0.02138 0.00011 0.00491
Nb3 0.00178 -0.00225 0.00154
Nb4 0.00026 0.00071 -0.00168
O1 -0.03591 0.00747 0.01638
O2 -0.00187 0.00270 0.00531
O3 -0.00042 0.00115 0.00004
O4 -0.00038 0.00056 0.00187
O5 -0.00286 0.01260 0.00132
O6 -0.00059 0.00128 -0.00195
O7 -0.00052 0.00037 0.00000
O8 0.00235 0.00070 0.00025
O9 -0.00788 0.00142 -0.00504
O10 0.00051 0.00097 0.00018
O11 -0.00103 0.00141 0.00126
O12 -0.00043 0.00023 0.00042
O13 -0.00035 0.00074 -0.00016
O14 0.00028 -0.00244 -0.00131
O15 0.00171 0.00017 0.00065
O16 0.00291 -0.00338 0.00767
O17 0.00052 0.00038 0.00045
O18 -0.00059 0.00033 0.00059
O19 0.00020 -0.00041 -0.00021
O20 0.00023 -0.00060 0.00128
O21 -0.00023 0.00007 0.00024
O22 0.00021 -0.00037 0.00018
O23 -0.00052 -0.00127 0.00062
O24 -0.00047 -0.00147 0.00020
O25 0.00020 0.00004 0.00144
O26 -0.01154 0.00221 -0.01027
O27 0.00047 0.00055 0.00000
O28 -0.00015 -0.00007 -0.00009
O29 -0.00377 0.00077 0.01193
O30 -0.00467 -0.00120 -0.00464
O31 0.00065 -0.01105 0.00773
O32 0.12691 -0.05672 -0.12021
O33 -0.00080 -0.00001 -0.00017
O34 -0.00017 -0.00045 0.00109
O35 -0.00150 0.00154 0.00033
O36 -0.00176 0.00018 -0.00063
O37 0.00173 -0.00191 -0.00536
O38 0.00099 -0.00722 0.00218
O39 -0.00037 0.00054 -0.00031
O40 0.00160 -0.01282 -0.01829
O41 0.00040 0.00014 0.00023
O42 -0.00037 0.00037 0.00232

O32 moved by 0.00253 0.01479 -0.00001; energy -89162.617161
V1 0.00231 -0.00878 -0.00536
V2 0.00200 0.00361 0.00613
V3 -0.00062 -0.00052 -0.00442
V4 -0.00067 0.00071 -0.00284
V5 -0.00088 -0.00020 -0.00130
V6 -0.00024 -0.00084 -0.00172
V7 -0.00088 0.00133 -0.00585
V8 0.00118 0.00213 -0.00144
V9 -0.00019 0.00046 0.00161
V10 0.00241 -0.00342 0.00029
V11 -0.00014 0.01505 -0.02677
V12 -0.04667 0.12693 0.16365
Sn1 -0.00241 -0.00890 -0.00016
Sn2 0.00150 0.00023 0.00712
Nb1 -0.00074 -0.01288 0.00513
Nb2 -0.00267 0.00701 0.00407
Nb3 0.00106 -0.00199 0.00165
Nb4 0.00013 0.00070 -0.00211
O1 -0.00142 -0.00643 -0.00603
O2 -0.00156 0.00305 0.00737
O3 0.00048 -0.00021 -0.00010
O4 0.00055 0.00008 0.00147
O5 -0.01266 0.02220 0.00466
O6 -0.00081 0.00226 -0.00344
O7 -0.00031 -0.00006 0.00002
O8 0.00221 0.00311 0.00003
O9 -0.00322 -0.00005 -0.00295
O10 0.00025 0.00065 0.00093
O11 -0.00150 0.00212 0.00217
O12 -0.00021 0.00028 0.00076
O13 0.00079 0.00297 -0.00022
O14 0.00393 0.00782 -0.01031
O15 0.00172 0.00021 0.00110
O16 0.00258 -0.00308 0.00853
O17 0.00057 0.00052 0.00088
O18 -0.00052 0.00067 0.00180
O19 0.00091 0.00013 0.00286
O20 -0.00010 0.00036 -0.00021
O21 -0.00042 0.00037 0.00058
O22 0.00053 -0.00021 0.00020
O23 -0.00079 -0.00211 0.00118
O24 0.00014 -0.00033 0.00001
O25 -0.00034 0.00034 0.00129
O26 0.00046 -0.00322 -0.00038
O27 -0.00002 0.00038 -0.00025
O28 -0.00008 0.00009 0.00036
O29 -0.00356 -0.00067 0.00366
O30 0.00006 -0.00116 -0.00258
O31 0.00391 0.01131 -0.01604
O32 0.03380 -0.18503 -0.16777
O33 0.00055 -0.00182 0.00061
O34 -0.00038 0.00147 0.00099
O35 -0.00329 0.00267 0.00051
O36 -0.00115 0.00084 -0.00072
O37 0.00543 0.01680 0.01560
O38 0.00186 -0.01505 -0.00306
O39 -0.00076 0.00335 -0.00229
O40 0.01774 0.01374 0.01764
O41 0.00058 0.00031 0.00034
O42 -0.00040 0.00071 0.00306

O32 moved by -0.00253 -0.01479 0.00001; energy -89162.617161
V1 -0.00363 0.00583 0.00434
V2 -0.00239 -0.00253 -0.00663
V3 -0.00017 0.00162 0.00614
V4 0.00115 -0.00207 0.00229
V5 -0.00088 -0.00005 0.00286
V6 -0.00080 -0.00010 0.00158
V7 0.00118 -0.00146 0.00864
V8 -0.00028 -0.00155 0.00024
V9 0.00116 0.00080 -0.00160
V10 -0.00398 0.00207 -0.00200
V11 0.00017 -0.01404 0.02582
V12 0.04744 -0.12639 -0.16735
Sn1 0.00306 0.00794 -0.00034
Sn2 -0.00069 0.00024 -0.00680
Nb1 0.00150 0.01285 -0.00502
Nb2 0.00241 -0.00579 -0.00269
Nb3 0.00011 0.00179 -0.00236
Nb4 0.00027 -0.00057 0.00222
O1 0.00103 0.00701 0.00593
O2 0.00142 -0.00269 -0.00866
O3 0.00026 -0.00051 -0.00014
O4 0.00008 -0.00085 -0.00347
O5 0.01368 -0.02340 -0.00530
O6 0.00047 -0.00163 0.00204
O7 0.00114 0.00061 0.00014
O8 -0.00074 -0.00258 -0.00011
O9 0.00311 0.00129 0.00265
O10 0.00072 0.00156 -0.00132
O11 0.00104 -0.00153 -0.00164
O12 -0.00017 -0.00058 -0.00120
O13 -0.00237 -0.00302 0.00044
O14 -0.00393 -0.00799 0.00980
O15 -0.00126 0.00004 -0.00100
O16 -0.00237 0.00232 -0.00793
O17 -0.00123 -0.00089 -0.00102
O18 0.00023 0.00003 -0.00155
O19 0.00008 -0.00090 -0.00342
O20 0.00010 0.00040 -0.00060
O21 -0.00056 -0.00008 -0.00047
O22 0.00105 -0.00021 -0.00065
O23 0.00038 0.00181 -0.00162
O24 0.00043 -0.00074 0.00042
O25 -0.00035 0.00065 0.00034
O26 -0.00164 0.00271 -0.00022
O27 -0.00036 -0.00042 0.00053
O28 -0.00021 -0.00015 -0.00085
O29 0.00407 0.00104 -0.00370
O30 0.00011 0.00035 0.00275
O31 -0.00485 -0.01183 0.01698
O32 -0.03566 0.18477 0.17192
O33 -0.00042 0.00127 -0.00051
O34 0.00039 -0.00109 0.00014
O35 0.00541 -0.00357 -0.00087
O36 0.00062 -0.00029 0.00044
O37 -0.00625 -0.01792 -0.01499
O38 -0.00179 0.01596 0.00275
O39 0.00017 -0.00276 0.00335
O40 -0.01792 -0.01448 -0.01854
O41 0.00047 0.00008 -0.00021
O42 0.00000 -0.00038 -0.00002

O32 moved by 0.00291 0.00333 0.01433; energy -89162.614924
V1 0.00402 -0.01269 -0.00148
V2 0.01266 0.02404 0.00306
V3 -0.00046 -0.00666 -0.01703
V4 -0.00556 0.01076 -0.01304
V5 0.00002 0.00030 -0.00780
V6 -0.00055 -0.00005 -0.00850
V7 -0.00568 0.00430 -0.02422
V8 -0.00201 -0.00101 -0.00158
V9 0.01201 0.00819 0.00713
V10 0.00203 -0.00668 0.00435
V11 -0.01674 0.01788 -0.05173
V12 -0.09863 0.18475 0.37373
Sn1 -0.00468 -0.01565 0.00129
Sn2 -0.00590 0.01036 0.01190
Nb1 -0.00187 -0.02173 0.01875
Nb2 0.00567 0.00387 0.01207
Nb3 0.00250 0.00384 -0.00169
Nb4 0.00060 0.00276 -0.00988
O1 -0.02921 -0.00361 -0.00567
O2 -0.00672 0.01206 0.03305
O3 0.00117 0.00262 -0.00005
O4 0.00002 0.00248 0.00781
O5 -0.00805 0.01606 -0.01841
O6 -0.00137 0.00322 -0.00829
O7 -0.00565 -0.00053 -0.00007
O8 0.00123 0.00259 -0.00045
O9 0.00030 -0.00474 0.00013
O10 0.00019 0.00055 0.00278
O11 -0.00136 0.00052 0.00456
O12 -0.00068 0.00159 0.00361
O13 0.00183 0.00346 -0.00145
O14 0.00269 -0.00087 -0.01672
O15 0.00650 0.00036 0.00326
O16 0.01433 -0.01654 0.03738
O17 0.00282 0.00184 0.00379
O18 -0.00186 0.00275 0.00733
O19 0.00123 0.00058 0.00857
O20 0.00094 -0.00441 0.00904
O21 0.00015 0.00036 0.00182
O22 -0.00048 -0.00118 0.00224
O23 -0.00183 -0.00520 0.00459
O24 0.00080 0.00473 -0.00301
O25 0.00119 -0.00190 0.00494
O26 0.02867 -0.00743 0.01294
O27 0.00052 -0.00191 -0.00098
O28 -0.00038 0.00086 0.00511
O29 -0.01510 0.00229 0.01162
O30 -0.00292 -0.00045 -0.01361
O31 -0.01024 -0.03395 0.01308
O32 0.09717 -0.20905 -0.46418
O33 0.00129 -0.00474 0.00287
O34 -0.00079 -0.00113 0.00309
O35 -0.00348 0.00243 -0.00071
O36 -0.00436 -0.00059 -0.00221
O37 0.00999 0.03863 0.01394
O38 -0.01094 -0.04105 0.02763
O39 -0.00104 0.00383 -0.00800
O40 0.03657 0.02780 0.01618
O41 0.00019 -0.00045 0.00143
O42 -0.00075 0.00152 0.00566

O32 moved by -0.00291 -0.00333 -0.01433; energy -89162.614795
V1 -0.00533 0.00976 0.00033
V2 -0.01313 -0.02303 -0.00388
V3 -0.00025 0.00759 0.01847
V4 0.00595 -0.01182 0.01235
V5 -0.00177 -0.00047 0.00923
V6 -0.00051 -0.00093 0.00828
V7 0.00599 -0.00448 0.02701
V8 0.00313 0.00170 0.00053
V9 -0.01100 -0.00694 -0.00697
V10 -0.00373 0.00528 -0.00594
V11 0.01615 -0.01665 0.05414
V12 0.11103 -0.20210 -0.40286
Sn1 0.00532 0.01470 -0.00184
Sn2 0.00671 -0.00991 -0.01144
Nb1 0.00266 0.02174 -0.01824
Nb2 -0.00615 -0.00287 -0.01078
Nb3 -0.00135 -0.00388 0.00077
Nb4 -0.00020 -0.00266 0.00999
O1 0.02889 0.00447 0.00593
O2 0.00667 -0.01194 -0.03460
O3 -0.00048 -0.00334 -0.00017
O4 0.00060 -0.00318 -0.00962
O5 0.00859 -0.01660 0.01857
O6 0.00103 -0.00260 0.00687
O7 0.00654 0.00106 0.00025
O8 0.00027 -0.00208 0.00039
O9 -0.00023 0.00591 -0.00027
O10 0.00079 0.00171 -0.00317
O11 0.00090 0.00003 -0.00392
O12 0.00030 -0.00190 -0.00401
O13 -0.00340 -0.00351 0.00166
O14 -0.00295 0.00010 0.01649
O15 -0.00606 -0.00009 -0.00314
O16 -0.01372 0.01530 -0.03579
O17 -0.00343 -0.00223 -0.00390
O18 0.00152 -0.00204 -0.00703
O19 -0.00024 -0.00138 -0.00903
O20 -0.00092 0.00508 -0.00970
O21 -0.00114 -0.00007 -0.00169
O22 0.00203 0.00073 -0.00265
O23 0.00144 0.00495 -0.00504
O24 -0.00022 -0.00566 0.00333
O25 -0.00188 0.00286 -0.00334
O26 -0.02935 0.00669 -0.01339
O27 -0.00092 0.00183 0.00128
O28 0.00007 -0.00089 -0.00548
O29 0.01474 -0.00177 -0.01134
O30 0.00316 -0.00029 0.01360
O31 0.00929 0.03348 -0.01284
O32 -0.10967 0.22577 0.48866
O33 -0.00114 0.00409 -0.00275
O34 0.00079 0.00153 -0.00197
O35 0.00575 -0.00346 0.00027
O36 0.00383 0.00112 0.00190
O37 -0.01056 -0.03880 -0.01350
O38 0.01109 0.04241 -0.02840
O39 0.00045 -0.00322 0.00899
O40 -0.03714 -0.02874 -0.01671
O41 0.00086 0.00083 -0.00129
O42 0.00036 -0.00120 -0.00267

O33 moved by 0.01500 -0.00002 0.00000; energy -89162.617453
V1 0.00005 -0.00325 -0.00172
V2 -0.00037 0.00113 0.00041
V3 -0.00324 -0.00037 -0.00075
V4 -0.01237 -0.00346 0.00049
V5 0.02416 -0.00368 0.00986
V6 -0.00083 0.00472 -0.00359
V7 0.00225 0.00164 0.01155
V8 0.03943 -0.00374 -0.01012
V9 0.02153 -0.00811 -0.00198
V10 0.00690 0.01360 -0.00268
V11 -0.01647 -0.00535 -0.00042
V12 -0.00144 -0.00133 -0.00052
Sn1 0.00057 -0.00178 0.00296
Sn2 -0.00968 -0.00877 -0.00466
Nb1 0.00068 0.00616 0.00052
Nb2 0.00058 -0.00007 -0.00074
Nb3 0.00093 0.00270 -0.00510
Nb4 0.00047 0.00101 0.00221
O1 0.00000 0.00054 0.00029
O2 -0.00102 0.00129 -0.00316
O3 -0.00006 0.00019 -0.00013
O4 0.00043 -0.00006 -0.00029
O5 0.00098 0.00099 -0.00064
O6 -0.00019 -0.00122 0.00352
O7 0.00004 0.00012 0.00019
O8 0.00157 0.00030 -0.00058
O9 -0.00046 -0.00034 0.00138
O10 -0.00001 -0.00036 0.00034
O11 -0.00159 -0.00148 0.00920
O12 -0.00046 0.00357 0.00369
O13 0.00069 -0.00213 0.00001
O14 0.00037 -0.00127 -0.00089
O15 0.00211 -0.00007 -0.00057
O16 0.00252 0.00002 0.00162
O17 0.00672 -0.00109 -0.01082
O18 0.00421 -0.01646 -0.00966
O19 0.00185 -0.00028 -0.00069
O20 0.00070 0.00062 -0.00117
O21 0.00221 -0.00037 0.00013
O22 0.01350 -0.00637 0.01098
O23 -0.00080 -0.00189 -0.00078
O24 -0.00559 -0.02573 0.01476
O25 0.00496 0.00347 -0.00136
O26 0.03335 -0.00527 0.01743
O27 -0.00016 -0.00063 0.00004
O28 -0.00043 -0.00052 0.00127
O29 0.00928 0.01465 -0.00590
O30 -0.00778 0.00345 0.00270
O31 0.02492 0.00319 -0.00771
O32 0.00092 0.00048 0.00123
O33 -0.13739 0.05185 -0.01627
O34 0.00114 -0.00552 0.00268
O35 -0.00403 -0.00072 0.00003
O36 -0.00827 0.00182 0.00329
O37 0.00201 0.00053 -0.00058
O38 0.00006 0.00000 -0.00019
O39 0.00407 -0.00480 -0.00786
O40 0.00047 0.00064 -0.00021
O41 -0.00360 -0.00030 -0.00056
O42 -0.00040 -0.00189 -0.00052

O33 moved by -0.01500 0.00002 0.00000; energy -89162.617449
V1 -0.00139 0.00038 0.00068
V2 -0.00008 -0.00023 -0.00102
V3 0.00253 0.00147 0.00243
V4 0.01273 0.00210 -0.00110
V5 -0.02621 0.00347 -0.00840
V6 -0.00018 -0.00567 0.00342
V7 -0.00193 -0.00176 -0.00873
V8 -0.03851 0.00505 0.00838
V9 -0.02068 0.00899 0.00180
V10 -0.00856 -0.01495 0.00101
V11 0.01671 0.00622 -0.00029
V12 0.00044 0.00087 0.00033
Sn1 0.00008 0.00083 -0.00347
Sn2 0.01037 0.00946 0.00491
Nb1 0.00012 -0.00619 -0.00045
Nb2 -0.00092 0.00134 0.00217
Nb3 0.00026 -0.00295 0.00440
Nb4 -0.00014 -0.00093 -0.00208
O1 -0.00017 0.00001 -0.00052
O2 0.00088 -0.00095 0.00186
O3 0.00078 -0.00095 -0.00011
O4 0.00020 -0.00071 -0.00169
O5 -0.00032 -0.00166 0.00027
O6 -0.00014 0.00186 -0.00494
O7 0.00077 0.00044 -0.00002
O8 -0.00008 0.00024 0.00046
O9 0.00035 0.00161 -0.00168
O10 0.00097 0.00257 -0.00073
O11 0.00118 0.00205 -0.00875
O12 0.00002 -0.00390 -0.00415
O13 -0.00227 0.00206 0.00021
O14 -0.00059 0.00077 0.00072
O15 -0.00169 0.00033 0.00066
O16 -0.00231 -0.00085 -0.00095
O17 -0.00736 0.00073 0.01081
O18 -0.00446 0.01747 0.01019
O19 -0.00087 -0.00047 0.00013
O20 -0.00067 0.00013 0.00039
O21 -0.00321 0.00066 -0.00001
O22 -0.01170 0.00575 -0.01104
O23 0.00041 0.00162 0.00032
O24 0.00613 0.02479 -0.01446
O25 -0.00580 -0.00255 0.00306
O26 -0.03517 0.00509 -0.01846
O27 -0.00021 0.00060 0.00025
O28 0.00013 0.00046 -0.00175
O29 -0.00897 -0.01407 0.00588
O30 0.00792 -0.00426 -0.00226
O31 -0.02507 -0.00329 0.00794
O32 -0.00082 -0.00019 -0.00080
O33 0.13795 -0.05344 0.01740
O34 -0.00113 0.00586 -0.00152
O35 0.00626 -0.00029 -0.00042
O36 0.00774 -0.00135 -0.00363
O37 -0.00299 -0.00186 0.00076
O38 0.00012 0.00097 -0.00030
O39 -0.00472 0.00548 0.00894
O40 -0.00042 -0.00125 -0.00026
O41 0.00467 0.00081 0.00065
O42 0.00001 0.00221 0.00355

O33 moved by 0.00253 0.01479 -0.00001; energy -89162.616907
V1 -0.00137 0.00161 0.00055
V2 -0.00055 -0.00160 0.00116
V3 -0.00153 -0.00267 -0.00199
V4 0.00410 0.00836 0.00011
V5 0.00435 0.03655 0.01463
V6 0.00262 -0.01029 0.00611
V7 -0.00107 -0.00005 -0.01516
V8 -0.02209 0.05698 0.00293
V9 0.00264 0.03351 -0.00972
V10 -0.01373 -0.02927 0.00127
V11 -0.01342 0.00937 -0.00345
V12 0.00015 0.00197 0.00272
Sn1 -0.00037 0.00246 -0.00646
Sn2 -0.00693 0.01358 -0.00079
Nb1 0.00142 -0.01847 0.00568
Nb2 -0.00065 0.00210 0.00274
Nb3 -0.00030 -0.00324 0.00549
Nb4 -0.00629 -0.01219 0.00021
O1 -0.00035 -0.00007 -0.00050
O2 0.00100 -0.00193 0.00238
O3 0.00081 -0.00221 0.00029
O4 0.00051 0.00008 -0.00029
O5 0.00094 -0.00306 -0.00036
O6 0.00029 0.00291 -0.00417
O7 0.00091 0.00051 -0.00037
O8 -0.00094 0.00016 0.00068
O9 0.00060 0.00279 -0.00230
O10 0.00148 0.00626 -0.00115
O11 -0.00041 -0.00204 -0.00784
O12 0.00223 -0.00069 0.00773
O13 0.00003 0.00407 0.00066
O14 -0.00071 0.00121 -0.00065
O15 -0.00054 0.00025 0.00159
O16 0.00053 -0.00332 0.00840
O17 0.00017 -0.00567 0.00106
O18 -0.01477 0.02826 0.01645
O19 0.00092 -0.00269 0.00013
O20 -0.00043 0.00032 -0.00117
O21 -0.00265 0.00155 -0.00038
O22 -0.01188 -0.00270 -0.00542
O23 0.00101 0.00617 -0.00108
O24 0.01037 0.03701 -0.01906
O25 0.00334 -0.00020 -0.00081
O26 -0.02400 -0.01367 -0.00936
O27 0.00014 0.00114 0.00061
O28 -0.00012 0.00017 -0.00330
O29 0.04267 0.02251 -0.01294
O30 0.00377 -0.01045 -0.01549
O31 -0.01252 -0.01012 0.00016
O32 -0.00006 -0.00131 -0.00378
O33 0.02947 -0.21873 0.02013
O34 -0.00502 0.00969 -0.00122
O35 0.00731 0.00196 -0.00074
O36 0.02017 0.01956 0.01982
O37 0.00143 0.01100 -0.00428
O38 0.00037 0.00228 -0.00094
O39 -0.00895 0.01264 0.01894
O40 -0.00078 -0.00233 -0.00034
O41 0.00650 0.01508 -0.01270
O42 0.00016 0.00488 0.00557

O33 moved by -0.00253 -0.01479 0.00001; energy -89162.616936
V1 0.00000 -0.00446 -0.00151
V2 0.00009 0.00250 -0.00167
V3 0.00094 0.00388 0.00367
V4 -0.00357 -0.00962 -0.00069
V5 -0.00605 -0.03704 -0.01248
V6 -0.00364 0.00918 -0.00635
V7 0.00135 0.00010 0.01756
V8 0.02007 -0.05121 -0.00738
V9 -0.00023 -0.03384 0.00746
V10 0.01195 0.02769 -0.00289
V11 0.01342 -0.00814 0.00267
V12 -0.00116 -0.00241 -0.00288
Sn1 0.00102 -0.00341 0.00600
Sn2 0.00771 -0.01291 0.00097
Nb1 -0.00065 0.01834 -0.00557
Nb2 0.00029 -0.00084 -0.00123
Nb3 0.00151 0.00289 -0.00601
Nb4 0.00662 0.01207 -0.00016
O1 0.00015 0.00062 0.00026
O2 -0.00110 0.00223 -0.00363
O3 -0.00010 0.00145 -0.00057
O4 0.00013 -0.00087 -0.00173
O5 -0.00031 0.00240 0.00002
O6 -0.00063 -0.00225 0.00261
O7 -0.00009 0.00005 0.00053
O8 0.00242 0.00036 -0.00079
O9 -0.00069 -0.00147 0.00193
O10 -0.00051 -0.00405 0.00077
O11 -0.00004 0.00273 0.00800
O12 -0.00268 0.00019 -0.00815
O13 -0.00162 -0.00407 -0.00042
O14 0.00049 -0.00172 0.00042
O15 0.00091 0.00001 -0.00145
O16 -0.00033 0.00241 -0.00759
O17 -0.00061 0.00512 -0.00142
O18 0.01382 -0.02643 -0.01528
O19 0.00008 0.00186 -0.00070
O20 0.00040 0.00047 0.00036
O21 0.00161 -0.00124 0.00051
O22 0.01324 0.00242 0.00489
O23 -0.00140 -0.00644 0.00065
O24 -0.00966 -0.03740 0.01910
O25 -0.00410 0.00120 0.00252
O26 0.02255 0.01262 0.00883
O27 -0.00054 -0.00118 -0.00036
O28 -0.00016 -0.00020 0.00279
O29 -0.04120 -0.02144 0.01263
O30 -0.00356 0.00949 0.01570
O31 0.01137 0.00996 0.00046
O32 0.00019 0.00157 0.00417
O33 -0.02748 0.21363 -0.01444
O34 0.00510 -0.00938 0.00241
O35 -0.00496 -0.00296 0.00034
O36 -0.02091 -0.01928 -0.02047
O37 -0.00243 -0.01231 0.00443
O38 -0.00019 -0.00132 0.00047
O39 0.00828 -0.01197 -0.01796
O40 0.00084 0.00173 -0.00014
O41 -0.00538 -0.01481 0.01319
O42 -0.00054 -0.00448 -0.00242

O33 moved by 0.00291 0.00333 0.01433; energy -89162.616449
V1 0.00206 -0.00778 -0.01273
V2 0.00125 0.00337 -0.00950
V3 -0.01018 -0.00875 -0.00213
V4 -0.00489 -0.00144 0.00257
V5 0.01837 0.00453 0.04042
V6 -0.00111 0.00841 0.01041
V7 0.00126 -0.00886 0.00372
V8 0.01878 -0.00463 0.05876
V9 0.00283 0.00816 0.06302
V10 -0.00208 -0.00365 0.00045
V11 -0.00442 0.00294 0.01011
V12 -0.00182 0.00080 -0.00594
Sn1 -0.00060 -0.00067 -0.01437
Sn2 -0.01020 -0.00200 0.00387
Nb1 0.00233 -0.01008 0.00490
Nb2 -0.00224 0.00638 -0.02108
Nb3 -0.00230 0.01181 -0.01632
Nb4 0.00618 0.00705 0.00950
O1 0.00394 -0.00021 0.00137
O2 -0.00021 0.00092 0.00368
O3 0.00297 0.00189 0.00409
O4 -0.00053 0.00318 0.00755
O5 0.00027 0.00076 0.00549
O6 0.00030 0.00005 0.00795
O7 -0.00128 -0.00022 0.00176
O8 -0.00168 0.00033 0.00298
O9 -0.00195 -0.00775 0.00571
O10 0.00079 0.00283 -0.00148
O11 -0.00224 -0.00675 0.03317
O12 0.00925 0.01530 0.00966
O13 0.00008 0.00171 -0.00080
O14 -0.00104 0.00199 0.00501
O15 0.00134 0.00085 -0.00056
O16 -0.00044 0.00344 -0.00884
O17 -0.01940 0.00741 0.01372
O18 -0.00492 0.00595 -0.01912
O19 0.00042 0.00248 0.00333
O20 0.00205 -0.00335 0.00388
O21 -0.00092 -0.00063 -0.00127
O22 0.02920 -0.01281 0.01041
O23 0.00006 0.00089 -0.00138
O24 -0.00052 -0.00710 0.00446
O25 0.00238 -0.00072 -0.00809
O26 0.01575 -0.00679 0.00382
O27 0.00235 0.00111 0.00337
O28 -0.00040 -0.00225 0.00297
O29 -0.00033 0.00128 -0.00605
O30 -0.00318 -0.01213 0.05374
O31 -0.01059 -0.00487 -0.00218
O32 0.00038 0.00041 0.00224
O33 -0.03312 -0.01926 -0.27312
O34 -0.00267 0.00641 -0.01451
O35 0.00141 0.00055 -0.00061
O36 0.01862 0.02082 0.01297
O37 0.00055 0.00192 -0.00211
O38 -0.00047 -0.00307 0.00211
O39 -0.01221 0.01783 0.01714
O40 -0.00082 -0.00032 0.00241
O41 -0.00704 -0.01504 -0.00148
O42 0.00064 -0.00261 -0.00902

O33 moved by -0.00291 -0.00333 -0.01433; energy -89162.616454
V1 -0.00326 0.00473 0.01140
V2 -0.00167 -0.00236 0.00873
V3 0.00922 0.00973 0.00389
V4 0.00506 -0.00003 -0.00289
V5 -0.01873 -0.00578 -0.03265
V6 0.00008 -0.00914 -0.01039
V7 -0.00085 0.00857 -0.00058
V8 -0.01810 0.00739 -0.06094
V9 0.00088 -0.01083 -0.06772
V10 0.00070 0.00282 -0.00221
V11 0.00471 -0.00195 -0.01057
V12 0.00082 -0.00127 0.00555
Sn1 0.00123 -0.00033 0.01381
Sn2 0.01085 0.00227 -0.00376
Nb1 -0.00152 0.01031 -0.00505
Nb2 0.00194 -0.00509 0.02234
Nb3 0.00345 -0.01177 0.01535
Nb4 -0.00570 -0.00688 -0.00908
O1 -0.00421 0.00077 -0.00156
O2 0.00003 -0.00052 -0.00499
O3 -0.00223 -0.00263 -0.00427
O4 0.00117 -0.00389 -0.00948
O5 0.00035 -0.00136 -0.00567
O6 -0.00064 0.00052 -0.00910
O7 0.00202 0.00076 -0.00155
O8 0.00314 0.00020 -0.00307
O9 0.00183 0.00894 -0.00591
O10 0.00017 -0.00062 0.00105
O11 0.00191 0.00699 -0.03170
O12 -0.00940 -0.01509 -0.00995
O13 -0.00167 -0.00179 0.00103
O14 0.00081 -0.00249 -0.00503
O15 -0.00092 -0.00057 0.00062
O16 0.00063 -0.00421 0.00914
O17 0.01828 -0.00761 -0.01362
O18 0.00451 -0.00514 0.01933
O19 0.00058 -0.00317 -0.00388
O20 -0.00197 0.00403 -0.00462
O21 -0.00003 0.00089 0.00134
O22 -0.02639 0.01184 -0.01023
O23 -0.00045 -0.00115 0.00087
O24 0.00083 0.00515 -0.00358
O25 -0.00297 0.00178 0.00953
O26 -0.01661 0.00639 -0.00407
O27 -0.00266 -0.00115 -0.00304
O28 0.00010 0.00212 -0.00342
O29 0.00008 -0.00121 0.00623
O30 0.00358 0.01162 -0.05468
O31 0.00967 0.00489 0.00284
O32 -0.00027 -0.00008 -0.00162
O33 0.02931 0.02305 0.27175
O34 0.00266 -0.00596 0.01558
O35 0.00070 -0.00158 0.00024
O36 -0.01960 -0.02073 -0.01353
O37 -0.00158 -0.00354 0.00237
O38 0.00063 0.00394 -0.00254
O39 0.01175 -0.01752 -0.01623
O40 0.00094 -0.00026 -0.00285
O41 0.00788 0.01518 0.00125
O42 -0.00103 0.00283 0.01181

O34 moved by 0.01500 -0.00002 0.00000; energy -89162.617538
V1 -0.00204 -0.00249 -0.00168
V2 0.00055 0.00002 0.00553
V3 0.00003 0.00216 -0.00109
V4 -0.00075 -0.00128 -0.00063
V5 0.00328 0.00202 0.00371
V6 0.04201 -0.00927 0.01012
V7 -0.00040 0.00000 0.00228
V8 0.00017 0.00507 0.00089
V9 0.02610 -0.01238 0.00089
V10 -0.01320 -0.00373 -0.00477
V11 0.00198 0.00344 -0.00092
V12 -0.00145 0.00170 -0.00085
Sn1 0.00057 -0.00162 -0.00116
Sn2 -0.01224 -0.00461 0.00344
Nb1 0.01599 -0.00522 0.00836
Nb2 -0.00064 0.00325 -0.00746
Nb3 0.00193 -0.00165 -0.00498
Nb4 -0.01560 -0.00412 0.00186
O1 0.00187 -0.00013 0.00037
O2 -0.00002 0.00023 -0.00043
O3 0.00045 0.00035 0.00086
O4 -0.00004 -0.00035 0.00119
O5 0.00153 -0.00064 0.00108
O6 0.00082 0.00055 0.00133
O7 0.00140 0.00013 -0.00059
O8 0.00142 0.00130 0.00008
O9 -0.00070 -0.00215 0.00160
O10 -0.00348 -0.00137 -0.00328
O11 -0.00062 0.00075 0.00002
O12 -0.00075 -0.00061 -0.00042
O13 0.02102 -0.00171 -0.00882
O14 0.00323 -0.00400 -0.01830
O15 0.00085 -0.00005 -0.00004
O16 0.00046 -0.00110 0.00124
O17 0.00023 -0.00005 -0.00030
O18 0.00025 -0.00070 -0.00164
O19 0.00055 -0.00036 -0.00001
O20 0.00074 0.00128 -0.00253
O21 0.01457 -0.01006 0.02662
O22 -0.00258 0.00371 0.00335
O23 0.00058 0.00048 -0.00072
O24 0.00108 -0.00042 -0.00003
O25 0.00180 0.00086 0.00045
O26 0.00079 -0.00166 -0.00064
O27 -0.00018 0.00066 0.00026
O28 -0.00113 0.00391 0.01071
O29 -0.00278 0.00022 -0.00009
O30 0.00352 -0.01108 0.01154
O31 -0.00109 0.00814 -0.00217
O32 0.00024 -0.00029 -0.00055
O33 0.00124 -0.00560 -0.00178
O34 -0.12609 0.05360 -0.03373
O35 0.00589 0.00435 0.00574
O36 0.02262 -0.00350 0.01103
O37 -0.00165 -0.00862 0.00033
O38 -0.00014 -0.00121 0.00029
O39 -0.00763 0.00516 -0.00074
O40 -0.00064 -0.00044 0.00019
O41 0.01192 -0.00162 -0.01507
O42 0.00416 0.00074 0.00008

O34 moved by -0.01500 0.00002 0.00000; energy -89162.617535
V1 0.00072 -0.00044 0.00065
V2 -0.00098 0.00092 -0.00612
V3 -0.00078 -0.00120 0.00283
V4 0.00127 -0.00004 0.00004
V5 -0.00506 -0.00220 -0.00220
V6 -0.04360 0.00863 -0.01089
V7 0.00074 -0.00013 0.00057
V8 0.00068 -0.00453 -0.00217
V9 -0.02489 0.01415 -0.00113
V10 0.01142 0.00250 0.00310
V11 -0.00203 -0.00244 0.00026
V12 0.00044 -0.00217 0.00068
Sn1 0.00008 0.00066 0.00069
Sn2 0.01304 0.00506 -0.00321
Nb1 -0.01541 0.00511 -0.00862
Nb2 0.00028 -0.00202 0.00893
Nb3 -0.00079 0.00150 0.00443
Nb4 0.01590 0.00425 -0.00180
O1 -0.00206 0.00068 -0.00060
O2 -0.00011 0.00013 -0.00090
O3 0.00028 -0.00108 -0.00112
O4 0.00068 -0.00040 -0.00319
O5 -0.00092 0.00004 -0.00144
O6 -0.00113 0.00006 -0.00283
O7 -0.00057 0.00042 0.00075
O8 0.00005 -0.00079 -0.00018
O9 0.00060 0.00346 -0.00194
O10 0.00452 0.00382 0.00279
O11 0.00017 -0.00019 0.00052
O12 0.00038 0.00029 -0.00002
O13 -0.02200 0.00154 0.00869
O14 -0.00339 0.00348 0.01811
O15 -0.00043 0.00032 0.00013
O16 -0.00024 0.00028 -0.00058
O17 -0.00088 -0.00034 0.00017
O18 -0.00055 0.00143 0.00197
O19 0.00043 -0.00041 -0.00054
O20 -0.00074 -0.00053 0.00176
O21 -0.01535 0.01005 -0.02594
O22 0.00413 -0.00420 -0.00383
O23 -0.00097 -0.00080 0.00027
O24 -0.00051 -0.00066 0.00047
O25 -0.00249 0.00013 0.00124
O26 -0.00188 0.00116 0.00013
O27 -0.00022 -0.00071 0.00001
O28 0.00093 -0.00408 -0.01146
O29 0.00328 0.00019 0.00013
O30 -0.00337 0.01029 -0.01139
O31 0.00025 -0.00816 0.00269
O32 -0.00011 0.00056 0.00098
O33 -0.00110 0.00509 0.00192
O34 0.12651 -0.05370 0.03614
O35 -0.00361 -0.00539 -0.00617
O36 -0.02371 0.00423 -0.01165
O37 0.00064 0.00720 -0.00012
O38 0.00031 0.00215 -0.00077
O39 0.00706 -0.00460 0.00195
O40 0.00070 -0.00016 -0.00066
O41 -0.01091 0.00205 0.01544
O42 -0.00465 -0.00045 0.00302

O34 moved by 0.00253 0.01479 -0.00001; energy -89162.617260
V1 0.00036 0.00163 0.00139
V2 -0.00128 0.00097 -0.00611
V3 -0.00050 -0.01222 0.00689
V4 -0.00125 -0.00005 -0.00375
V5 0.00318 -0.00123 -0.00790
V6 -0.00538 0.04452 -0.00481
V7 0.00029 -0.00326 0.00078
V8 0.00303 -0.01267 -0.00149
V9 -0.01010 0.04337 -0.01100
V10 -0.00990 0.00555 -0.00135
V11 -0.00864 -0.02399 -0.00360
V12 -0.00003 -0.00380 0.00425
Sn1 0.00023 0.00134 0.00557
Sn2 0.00048 0.00200 0.00053
Nb1 -0.00137 0.02392 -0.01795
Nb2 0.00088 -0.00561 0.01692
Nb3 -0.00129 0.00463 0.00953
Nb4 0.00807 0.00759 -0.00018
O1 -0.00243 0.00114 -0.00103
O2 -0.00010 0.00033 -0.00239
O3 -0.00096 -0.00137 -0.00236
O4 0.00111 -0.00033 -0.00600
O5 -0.00018 0.00002 -0.00335
O6 0.00067 -0.00288 -0.00184
O7 0.00048 0.00025 0.00026
O8 0.00052 -0.00139 -0.00083
O9 0.00133 0.00727 -0.00339
O10 0.00120 0.02216 -0.01737
O11 0.00014 -0.00180 0.00262
O12 0.00247 0.00281 0.00074
O13 -0.00434 -0.00792 -0.00034
O14 -0.00246 0.00516 0.02384
O15 -0.00136 0.00115 0.00002
O16 0.00024 0.00168 0.00337
O17 -0.00131 0.00042 0.00114
O18 -0.00107 0.00299 0.00401
O19 -0.00079 0.00187 -0.00056
O20 0.00011 -0.00275 0.00109
O21 -0.01793 -0.00149 -0.00808
O22 0.00186 0.00545 0.01132
O23 -0.00012 0.00164 -0.00060
O24 0.00127 0.00545 -0.00149
O25 0.00013 -0.00245 0.00488
O26 -0.00054 0.00283 0.00031
O27 -0.00144 -0.00268 -0.00087
O28 0.00383 -0.00906 -0.02628
O29 0.00195 0.00214 0.00094
O30 -0.00601 0.02037 -0.01985
O31 0.01739 0.02972 -0.00342
O32 0.00073 0.00124 -0.00171
O33 -0.00535 0.00935 0.00488
O34 0.03224 -0.17188 0.05638
O35 0.01825 0.00465 0.01142
O36 -0.01981 -0.00550 -0.00545
O37 0.00049 0.02157 0.00110
O38 0.00070 0.00481 -0.00176
O39 0.00263 -0.01024 -0.01255
O40 0.00073 0.00042 -0.00152
O41 -0.00200 -0.00673 0.00344
O42 0.00099 -0.00111 0.00350

O34 moved by -0.00253 -0.01479 0.00001; energy -89162.617271
V1 -0.00168 -0.00453 -0.00242
V2 0.00081 -0.00007 0.00559
V3 -0.00023 0.01317 -0.00519
V4 0.00173 -0.00117 0.00317
V5 -0.00494 0.00119 0.00926
V6 0.00429 -0.04493 0.00547
V7 0.00003 0.00305 0.00207
V8 -0.00207 0.01312 0.00013
V9 0.00901 -0.03864 0.00841
V10 0.00835 -0.00691 -0.00041
V11 0.00857 0.02486 0.00284
V12 -0.00099 0.00334 -0.00438
Sn1 0.00043 -0.00228 -0.00600
Sn2 0.00033 -0.00130 -0.00035
Nb1 0.00271 -0.02426 0.01673
Nb2 -0.00120 0.00681 -0.01530
Nb3 0.00244 -0.00477 -0.01003
Nb4 -0.00762 -0.00747 0.00031
O1 0.00221 -0.00059 0.00079
O2 -0.00004 0.00003 0.00103
O3 0.00166 0.00060 0.00209
O4 -0.00048 -0.00041 0.00400
O5 0.00083 -0.00068 0.00301
O6 -0.00100 0.00350 0.00038
O7 0.00036 0.00030 -0.00010
O8 0.00098 0.00191 0.00071
O9 -0.00141 -0.00590 0.00303
O10 -0.00017 -0.01996 0.01723
O11 -0.00057 0.00233 -0.00207
O12 -0.00287 -0.00313 -0.00120
O13 0.00261 0.00790 0.00066
O14 0.00225 -0.00580 -0.02409
O15 0.00178 -0.00086 0.00007
O16 0.00002 -0.00254 -0.00258
O17 0.00064 -0.00083 -0.00125
O18 0.00075 -0.00221 -0.00359
O19 0.00179 -0.00265 -0.00001
O20 -0.00010 0.00347 -0.00192
O21 0.01667 0.00198 0.00804
O22 -0.00025 -0.00588 -0.01154
O23 -0.00027 -0.00185 0.00011
O24 -0.00069 -0.00644 0.00190
O25 -0.00085 0.00337 -0.00319
O26 -0.00054 -0.00336 -0.00083
O27 0.00104 0.00262 0.00113
O28 -0.00404 0.00874 0.02558
O29 -0.00153 -0.00170 -0.00091
O30 0.00609 -0.02092 0.01980
O31 -0.01774 -0.02912 0.00382
O32 -0.00059 -0.00096 0.00210
O33 0.00536 -0.00980 -0.00454
O34 -0.03070 0.16861 -0.05172
O35 -0.01628 -0.00576 -0.01203
O36 0.01906 0.00591 0.00508
O37 -0.00138 -0.02328 -0.00098
O38 -0.00053 -0.00383 0.00125
O39 -0.00319 0.01054 0.01363
O40 -0.00066 -0.00102 0.00103
O41 0.00324 0.00699 -0.00349
O42 -0.00141 0.00144 -0.00036

O34 moved by 0.00291 0.00333 0.01433; energy -89162.616563
V1 0.00177 0.00010 -0.01097
V2 0.00064 0.00249 -0.02758
V3 -0.00386 0.02599 -0.01363
V4 -0.00424 -0.00415 0.00088
V5 0.00918 -0.01081 0.00407
V6 0.02619 -0.01510 0.08139
V7 0.00022 0.00602 -0.00101
V8 0.00039 0.00171 0.01062
V9 -0.00882 0.02261 0.03966
V10 -0.01687 -0.00650 0.00677
V11 -0.00239 -0.00294 0.01086
V12 0.00047 0.00088 -0.00669
Sn1 -0.00218 0.00063 -0.02036
Sn2 -0.00247 0.00721 0.00907
Nb1 0.00650 -0.01782 -0.02105
Nb2 0.00041 0.00821 -0.01960
Nb3 0.00610 -0.01085 -0.03408
Nb4 -0.01321 -0.00208 0.01049
O1 -0.00035 0.00035 0.00164
O2 0.00038 -0.00185 0.00781
O3 0.00272 -0.00221 0.00431
O4 -0.00114 -0.00037 0.01005
O5 0.00065 -0.00206 0.00506
O6 -0.00187 0.00132 0.01213
O7 -0.00654 0.00098 0.00354
O8 -0.00259 -0.00099 0.00399
O9 -0.00176 -0.00757 0.00679
O10 -0.01412 -0.04493 0.01002
O11 -0.00252 0.00325 0.00716
O12 -0.00307 -0.00158 -0.00062
O13 -0.01620 -0.00155 0.00042
O14 -0.00529 0.01071 0.05210
O15 0.00447 -0.00223 0.00066
O16 -0.00010 -0.00012 -0.00963
O17 -0.00123 0.00088 -0.00074
O18 0.00079 -0.00267 -0.00767
O19 0.00384 -0.00392 0.00385
O20 0.00180 -0.00016 0.00998
O21 0.05241 -0.01095 0.01741
O22 -0.00047 0.01778 0.01315
O23 -0.00004 -0.00570 0.00217
O24 0.00221 0.00559 -0.00398
O25 0.00055 0.00589 -0.00714
O26 -0.00173 -0.00131 -0.00208
O27 0.00760 0.00440 0.00616
O28 -0.00737 0.01744 0.05186
O29 0.00127 -0.00082 -0.00190
O30 0.00737 -0.01844 0.01154
O31 -0.00734 -0.00587 -0.00350
O32 -0.00027 0.00083 0.00225
O33 0.00100 -0.00119 -0.01413
O34 -0.04716 0.03056 -0.26732
O35 0.03066 0.01020 0.01190
O36 0.02303 -0.00142 0.00383
O37 0.00092 0.01646 -0.00984
O38 0.00072 -0.00001 0.00313
O39 0.00075 -0.01461 0.04748
O40 0.00005 -0.00333 0.00299
O41 -0.02428 0.00711 0.01553
O42 0.00444 -0.00350 -0.01923

O34 moved by -0.00291 -0.00333 -0.01433; energy -89162.616573
V1 -0.00311 -0.00304 0.00976
V2 -0.00112 -0.00149 0.02693
V3 0.00311 -0.02439 0.01502
V4 0.00471 0.00282 -0.00130
V5 -0.01088 0.01070 -0.00234
V6 -0.02593 0.01067 -0.07069
V7 0.00013 -0.00605 0.00389
V8 0.00042 -0.00090 -0.01192
V9 0.00914 -0.01919 -0.04133
V10 0.01522 0.00499 -0.00854
V11 0.00244 0.00422 -0.01134
V12 -0.00151 -0.00127 0.00629
Sn1 0.00282 -0.00162 0.01977
Sn2 0.00329 -0.00652 -0.00888
Nb1 -0.00410 0.01555 0.01859
Nb2 -0.00073 -0.00684 0.02067
Nb3 -0.00482 0.01049 0.03299
Nb4 0.01297 0.00193 -0.01006
O1 0.00015 0.00019 -0.00184
O2 -0.00052 0.00219 -0.00903
O3 -0.00203 0.00147 -0.00450
O4 0.00174 -0.00039 -0.01182
O5 0.00001 0.00139 -0.00524
O6 0.00152 -0.00065 -0.01338
O7 0.00733 -0.00043 -0.00334
O8 0.00414 0.00153 -0.00408
O9 0.00163 0.00871 -0.00700
O10 0.01461 0.04610 -0.01053
O11 0.00205 -0.00262 -0.00661
O12 0.00257 0.00116 0.00013
O13 0.01456 0.00168 -0.00004
O14 0.00504 -0.01123 -0.05255
O15 -0.00399 0.00247 -0.00056
O16 0.00031 -0.00076 0.01009
O17 0.00056 -0.00129 0.00057
O18 -0.00106 0.00333 0.00788
O19 -0.00278 0.00306 -0.00438
O20 -0.00178 0.00097 -0.01076
O21 -0.05173 0.01094 -0.01715
O22 0.00208 -0.01788 -0.01335
O23 -0.00034 0.00535 -0.00261
O24 -0.00163 -0.00670 0.00443
O25 -0.00126 -0.00479 0.00860
O26 0.00062 0.00074 0.00155
O27 -0.00795 -0.00441 -0.00586
O28 0.00703 -0.01734 -0.05143
O29 -0.00079 0.00119 0.00191
O30 -0.00712 0.01736 -0.01094
O31 0.00621 0.00523 0.00412
O32 0.00037 -0.00053 -0.00169
O33 -0.00074 0.00037 0.01418
O34 0.04478 -0.02562 0.26190
O35 -0.02881 -0.01150 -0.01255
O36 -0.02329 0.00194 -0.00400
O37 -0.00198 -0.01799 0.01016
O38 -0.00056 0.00084 -0.00353
O39 -0.00137 0.01582 -0.04750
O40 0.00006 0.00278 -0.00343
O41 0.02502 -0.00654 -0.01529
O42 -0.00467 0.00380 0.02197

O35 moved by 0.01500 -0.00002 0.00000; energy -89162.614609
V1 -0.01051 0.01481 -0.00948
V2 -0.00548 -0.00204 0.02908
V3 0.00074 0.00101 -0.00240
V4 -0.00292 0.00086 -0.00078
V5 0.00192 0.00127 0.00118
V6 -0.00229 0.00313 -0.01577
V7 -0.00208 -0.00308 0.00599
V8 0.00494 -0.03540 0.02664
V9 0.01950 -0.01315 -0.00946
V10 0.31096 -0.05947 -0.01478
V11 0.01273 0.02542 -0.00642
V12 -0.00594 0.00523 0.00414
Sn1 0.00190 -0.00351 0.01218
Sn2 -0.00523 -0.00279 -0.00211
Nb1 -0.03586 -0.04257 -0.00933
Nb2 0.00129 -0.00243 -0.00403
Nb3 0.01113 -0.01098 -0.01508
Nb4 -0.00719 0.01267 0.02449
O1 0.00405 0.00046 0.00097
O2 0.00081 -0.00156 -0.00100
O3 -0.00434 -0.00263 -0.00049
O4 0.00011 -0.00021 -0.00007
O5 0.00311 -0.00191 -0.00168
O6 0.01415 -0.01931 0.05560
O7 0.00867 0.00047 -0.00216
O8 0.00980 0.00293 -0.00037
O9 -0.00251 0.00251 0.00266
O10 -0.00096 -0.00089 0.00126
O11 -0.00039 0.00041 0.00361
O12 -0.00233 -0.00070 -0.00043
O13 0.09293 0.01790 0.00245
O14 0.02856 -0.00831 -0.04319
O15 0.00275 -0.00004 0.00000
O16 0.00150 -0.00326 0.00702
O17 0.00182 0.00151 -0.00037
O18 0.00036 0.00010 -0.00661
O19 0.00092 -0.00052 -0.00033
O20 0.00095 0.00053 -0.00791
O21 0.00730 -0.00066 0.00033
O22 -0.00138 0.00067 0.00097
O23 0.00106 0.00398 -0.00377
O24 0.04089 0.07100 -0.02522
O25 0.00201 -0.00178 0.00151
O26 0.00816 0.00337 -0.00029
O27 -0.00665 0.00019 -0.00488
O28 -0.00111 0.00207 0.00624
O29 -0.01163 0.00377 -0.00134
O30 -0.00338 0.00525 0.00101
O31 0.00131 -0.00131 0.00056
O32 0.00264 -0.00472 -0.00402
O33 -0.00508 0.00679 -0.00016
O34 0.00465 0.01699 0.02700
O35 -0.51306 0.05133 0.01401
O36 -0.00443 -0.01234 -0.00331
O37 0.01887 -0.04436 0.02673
O38 0.00013 -0.00175 -0.00268
O39 0.00764 0.04077 -0.00616
O40 -0.00097 0.00104 -0.00144
O41 -0.00488 -0.00238 -0.00101
O42 0.01037 -0.01439 -0.04710

O35 moved by -0.01500 0.00002 0.00000; energy -89162.614432
V1 0.00899 -0.01759 0.00825
V2 0.00507 0.00298 -0.02865
V3 -0.00148 0.00002 0.00402
V4 0.00337 -0.00214 0.00019
V5 -0.00365 -0.00145 0.00033
V6 0.00128 -0.00401 0.01552
V7 0.00234 0.00288 -0.00317
V8 -0.00420 0.03605 -0.02799
V9 -0.01802 0.01466 0.00944
V10 -0.35128 0.06744 0.01640
V11 -0.01183 -0.02383 0.00577
V12 0.00489 -0.00559 -0.00440
Sn1 -0.00112 0.00261 -0.01260
Sn2 0.00574 0.00327 0.00234
Nb1 0.04316 0.04357 0.01010
Nb2 -0.00177 0.00346 0.00548
Nb3 -0.01013 0.01076 0.01380
Nb4 0.00741 -0.01233 -0.02392
O1 -0.00413 0.00005 -0.00120
O2 -0.00093 0.00190 -0.00029
O3 0.00503 0.00188 0.00027
O4 0.00053 -0.00053 -0.00186
O5 -0.00242 0.00128 0.00133
O6 -0.01390 0.01984 -0.05715
O7 -0.00756 0.00005 0.00223
O8 -0.00817 -0.00233 0.00027
O9 0.00260 -0.00096 -0.00268
O10 0.00189 0.00310 -0.00165
O11 -0.00006 0.00016 -0.00303
O12 0.00196 0.00039 0.00000
O13 -0.09370 -0.01678 -0.00192
O14 -0.02776 0.00734 0.04088
O15 -0.00228 0.00030 0.00011
O16 -0.00130 0.00238 -0.00623
O17 -0.00245 -0.00188 0.00024
O18 -0.00064 0.00065 0.00697
O19 0.00006 -0.00026 -0.00019
O20 -0.00095 0.00026 0.00695
O21 -0.00818 0.00094 -0.00022
O22 0.00292 -0.00111 -0.00140
O23 -0.00142 -0.00417 0.00324
O24 -0.04075 -0.07330 0.02589
O25 -0.00264 0.00270 0.00014
O26 -0.00924 -0.00402 -0.00026
O27 0.00611 -0.00023 0.00524
O28 0.00082 -0.00210 -0.00665
O29 0.01172 -0.00296 0.00121
O30 0.00353 -0.00608 -0.00089
O31 -0.00219 0.00115 -0.00005
O32 -0.00255 0.00500 0.00444
O33 0.00522 -0.00741 0.00028
O34 -0.00489 -0.01643 -0.02551
O35 0.54413 -0.06166 -0.01817
O36 0.00413 0.01239 0.00289
O37 -0.01944 0.04105 -0.02527
O38 -0.00001 0.00247 0.00218
O39 -0.00856 -0.03938 0.00698
O40 0.00101 -0.00160 0.00096
O41 0.00583 0.00270 0.00110
O42 -0.01014 0.01442 0.04986

O35 moved by 0.00253 0.01479 -0.00001; energy -89162.617661
V1 -0.00127 -0.00160 -0.00020
V2 0.00002 0.00134 0.00237
V3 -0.00045 0.00129 0.00069
V4 0.00013 -0.00167 -0.00007
V5 -0.00048 -0.00042 0.00073
V6 -0.00072 0.00231 -0.00568
V7 -0.00001 -0.00055 0.00251
V8 -0.00136 -0.00956 0.00518
V9 0.00019 -0.00843 -0.00649
V10 -0.03419 0.05333 0.00111
V11 0.00255 -0.00114 0.00030
V12 -0.00067 -0.00269 -0.00217
Sn1 0.00077 -0.00147 0.00540
Sn2 0.00255 -0.00080 -0.00075
Nb1 0.02389 0.00907 0.00059
Nb2 -0.00124 -0.00431 0.00109
Nb3 0.00082 0.00197 -0.00440
Nb4 -0.00071 0.00190 0.00231
O1 0.00048 0.00048 0.00005
O2 -0.00018 0.00041 -0.00087
O3 -0.00019 0.00076 -0.00042
O4 0.00031 -0.00013 -0.00063
O5 0.00032 0.00086 -0.00118
O6 -0.00662 -0.00307 0.00018
O7 0.00104 0.00005 -0.00026
O8 0.00159 0.00028 -0.00067
O9 0.00280 0.00481 0.00526
O10 -0.00012 -0.00081 0.00026
O11 0.00000 -0.00006 0.00057
O12 -0.00041 -0.00007 -0.00033
O13 0.01693 0.00217 0.00009
O14 0.00044 -0.00402 -0.00674
O15 0.00047 0.00007 -0.00003
O16 -0.00012 -0.00013 -0.00083
O17 -0.00021 0.00025 -0.00014
O18 -0.00021 0.00031 -0.00121
O19 0.00049 -0.00025 -0.00053
O20 0.00005 0.00048 -0.00112
O21 0.00113 -0.00023 0.00024
O22 0.00072 0.00029 0.00016
O23 0.00003 0.00021 -0.00065
O24 0.02655 0.00161 -0.00577
O25 -0.00032 0.00038 0.00172
O26 0.00090 0.00239 0.00006
O27 -0.00146 -0.00110 -0.00070
O28 -0.00038 0.00047 0.00160
O29 -0.00170 0.00738 -0.00395
O30 -0.00067 0.00245 -0.00152
O31 0.00235 0.00335 0.00143
O32 -0.00146 0.00274 0.00211
O33 -0.00102 0.00341 0.00059
O34 0.00569 0.00746 0.01436
O35 -0.03420 -0.10517 0.00015
O36 -0.00894 0.01426 0.00375
O37 -0.00613 -0.00515 0.00002
O38 -0.00014 -0.00050 0.00011
O39 0.01367 0.02704 -0.00506
O40 0.00068 0.00150 -0.00053
O41 -0.00009 0.00018 0.00027
O42 -0.00185 -0.00394 -0.00237

O35 moved by -0.00253 -0.01479 0.00001; energy -89162.617670
V1 -0.00008 -0.00124 -0.00094
V2 -0.00047 -0.00043 -0.00292
V3 -0.00033 -0.00020 0.00101
V4 0.00033 0.00037 -0.00050
V5 -0.00127 0.00020 0.00080
V6 -0.00033 -0.00323 0.00549
V7 0.00031 0.00039 0.00033
V8 0.00228 0.01004 -0.00638
V9 0.00088 0.00979 0.00639
V10 0.03626 -0.05577 -0.00302
V11 -0.00256 0.00212 -0.00091
V12 -0.00039 0.00228 0.00203
Sn1 -0.00010 0.00053 -0.00584
Sn2 -0.00179 0.00155 0.00101
Nb1 -0.02326 -0.00970 -0.00050
Nb2 0.00093 0.00556 0.00035
Nb3 0.00040 -0.00226 0.00361
Nb4 0.00106 -0.00171 -0.00202
O1 -0.00067 0.00007 -0.00028
O2 0.00005 -0.00007 -0.00044
O3 0.00089 -0.00153 0.00018
O4 0.00033 -0.00065 -0.00138
O5 0.00034 -0.00153 0.00088
O6 0.00632 0.00353 -0.00134
O7 -0.00021 0.00051 0.00043
O8 -0.00007 0.00022 0.00059
O9 -0.00295 -0.00356 -0.00566
O10 0.00108 0.00302 -0.00066
O11 -0.00047 0.00064 0.00000
O12 0.00004 -0.00023 -0.00010
O13 -0.01855 -0.00243 0.00009
O14 -0.00067 0.00352 0.00653
O15 -0.00001 0.00019 0.00013
O16 0.00035 -0.00069 0.00150
O17 -0.00046 -0.00063 0.00000
O18 -0.00007 0.00041 0.00148
O19 0.00051 -0.00054 -0.00002
O20 -0.00004 0.00026 0.00031
O21 -0.00206 0.00051 -0.00014
O22 0.00086 -0.00071 -0.00061
O23 -0.00042 -0.00046 0.00017
O24 -0.02647 -0.00254 0.00624
O25 -0.00037 0.00057 -0.00009
O26 -0.00197 -0.00290 -0.00059
O27 0.00107 0.00106 0.00097
O28 0.00009 -0.00051 -0.00205
O29 0.00212 -0.00721 0.00415
O30 0.00083 -0.00323 0.00170
O31 -0.00314 -0.00344 -0.00089
O32 0.00166 -0.00255 -0.00174
O33 0.00114 -0.00397 -0.00047
O34 -0.00553 -0.00694 -0.01287
O35 0.03280 0.10487 -0.00060
O36 0.00804 -0.01328 -0.00391
O37 0.00517 0.00379 0.00022
O38 0.00032 0.00144 -0.00060
O39 -0.01375 -0.02555 0.00583
O40 -0.00061 -0.00209 0.00006
O41 0.00110 0.00019 -0.00015
O42 0.00156 0.00414 0.00507

O35 moved by 0.00291 0.00333 0.01433; energy -89162.617801
V1 -0.00375 0.00661 -0.00676
V2 0.00037 -0.00049 0.00035
V3 -0.00046 0.00181 -0.00260
V4 -0.00025 -0.00095 -0.00231
V5 -0.00056 -0.00134 -0.00107
V6 -0.00088 0.00221 -0.01062
V7 0.00030 0.00155 -0.00012
V8 0.00140 -0.00575 0.00633
V9 0.00199 -0.00499 0.00395
V10 0.01082 0.00544 0.02510
V11 0.00362 0.00592 0.00039
V12 -0.00100 -0.00051 -0.00052
Sn1 0.00131 0.00134 0.00033
Sn2 0.00074 -0.00026 0.00259
Nb1 0.01271 -0.00299 0.01810
Nb2 -0.00164 -0.00418 0.00066
Nb3 0.00098 -0.00344 -0.01389
Nb4 0.00144 -0.00280 -0.00697
O1 0.00128 0.00027 0.00016
O2 0.00068 -0.00149 0.00215
O3 -0.00097 -0.00123 0.00018
O4 0.00011 0.00038 0.00122
O5 0.00074 -0.00081 -0.00144
O6 0.02268 -0.01369 0.02194
O7 0.00214 0.00040 0.00040
O8 0.00376 0.00033 0.00070
O9 0.00345 0.00772 0.00649
O10 -0.00004 -0.00160 0.00130
O11 -0.00009 -0.00008 0.00305
O12 -0.00036 -0.00016 0.00007
O13 0.01893 0.00275 0.00198
O14 -0.00481 -0.00371 -0.00978
O15 0.00070 -0.00003 0.00031
O16 0.00034 -0.00096 0.00206
O17 0.00024 0.00029 0.00023
O18 -0.00008 0.00007 -0.00168
O19 0.00070 -0.00089 0.00122
O20 -0.00048 0.00070 0.00155
O21 -0.00063 -0.00007 0.00089
O22 0.00043 0.00059 0.00084
O23 -0.00077 -0.00263 0.00103
O24 0.01115 0.01054 -0.00792
O25 -0.00049 0.00183 0.00140
O26 0.00099 0.00037 -0.00062
O27 -0.00196 -0.00040 0.00290
O28 -0.00099 0.00202 0.00677
O29 -0.00143 -0.00142 0.00006
O30 -0.00090 0.00224 -0.00299
O31 -0.00006 -0.00050 -0.00068
O32 -0.00038 0.00072 -0.00058
O33 -0.00077 0.00111 -0.00023
O34 0.00787 0.01507 0.01663
O35 -0.07506 -0.01747 -0.07595
O36 -0.00411 0.00506 -0.00164
O37 0.00972 -0.01321 0.00464
O38 -0.00006 0.00009 -0.00014
O39 -0.00096 0.00146 -0.00588
O40 -0.00013 0.00023 -0.00019
O41 0.00212 0.00218 0.00105
O42 -0.01963 0.00669 0.01551

O35 moved by -0.00291 -0.00333 -0.01433; energy -89162.617806
V1 0.00242 -0.00955 0.00568
V2 -0.00085 0.00144 -0.00084
V3 -0.00032 -0.00069 0.00431
V4 0.00071 -0.00036 0.00177
V5 -0.00119 0.00108 0.00265
V6 -0.00017 -0.00308 0.01040
V7 0.00001 -0.00169 0.00301
V8 -0.00053 0.00613 -0.00743
V9 -0.00093 0.00630 -0.00389
V10 -0.00872 -0.00739 -0.02655
V11 -0.00361 -0.00487 -0.00102
V12 -0.00004 0.00011 0.00032
Sn1 -0.00066 -0.00233 -0.00084
Sn2 0.00000 0.00101 -0.00231
Nb1 -0.01261 0.00283 -0.01862
Nb2 0.00133 0.00547 0.00072
Nb3 0.00028 0.00319 0.01314
Nb4 -0.00106 0.00292 0.00720
O1 -0.00150 0.00027 -0.00038
O2 -0.00082 0.00187 -0.00348
O3 0.00169 0.00048 -0.00042
O4 0.00053 -0.00116 -0.00322
O5 -0.00010 0.00015 0.00117
O6 -0.02352 0.01464 -0.02349
O7 -0.00131 0.00016 -0.00024
O8 -0.00229 0.00018 -0.00078
O9 -0.00366 -0.00664 -0.00695
O10 0.00099 0.00378 -0.00169
O11 -0.00038 0.00067 -0.00248
O12 -0.00002 -0.00015 -0.00051
O13 -0.02037 -0.00310 -0.00183
O14 0.00474 0.00322 0.00957
O15 -0.00024 0.00028 -0.00022
O16 -0.00012 0.00014 -0.00144
O17 -0.00090 -0.00067 -0.00038
O18 -0.00020 0.00063 0.00190
O19 0.00030 0.00011 -0.00178
O20 0.00048 0.00005 -0.00237
O21 -0.00031 0.00035 -0.00079
O22 0.00114 -0.00100 -0.00128
O23 0.00038 0.00234 -0.00151
O24 -0.01043 -0.01127 0.00829
O25 -0.00019 -0.00085 0.00018
O26 -0.00205 -0.00089 0.00009
O27 0.00161 0.00039 -0.00277
O28 0.00069 -0.00207 -0.00722
O29 0.00190 0.00185 -0.00004
O30 0.00107 -0.00304 0.00322
O31 -0.00076 0.00038 0.00119
O32 0.00052 -0.00046 0.00100
O33 0.00089 -0.00165 0.00031
O34 -0.00756 -0.01417 -0.01501
O35 0.07424 0.01679 0.07567
O36 0.00350 -0.00458 0.00129
O37 -0.01047 0.01160 -0.00445
O38 0.00023 0.00080 -0.00033
O39 0.00032 -0.00099 0.00698
O40 0.00020 -0.00083 -0.00027
O41 -0.00107 -0.00177 -0.00092
O42 0.01879 -0.00633 -0.01233

O36 moved by 0.01500 -0.00002 0.00000; energy -89162.615778
V1 0.00010 -0.00332 -0.01209
V2 -0.00101 0.00065 0.00133
V3 -0.00182 0.00302 -0.00178
V4 -0.00524 0.00930 0.00500
V5 0.00029 0.00280 -0.00764
V6 -0.00302 0.00477 -0.02066
V7 -0.00134 -0.00156 -0.00026
V8 0.02137 -0.01828 0.00775
V9 0.13023 0.04710 0.02419
V10 0.01187 -0.04568 -0.00117
V11 -0.00961 -0.01575 -0.00198
V12 -0.00415 0.01169 -0.00248
Sn1 0.00031 -0.00254 0.01223
Sn2 0.06126 -0.01721 -0.00606
Nb1 -0.02726 0.01479 -0.00167
Nb2 0.00565 -0.00286 0.01683
Nb3 0.00468 -0.00466 -0.00547
Nb4 0.00037 -0.00499 0.01548
O1 -0.00662 0.00042 -0.00030
O2 -0.00012 -0.00081 0.00173
O3 -0.00492 -0.00265 -0.00019
O4 0.00067 -0.00090 -0.00198
O5 0.01599 -0.01405 0.02103
O6 -0.00053 0.00734 0.01226
O7 -0.00021 0.00066 0.00045
O8 0.00518 0.00063 -0.00034
O9 0.00040 0.00482 -0.00121
O10 -0.00060 -0.00287 0.00152
O11 -0.00125 0.00101 0.00335
O12 -0.00066 0.00026 0.00059
O13 0.05709 0.03374 0.00328
O14 0.00123 -0.00124 -0.00053
O15 0.00248 -0.00020 0.00040
O16 0.00206 -0.00126 0.00478
O17 -0.00318 -0.00120 0.00031
O18 -0.00195 0.00257 0.00117
O19 0.00241 -0.00244 -0.00109
O20 0.00056 0.00061 -0.00398
O21 0.00840 -0.00066 0.00174
O22 0.00276 -0.00004 0.00139
O23 0.00093 0.00407 -0.00262
O24 0.00474 0.01627 -0.00596
O25 0.01071 -0.00404 -0.02596
O26 -0.00315 -0.01620 -0.00613
O27 -0.00070 -0.00171 -0.00115
O28 -0.00099 0.00182 0.00509
O29 0.00007 0.00293 -0.00023
O30 -0.00527 0.02663 -0.02095
O31 0.04148 0.02016 0.00429
O32 0.00154 -0.00100 -0.00408
O33 -0.00815 0.02197 0.01664
O34 0.02334 -0.02378 0.02597
O35 -0.00327 -0.00831 -0.00145
O36 -0.36111 -0.03001 -0.00733
O37 0.00277 0.00229 -0.00173
O38 0.00002 -0.00028 0.00087
O39 0.03474 -0.02130 -0.02350
O40 0.00465 0.00097 -0.00077
O41 -0.00523 -0.00132 0.00034
O42 0.00101 0.00984 -0.01731

O36 moved by -0.01500 0.00002 0.00000; energy -89162.615794
V1 -0.00155 0.00043 0.01091
V2 0.00054 0.00026 -0.00186
V3 0.00107 -0.00189 0.00340
V4 0.00566 -0.01056 -0.00552
V5 -0.00194 -0.00294 0.00900
V6 0.00198 -0.00564 0.02018
V7 0.00166 0.00139 0.00314
V8 -0.02020 0.01867 -0.00891
V9 -0.11584 -0.03850 -0.02076
V10 -0.01459 0.04327 -0.00050
V11 0.00946 0.01656 0.00128
V12 0.00311 -0.01214 0.00225
Sn1 0.00045 0.00154 -0.01259
Sn2 -0.07244 0.02310 0.00818
Nb1 0.02824 -0.01436 0.00167
Nb2 -0.00591 0.00419 -0.01531
Nb3 -0.00345 0.00439 0.00463
Nb4 -0.00011 0.00512 -0.01498
O1 0.00641 0.00012 0.00008
O2 -0.00001 0.00115 -0.00304
O3 0.00557 0.00181 0.00006
O4 -0.00005 0.00014 0.00002
O5 -0.01543 0.01352 -0.02164
O6 0.00032 -0.00666 -0.01347
O7 0.00104 -0.00011 -0.00028
O8 -0.00360 -0.00008 0.00022
O9 -0.00051 -0.00354 0.00093
O10 0.00155 0.00500 -0.00189
O11 0.00081 -0.00044 -0.00276
O12 0.00024 -0.00059 -0.00106
O13 -0.05963 -0.03466 -0.00305
O14 -0.00144 0.00067 0.00027
O15 -0.00202 0.00046 -0.00031
O16 -0.00181 0.00041 -0.00409
O17 0.00251 0.00080 -0.00043
O18 0.00163 -0.00181 -0.00086
O19 -0.00140 0.00166 0.00055
O20 -0.00053 0.00014 0.00315
O21 -0.00923 0.00093 -0.00161
O22 -0.00124 -0.00037 -0.00173
O23 -0.00131 -0.00430 0.00212
O24 -0.00405 -0.01691 0.00620
O25 -0.01132 0.00502 0.02777
O26 0.00216 0.01562 0.00556
O27 0.00029 0.00165 0.00142
O28 0.00068 -0.00185 -0.00548
O29 0.00032 -0.00249 0.00026
O30 0.00511 -0.02720 0.02090
O31 -0.04123 -0.01990 -0.00369
O32 -0.00142 0.00130 0.00454
O33 0.00793 -0.02239 -0.01624
O34 -0.02298 0.02354 -0.02416
O35 0.00527 0.00749 0.00112
O36 0.35881 0.01931 0.00218
O37 -0.00373 -0.00379 0.00194
O38 0.00016 0.00123 -0.00136
O39 -0.03451 0.02143 0.02372
O40 -0.00457 -0.00156 0.00029
O41 0.00618 0.00170 -0.00027
O42 -0.00111 -0.00933 0.01989

O36 moved by 0.00253 0.01479 -0.00001; energy -89162.617203
V1 -0.00311 0.00677 -0.00471
V2 -0.00163 -0.00109 -0.00146
V3 -0.00132 -0.00068 0.00122
V4 -0.00122 0.00268 -0.00097
V5 -0.00130 0.00402 -0.00754
V6 -0.00041 0.00051 -0.00361
V7 -0.00212 -0.00446 0.00033
V8 0.00485 -0.03296 0.00552
V9 0.07320 0.05485 0.01641
V10 -0.02816 -0.05673 0.00595
V11 -0.00332 -0.01275 -0.00177
V12 -0.00002 -0.00149 0.00320
Sn1 0.00113 0.00215 0.00303
Sn2 -0.04048 0.03642 0.00708
Nb1 -0.00293 0.00319 -0.00047
Nb2 0.00335 -0.00675 0.01986
Nb3 0.00340 -0.00601 -0.00565
Nb4 -0.00347 0.00833 0.02000
O1 -0.00415 0.00155 -0.00073
O2 0.00019 -0.00057 -0.00131
O3 -0.00167 -0.00397 -0.00173
O4 0.00072 -0.00079 -0.00344
O5 0.00003 -0.00354 -0.00211
O6 0.00418 0.00661 0.02039
O7 0.00104 0.00079 0.00073
O8 0.00246 -0.00078 -0.00012
O9 0.00109 0.00839 -0.00200
O10 0.00024 0.00229 -0.00067
O11 -0.00038 -0.00062 0.00264
O12 -0.00001 0.00050 0.00056
O13 0.03281 0.01163 0.00048
O14 -0.00038 0.00005 0.00314
O15 0.00164 0.00023 0.00040
O16 0.00068 -0.00028 0.00301
O17 -0.00143 -0.00008 0.00100
O18 -0.00103 0.00435 0.00397
O19 0.00103 -0.00093 -0.00041
O20 0.00106 -0.00140 -0.00180
O21 0.00308 -0.00031 0.00004
O22 0.00188 -0.00121 0.00090
O23 0.00131 0.00651 -0.00378
O24 0.01261 0.03598 -0.01518
O25 0.00177 -0.00508 -0.00007
O26 0.00086 0.01133 0.00184
O27 -0.00063 -0.00058 0.00049
O28 -0.00045 0.00063 0.00171
O29 0.00135 0.00297 -0.00042
O30 0.00889 0.03548 -0.02338
O31 0.01676 0.01150 0.00281
O32 0.00041 0.00049 -0.00155
O33 0.00040 0.02262 0.01966
O34 0.00016 -0.00870 0.00480
O35 -0.01160 0.01381 0.00333
O36 -0.08735 -0.15824 -0.01621
O37 0.00142 0.00762 -0.00372
O38 0.00065 0.00345 -0.00134
O39 0.00528 -0.01234 -0.00668
O40 0.00134 -0.00034 -0.00153
O41 -0.00404 -0.00329 -0.00078
O42 0.01138 0.01828 -0.03939

O36 moved by -0.00253 -0.01479 0.00001; energy -89162.617187
V1 0.00183 -0.00985 0.00353
V2 0.00121 0.00202 0.00087
V3 0.00055 0.00177 0.00048
V4 0.00167 -0.00391 0.00051
V5 -0.00037 -0.00418 0.00891
V6 -0.00065 -0.00149 0.00355
V7 0.00249 0.00438 0.00250
V8 -0.00390 0.03391 -0.00696
V9 -0.06723 -0.05330 -0.01543
V10 0.02644 0.05368 -0.00840
V11 0.00324 0.01389 0.00114
V12 -0.00098 0.00119 -0.00348
Sn1 -0.00048 -0.00317 -0.00357
Sn2 0.04050 -0.03638 -0.00684
Nb1 0.00352 -0.00333 0.00044
Nb2 -0.00358 0.00813 -0.01828
Nb3 -0.00225 0.00583 0.00506
Nb4 0.00389 -0.00849 -0.01992
O1 0.00387 -0.00101 0.00050
O2 -0.00034 0.00092 0.00004
O3 0.00237 0.00317 0.00157
O4 -0.00008 0.00001 0.00145
O5 0.00072 0.00278 0.00201
O6 -0.00461 -0.00595 -0.02220
O7 -0.00028 -0.00025 -0.00056
O8 -0.00098 0.00134 0.00002
O9 -0.00120 -0.00711 0.00166
O10 0.00074 -0.00007 0.00027
O11 -0.00006 0.00119 -0.00207
O12 -0.00036 -0.00079 -0.00103
O13 -0.03466 -0.01159 -0.00022
O14 0.00017 -0.00054 -0.00331
O15 -0.00124 0.00003 -0.00031
O16 -0.00045 -0.00058 -0.00236
O17 0.00074 -0.00036 -0.00114
O18 0.00072 -0.00364 -0.00361
O19 -0.00002 0.00016 -0.00017
O20 -0.00106 0.00218 0.00100
O21 -0.00409 0.00061 0.00006
O22 -0.00033 0.00080 -0.00123
O23 -0.00172 -0.00687 0.00336
O24 -0.01237 -0.03786 0.01599
O25 -0.00236 0.00608 0.00133
O26 -0.00217 -0.01198 -0.00237
O27 0.00028 0.00055 -0.00021
O28 0.00017 -0.00072 -0.00225
O29 -0.00082 -0.00260 0.00047
O30 -0.00829 -0.03546 0.02314
O31 -0.01771 -0.01158 -0.00229
O32 -0.00028 -0.00022 0.00200
O33 -0.00013 -0.02312 -0.01909
O34 -0.00027 0.00911 -0.00370
O35 0.01433 -0.01520 -0.00383
O36 0.08299 0.16140 0.01509
O37 -0.00241 -0.00903 0.00392
O38 -0.00048 -0.00254 0.00089
O39 -0.00604 0.01296 0.00770
O40 -0.00124 -0.00029 0.00107
O41 0.00511 0.00373 0.00086
O42 -0.01204 -0.01839 0.04342

O36 moved by 0.00291 0.00333 0.01433; energy -89162.617570
V1 -0.00514 0.00021 -0.01256
V2 -0.00095 0.00075 -0.00335
V3 -0.00146 0.00046 -0.00239
V4 0.00032 -0.00237 -0.00474
V5 -0.00165 0.00093 -0.00919
V6 -0.00131 0.00372 -0.01133
V7 -0.00050 -0.00016 -0.00266
V8 0.00787 -0.02054 0.01210
V9 0.06085 0.03044 0.03576
V10 -0.01321 -0.03817 0.01995
V11 -0.00352 -0.00941 0.00159
V12 -0.00238 0.00673 -0.00211
Sn1 0.00224 -0.00071 -0.00120
Sn2 -0.02032 0.01690 0.01655
Nb1 -0.00414 0.00104 0.00693
Nb2 0.00271 0.00303 0.00533
Nb3 0.00319 -0.00449 -0.01033
Nb4 0.00038 0.00481 -0.00002
O1 -0.00207 0.00007 0.00017
O2 0.00068 -0.00157 0.00365
O3 -0.00245 -0.00507 0.00624
O4 0.00008 -0.00002 0.00109
O5 0.01102 -0.00962 0.00983
O6 0.00505 0.01420 0.01921
O7 0.00142 0.00070 0.00117
O8 0.00369 0.00072 0.00102
O9 -0.00026 0.00166 0.00047
O10 -0.00013 -0.00137 0.00098
O11 -0.00056 0.00034 0.00507
O12 0.00060 0.00094 0.00090
O13 0.01967 0.00939 -0.00393
O14 0.00003 -0.00038 -0.00002
O15 0.00104 0.00009 0.00052
O16 0.00028 0.00042 0.00132
O17 -0.00049 0.00087 0.00139
O18 -0.00108 0.00196 0.00093
O19 0.00036 -0.00027 0.00213
O20 0.00052 -0.00088 0.00254
O21 0.00161 -0.00061 0.00115
O22 0.00139 -0.00030 0.00147
O23 -0.00027 -0.00090 0.00049
O24 0.00774 0.02040 -0.00900
O25 -0.00634 0.00127 0.00857
O26 -0.00117 0.00114 -0.00278
O27 -0.00079 0.00005 0.00086
O28 -0.00066 0.00181 0.00628
O29 0.00114 0.00204 -0.00101
O30 -0.00259 0.00544 -0.01244
O31 0.01514 0.00937 0.00137
O32 0.00084 -0.00060 -0.00285
O33 0.00241 0.02756 0.01531
O34 0.01453 -0.01257 0.00876
O35 -0.00538 0.00575 -0.00142
O36 -0.08163 -0.05403 -0.09816
O37 0.00117 0.00486 -0.00329
O38 -0.00007 -0.00063 0.00100
O39 -0.00518 -0.00322 -0.00710
O40 0.00159 -0.00047 0.00019
O41 -0.00064 -0.00110 0.00151
O42 -0.00319 -0.01059 -0.00194

O36 moved by -0.00291 -0.00333 -0.01433; energy -89162.617571
V1 0.00392 -0.00322 0.01151
V2 0.00053 0.00018 0.00272
V3 0.00070 0.00063 0.00408
V4 0.00013 0.00106 0.00419
V5 -0.00003 -0.00112 0.01060
V6 0.00023 -0.00464 0.01113
V7 0.00083 0.00001 0.00553
V8 -0.00686 0.02115 -0.01333
V9 -0.05721 -0.02831 -0.03640
V10 0.01151 0.03643 -0.02188
V11 0.00343 0.01040 -0.00222
V12 0.00137 -0.00715 0.00188
Sn1 -0.00162 -0.00028 0.00064
Sn2 0.02162 -0.01669 -0.01658
Nb1 0.00488 -0.00112 -0.00683
Nb2 -0.00306 -0.00173 -0.00402
Nb3 -0.00203 0.00434 0.00967
Nb4 -0.00002 -0.00469 0.00031
O1 0.00188 0.00047 -0.00040
O2 -0.00084 0.00193 -0.00497
O3 0.00321 0.00441 -0.00666
O4 0.00055 -0.00075 -0.00307
O5 -0.01052 0.00907 -0.01016
O6 -0.00558 -0.01399 -0.02115
O7 -0.00065 -0.00016 -0.00100
O8 -0.00223 -0.00018 -0.00112
O9 0.00015 -0.00044 -0.00076
O10 0.00110 0.00356 -0.00137
O11 0.00012 0.00023 -0.00451
O12 -0.00098 -0.00123 -0.00136
O13 -0.02122 -0.00940 0.00426
O14 -0.00025 -0.00011 -0.00012
O15 -0.00060 0.00017 -0.00043
O16 -0.00005 -0.00125 -0.00068
O17 -0.00017 -0.00127 -0.00153
O18 0.00077 -0.00122 -0.00061
O19 0.00064 -0.00049 -0.00270
O20 -0.00049 0.00163 -0.00334
O21 -0.00255 0.00089 -0.00103
O22 0.00014 -0.00010 -0.00181
O23 -0.00012 0.00064 -0.00097
O24 -0.00726 -0.02160 0.00943
O25 0.00548 -0.00024 -0.00685
O26 0.00001 -0.00178 0.00221
O27 0.00043 -0.00008 -0.00057
O28 0.00036 -0.00189 -0.00678
O29 -0.00064 -0.00163 0.00104
O30 0.00262 -0.00651 0.01271
O31 -0.01586 -0.00935 -0.00076
O32 -0.00073 0.00088 0.00331
O33 -0.00206 -0.02761 -0.01484
O34 -0.01431 0.01275 -0.00751
O35 0.00769 -0.00675 0.00108
O36 0.07817 0.05466 0.09905
O37 -0.00215 -0.00622 0.00346
O38 0.00024 0.00156 -0.00147
O39 0.00443 0.00388 0.00822
O40 -0.00152 -0.00014 -0.00065
O41 0.00165 0.00149 -0.00139
O42 0.00284 0.01091 0.00475

O37 moved by 0.01500 -0.00002 0.00000; energy -89162.617465
V1 -0.00176 -0.00292 -0.00031
V2 0.00052 0.00182 0.00974
V3 -0.00097 0.00397 0.00553
V4 0.00292 -0.00565 0.00291
V5 -0.00181 -0.00132 0.00211
V6 0.00529 -0.00004 -0.00193
V7 0.00021 0.00108 0.00079
V8 -0.01688 0.00415 -0.00232
V9 -0.00744 -0.00672 -0.00475
V10 -0.01635 -0.00428 -0.00113
V11 0.06914 0.06330 -0.01333
V12 0.00090 -0.00062 -0.00446
Sn1 0.00095 -0.00196 0.00312
Sn2 0.00623 -0.00456 -0.00163
Nb1 0.01874 -0.04110 0.02941
Nb2 -0.00090 0.00119 0.00020
Nb3 0.00060 0.00015 0.00019
Nb4 -0.00141 -0.00100 -0.00068
O1 -0.00006 -0.00025 -0.00016
O2 -0.00018 0.00066 -0.00084
O3 0.00016 0.00037 -0.00037
O4 0.00050 -0.00129 -0.00276
O5 -0.00051 0.00110 0.00016
O6 0.00070 0.00018 -0.00038
O7 0.00172 0.00028 -0.00084
O8 0.00206 0.00167 -0.00075
O9 -0.00002 -0.00029 -0.00001
O10 0.00013 -0.00366 -0.00399
O11 -0.00029 0.00084 -0.00064
O12 0.00037 -0.00025 -0.00080
O13 0.00401 0.01028 -0.00293
O14 0.00025 -0.00095 -0.01692
O15 -0.00082 -0.00028 -0.00031
O16 -0.00582 0.00149 -0.01328
O17 -0.00108 -0.00033 -0.00051
O18 0.00536 -0.00296 0.00062
O19 0.00032 0.00006 -0.00183
O20 -0.00048 0.00226 -0.00267
O21 -0.00247 0.00302 0.00289
O22 0.00164 0.00067 -0.00084
O23 -0.00017 -0.00083 -0.00001
O24 0.01547 0.00233 -0.00197
O25 -0.00119 0.00168 0.00105
O26 0.00148 -0.01384 -0.00047
O27 -0.00191 0.00023 -0.00097
O28 -0.00022 -0.00025 -0.00083
O29 0.03420 0.01532 -0.00142
O30 0.00136 0.00024 0.00199
O31 0.00313 0.02240 0.00874
O32 -0.00214 0.00646 0.00994
O33 0.00256 0.00118 0.00032
O34 -0.00110 0.00127 0.00202
O35 0.02027 -0.00939 0.00843
O36 0.00299 0.00164 0.00060
O37 -0.13547 -0.05903 -0.00387
O38 -0.00085 -0.00262 0.00046
O39 -0.00389 0.01349 -0.00194
O40 0.00065 0.00075 -0.00043
O41 0.00063 0.00093 0.00018
O42 0.00081 -0.00007 0.00183

O37 moved by -0.01500 0.00002 0.00000; energy -89162.617479
V1 0.00047 0.00001 -0.00079
V2 -0.00096 -0.00086 -0.01051
V3 0.00019 -0.00295 -0.00384
V4 -0.00245 0.00439 -0.00352
V5 0.00004 0.00111 -0.00062
V6 -0.00631 -0.00086 0.00186
V7 0.00009 -0.00122 0.00197
V8 0.01799 -0.00350 0.00126
V9 0.00839 0.00819 0.00488
V10 0.01463 0.00281 -0.00053
V11 -0.06884 -0.06470 0.01288
V12 -0.00190 0.00014 0.00423
Sn1 -0.00032 0.00102 -0.00372
Sn2 -0.00545 0.00527 0.00194
Nb1 -0.01759 0.03976 -0.02852
Nb2 0.00059 0.00007 0.00128
Nb3 0.00057 -0.00037 -0.00091
Nb4 0.00182 0.00111 0.00078
O1 -0.00019 0.00080 -0.00007
O2 0.00005 -0.00031 -0.00043
O3 0.00058 -0.00112 0.00014
O4 0.00014 0.00053 0.00077
O5 0.00114 -0.00175 -0.00048
O6 -0.00105 0.00046 -0.00104
O7 -0.00092 0.00028 0.00103
O8 -0.00061 -0.00120 0.00069
O9 -0.00008 0.00158 -0.00030
O10 0.00086 0.00589 0.00360
O11 -0.00018 -0.00025 0.00121
O12 -0.00071 -0.00005 0.00038
O13 -0.00575 -0.01037 0.00309
O14 -0.00055 0.00053 0.01702
O15 0.00128 0.00054 0.00042
O16 0.00611 -0.00222 0.01403
O17 0.00041 -0.00006 0.00038
O18 -0.00551 0.00358 -0.00023
O19 0.00067 -0.00084 0.00131
O20 0.00048 -0.00154 0.00194
O21 0.00145 -0.00274 -0.00278
O22 -0.00006 -0.00111 0.00040
O23 -0.00022 0.00055 -0.00044
O24 -0.01454 -0.00321 0.00219
O25 0.00050 -0.00072 0.00060
O26 -0.00263 0.01305 -0.00013
O27 0.00156 -0.00026 0.00127
O28 -0.00007 0.00019 0.00035
O29 -0.03502 -0.01563 0.00160
O30 -0.00119 -0.00108 -0.00188
O31 -0.00409 -0.02264 -0.00827
O32 0.00235 -0.00611 -0.00944
O33 -0.00243 -0.00186 -0.00021
O34 0.00116 -0.00096 -0.00092
O35 -0.01812 0.00861 -0.00911
O36 -0.00351 -0.00112 -0.00090
O37 0.13455 0.06226 0.00282
O38 0.00102 0.00355 -0.00091
O39 0.00350 -0.01317 0.00310
O40 -0.00058 -0.00136 -0.00002
O41 0.00043 -0.00055 -0.00005
O42 -0.00121 0.00041 0.00118

O37 moved by 0.00253 0.01479 -0.00001; energy -89162.615768
V1 -0.00362 -0.01180 0.00318
V2 0.00258 0.00433 0.04128
V3 -0.00475 0.01922 0.01815
V4 0.01089 -0.02605 0.01611
V5 -0.00272 -0.00634 0.00889
V6 0.00704 0.00137 -0.01505
V7 0.00418 0.00466 0.00821
V8 -0.01792 0.00768 -0.01197
V9 -0.01091 -0.03292 -0.01895
V10 0.00530 0.00974 -0.00505
V11 0.04297 0.09308 -0.01759
V12 0.00280 -0.00236 -0.02006
Sn1 0.00214 -0.00882 0.01731
Sn2 0.00793 -0.03355 -0.00915
Nb1 0.00830 0.10902 -0.05296
Nb2 -0.00058 0.00220 -0.00186
Nb3 0.00083 0.00241 0.00461
Nb4 -0.00245 -0.00416 -0.00554
O1 -0.00157 -0.00131 0.00022
O2 -0.00130 0.00355 -0.00416
O3 -0.00059 0.00398 -0.00176
O4 0.00107 -0.00387 -0.00709
O5 -0.00152 0.00727 0.00196
O6 0.00067 0.00203 -0.00733
O7 0.00445 -0.00021 -0.00356
O8 0.00569 0.00680 -0.00383
O9 -0.00065 -0.00448 0.00093
O10 -0.00365 -0.01221 0.00467
O11 -0.00065 0.00296 -0.00509
O12 0.00038 -0.00100 -0.00345
O13 0.03765 0.03260 0.00240
O14 0.01080 -0.02645 -0.06694
O15 -0.00362 -0.00141 -0.00219
O16 -0.00734 0.02310 -0.05694
O17 -0.00392 0.00058 -0.00289
O18 0.00204 -0.00151 -0.00323
O19 0.00040 0.00095 -0.00714
O20 -0.00221 0.00928 -0.01095
O21 -0.00003 0.00438 0.00607
O22 0.00471 0.00520 -0.00237
O23 -0.00121 -0.00567 0.00089
O24 0.00326 -0.02233 0.00927
O25 -0.00290 0.00870 0.00051
O26 -0.02037 0.02176 0.00415
O27 -0.00546 0.00039 -0.00455
O28 -0.00026 -0.00009 -0.00167
O29 0.06460 -0.00642 0.00173
O30 0.00123 0.00448 0.00749
O31 0.00830 0.05898 0.01993
O32 0.00092 0.01842 0.03747
O33 0.00163 0.01139 0.00009
O34 -0.00798 0.02416 0.01473
O35 -0.03749 0.00051 -0.00351
O36 0.00326 0.00822 0.00324
O37 -0.07910 -0.35223 0.12196
O38 -0.00315 -0.01269 0.00056
O39 -0.02452 0.05440 -0.01050
O40 0.00410 0.00510 -0.00056
O41 0.00085 0.00439 0.00071
O42 0.00150 0.00060 0.01115

O37 moved by -0.00253 -0.01479 0.00001; energy -89162.615763
V1 0.00230 0.00895 -0.00432
V2 -0.00300 -0.00334 -0.04186
V3 0.00404 -0.01856 -0.01660
V4 -0.01064 0.02510 -0.01693
V5 0.00096 0.00619 -0.00742
V6 -0.00819 -0.00200 0.01498
V7 -0.00387 -0.00490 -0.00537
V8 0.01978 -0.00742 0.01089
V9 0.01219 0.03452 0.01901
V10 -0.00734 -0.01079 0.00335
V11 -0.05015 -0.10761 0.01894
V12 -0.00381 0.00176 0.01962
Sn1 -0.00150 0.00788 -0.01786
Sn2 -0.00732 0.03420 0.00948
Nb1 -0.00875 -0.09680 0.04354
Nb2 0.00030 -0.00103 0.00334
Nb3 0.00034 -0.00263 -0.00539
Nb4 0.00288 0.00445 0.00579
O1 0.00130 0.00188 -0.00043
O2 0.00117 -0.00320 0.00289
O3 0.00129 -0.00474 0.00152
O4 -0.00043 0.00314 0.00516
O5 0.00215 -0.00787 -0.00234
O6 -0.00097 -0.00146 0.00609
O7 -0.00358 0.00076 0.00373
O8 -0.00420 -0.00633 0.00378
O9 0.00056 0.00580 -0.00122
O10 0.00470 0.01441 -0.00536
O11 0.00019 -0.00240 0.00571
O12 -0.00077 0.00073 0.00305
O13 -0.03882 -0.03242 -0.00222
O14 -0.01079 0.02522 0.06632
O15 0.00411 0.00170 0.00230
O16 0.00787 -0.02430 0.05909
O17 0.00337 -0.00092 0.00280
O18 -0.00254 0.00237 0.00356
O19 0.00058 -0.00171 0.00670
O20 0.00222 -0.00862 0.01020
O21 -0.00091 -0.00417 -0.00599
O22 -0.00319 -0.00570 0.00194
O23 0.00082 0.00543 -0.00137
O24 -0.00298 0.02141 -0.00888
O25 0.00226 -0.00780 0.00113
O26 0.01968 -0.02262 -0.00478
O27 0.00507 -0.00045 0.00485
O28 -0.00002 0.00002 0.00116
O29 -0.06609 0.00764 -0.00176
O30 -0.00112 -0.00527 -0.00744
O31 -0.00940 -0.06015 -0.01964
O32 -0.00086 -0.01800 -0.03718
O33 -0.00158 -0.01203 0.00007
O34 0.00793 -0.02372 -0.01345
O35 0.04024 -0.00189 0.00330
O36 -0.00388 -0.00781 -0.00358
O37 0.08698 0.35497 -0.11471
O38 0.00329 0.01351 -0.00096
O39 0.02382 -0.05328 0.01151
O40 -0.00397 -0.00566 0.00012
O41 0.00019 -0.00407 -0.00059
O42 -0.00189 -0.00035 -0.00828

O37 moved by 0.00291 0.00333 0.01433; energy -89162.617508
V1 0.00073 -0.00016 -0.00292
V2 0.00047 0.00174 -0.01335
V3 0.00088 0.00246 -0.00821
V4 -0.00275 0.00473 -0.00488
V5 0.00013 0.00018 -0.00079
V6 0.00210 -0.00924 -0.00425
V7 -0.00210 0.00066 -0.00327
V8 0.00015 0.00279 0.00729
V9 0.00139 0.00291 0.00826
V10 -0.00831 -0.00243 0.00286
V11 0.03883 0.07025 0.01435
V12 0.00175 -0.00530 -0.00828
Sn1 -0.00053 -0.00001 -0.00649
Sn2 0.00041 0.00389 0.00402
Nb1 0.00173 -0.07806 0.07582
Nb2 0.00075 0.00071 -0.00033
Nb3 0.00117 -0.00126 -0.00579
Nb4 -0.00220 -0.00121 -0.00015
O1 -0.00357 0.00088 0.00031
O2 0.00013 -0.00039 0.00362
O3 0.00106 -0.00116 0.00092
O4 -0.00011 0.00090 0.00331
O5 -0.00060 0.00028 -0.00076
O6 -0.00031 0.00021 0.00078
O7 -0.00189 0.00035 0.00129
O8 -0.00068 -0.00159 0.00138
O9 0.00008 0.00005 0.00085
O10 -0.00380 0.00463 0.01105
O11 -0.00047 0.00004 0.00249
O12 -0.00095 -0.00050 0.00020
O13 -0.00970 -0.00164 -0.00502
O14 -0.00258 -0.00483 0.02261
O15 0.00218 -0.00013 0.00078
O16 -0.00459 -0.01744 0.01106
O17 0.00066 -0.00025 0.00063
O18 0.00396 -0.00311 -0.00114
O19 0.00117 -0.00137 0.00234
O20 0.00071 -0.00163 0.00427
O21 0.00064 0.00474 0.00490
O22 -0.00050 -0.00039 0.00050
O23 -0.00020 0.00000 0.00042
O24 0.00124 0.00499 -0.00324
O25 0.00019 -0.00008 0.00011
O26 -0.00289 0.00034 -0.00350
O27 0.00185 0.00016 0.00170
O28 -0.00085 0.00184 0.00550
O29 -0.00305 -0.00014 -0.00365
O30 0.00009 -0.00046 -0.00287
O31 -0.00099 -0.00618 -0.00131
O32 0.00503 0.01892 0.01936
O33 0.00018 -0.00150 -0.00110
O34 -0.00176 0.00676 -0.00634
O35 0.02016 -0.00594 0.00092
O36 -0.00071 -0.00107 -0.00147
O37 -0.04357 0.02396 -0.13292
O38 0.00051 -0.00019 0.00219
O39 0.00778 -0.01215 0.00692
O40 0.00209 0.00019 0.00115
O41 -0.00045 0.00056 0.00040
O42 -0.00006 -0.00031 -0.00256

O37 moved by -0.00291 -0.00333 -0.01433; energy -89162.617521
V1 -0.00207 -0.00279 0.00180
V2 -0.00090 -0.00077 0.01288
V3 -0.00165 -0.00133 0.00991
V4 0.00322 -0.00606 0.00432
V5 -0.00189 -0.00043 0.00238
V6 -0.00309 0.00824 0.00413
V7 0.00240 -0.00078 0.00612
V8 0.00070 -0.00222 -0.00845
V9 -0.00053 -0.00167 -0.00824
V10 0.00665 0.00114 -0.00455
V11 -0.03836 -0.06866 -0.01435
V12 -0.00274 0.00489 0.00802
Sn1 0.00119 -0.00098 0.00593
Sn2 0.00039 -0.00336 -0.00377
Nb1 -0.00084 0.08016 -0.07539
Nb2 -0.00108 0.00056 0.00171
Nb3 0.00001 0.00102 0.00504
Nb4 0.00256 0.00131 0.00032
O1 0.00338 -0.00034 -0.00052
O2 -0.00026 0.00075 -0.00493
O3 -0.00032 0.00041 -0.00114
O4 0.00075 -0.00167 -0.00529
O5 0.00124 -0.00092 0.00049
O6 -0.00003 0.00041 -0.00214
O7 0.00272 0.00020 -0.00112
O8 0.00218 0.00213 -0.00146
O9 -0.00018 0.00122 -0.00115
O10 0.00460 -0.00238 -0.01121
O11 -0.00001 0.00056 -0.00194
O12 0.00058 0.00020 -0.00065
O13 0.00822 0.00156 0.00526
O14 0.00245 0.00456 -0.02328
O15 -0.00172 0.00038 -0.00068
O16 0.00479 0.01646 -0.01038
O17 -0.00132 -0.00013 -0.00077
O18 -0.00417 0.00376 0.00136
O19 -0.00018 0.00059 -0.00288
O20 -0.00071 0.00238 -0.00507
O21 -0.00158 -0.00434 -0.00467
O22 0.00207 -0.00003 -0.00096
O23 -0.00019 -0.00029 -0.00088
O24 -0.00071 -0.00606 0.00368
O25 -0.00088 0.00108 0.00148
O26 0.00173 -0.00076 0.00300
O27 -0.00223 -0.00018 -0.00141
O28 0.00055 -0.00189 -0.00596
O29 0.00376 0.00060 0.00369
O30 0.00009 -0.00035 0.00309
O31 0.00018 0.00636 0.00195
O32 -0.00513 -0.01913 -0.01933
O33 -0.00003 0.00097 0.00117
O34 0.00174 -0.00630 0.00740
O35 -0.01801 0.00501 -0.00130
O36 0.00021 0.00164 0.00119
O37 0.04207 -0.02812 0.13232
O38 -0.00037 0.00106 -0.00266
O39 -0.00832 0.01264 -0.00583
O40 -0.00204 -0.00081 -0.00160
O41 0.00149 -0.00015 -0.00027
O42 -0.00033 0.00062 0.00554

O38 moved by 0.01500 -0.00002 0.00000; energy -89162.617314
V1 -0.00741 -0.00946 -0.00632
V2 0.07812 0.10000 -0.01090
V3 -0.00162 -0.00070 -0.00074
V4 0.00198 -0.00623 0.00221
V5 -0.00161 -0.00115 0.00204
V6 -0.00051 0.00035 -0.00281
V7 0.00467 -0.00093 -0.00036
V8 0.00090 0.00107 0.00005
V9 -0.00019 -0.00045 0.00076
V10 -0.00136 -0.00008 -0.00123
V11 0.00149 0.00219 0.00510
V12 0.02384 -0.03889 0.02221
Sn1 0.00248 -0.00613 -0.00167
Sn2 0.00118 -0.00114 0.00406
Nb1 0.00273 -0.00265 -0.00763
Nb2 -0.01540 0.00023 -0.00028
Nb3 -0.02451 0.00664 -0.00298
Nb4 -0.00016 0.00379 0.00488
O1 0.02083 -0.01482 0.01579
O2 -0.00082 0.00038 -0.00062
O3 0.00374 0.00159 0.00059
O4 0.00116 -0.00042 0.00005
O5 -0.00374 0.01136 -0.00086
O6 0.00083 0.00095 0.00101
O7 0.04056 0.01654 -0.00069
O8 0.00640 0.01501 0.00489
O9 0.01750 0.00044 -0.00294
O10 0.00056 0.00070 0.00018
O11 0.00160 0.00243 0.00031
O12 0.00030 0.00055 -0.00003
O13 0.00019 0.00160 0.00006
O14 -0.00454 0.00688 0.01692
O15 -0.00155 0.00255 0.00205
O16 -0.00071 0.00072 -0.00106
O17 0.00060 0.00136 -0.00023
O18 -0.00018 0.00013 -0.00024
O19 0.00003 0.00057 0.00099
O20 -0.00347 0.00204 -0.01427
O21 -0.00193 -0.00024 -0.00013
O22 0.00049 -0.00016 -0.00045
O23 -0.00048 -0.00419 -0.00338
O24 0.00034 -0.00161 0.00025
O25 -0.00044 0.00083 -0.00072
O26 -0.00180 -0.00058 -0.00119
O27 -0.00176 -0.01093 0.00003
O28 0.00659 -0.00311 0.00351
O29 0.00019 0.00015 -0.00051
O30 0.00093 -0.00044 -0.00047
O31 0.00017 0.00068 -0.00090
O32 -0.00085 0.00215 -0.01158
O33 0.00003 0.00001 -0.00058
O34 -0.00022 0.00085 0.00112
O35 0.00119 -0.00075 -0.00031
O36 -0.00033 0.00085 -0.00043
O37 -0.00143 -0.00378 0.00145
O38 -0.15622 -0.09266 -0.00938
O39 -0.00088 0.00270 -0.00054
O40 0.01072 0.01348 -0.00339
O41 0.00190 0.00009 -0.00034
O42 -0.00005 -0.00038 -0.00031

O38 moved by -0.01500 0.00002 0.00000; energy -89162.617312
V1 0.00619 0.00642 0.00513
V2 -0.07867 -0.09566 0.01012
V3 0.00083 0.00181 0.00246
V4 -0.00152 0.00486 -0.00275
V5 -0.00015 0.00089 -0.00044
V6 -0.00054 -0.00127 0.00279
V7 -0.00438 0.00074 0.00311
V8 -0.00001 -0.00053 -0.00126
V9 0.00116 0.00173 -0.00076
V10 -0.00026 -0.00127 -0.00048
V11 -0.00157 -0.00120 -0.00565
V12 -0.02530 0.03886 -0.02283
Sn1 -0.00189 0.00511 0.00117
Sn2 -0.00043 0.00171 -0.00371
Nb1 -0.00195 0.00269 0.00770
Nb2 0.01528 0.00114 0.00168
Nb3 0.02551 -0.00712 0.00216
Nb4 0.00056 -0.00359 -0.00475
O1 -0.02084 0.01514 -0.01562
O2 0.00066 0.00003 -0.00064
O3 -0.00304 -0.00232 -0.00082
O4 -0.00051 -0.00036 -0.00204
O5 0.00427 -0.01189 0.00052
O6 -0.00118 -0.00029 -0.00235
O7 -0.03847 -0.01522 0.00070
O8 -0.00493 -0.01447 -0.00495
O9 -0.01807 0.00069 0.00296
O10 0.00040 0.00149 -0.00057
O11 -0.00206 -0.00172 0.00024
O12 -0.00066 -0.00084 -0.00041
O13 -0.00177 -0.00164 0.00015
O14 0.00421 -0.00751 -0.01709
O15 0.00204 -0.00230 -0.00195
O16 0.00092 -0.00153 0.00166
O17 -0.00126 -0.00172 0.00009
O18 -0.00010 0.00058 0.00050
O19 0.00097 -0.00133 -0.00153
O20 0.00342 -0.00138 0.01334
O21 0.00097 0.00052 0.00022
O22 0.00109 -0.00025 0.00000
O23 0.00006 0.00386 0.00294
O24 0.00024 0.00056 0.00017
O25 -0.00025 0.00016 0.00234
O26 0.00070 0.00005 0.00065
O27 0.00146 0.01105 0.00030
O28 -0.00701 0.00311 -0.00423
O29 0.00033 0.00025 0.00053
O30 -0.00076 -0.00038 0.00066
O31 -0.00097 -0.00075 0.00141
O32 0.00105 -0.00190 0.01192
O33 0.00010 -0.00056 0.00067
O34 0.00022 -0.00046 -0.00001
O35 0.00105 -0.00026 -0.00009
O36 -0.00021 -0.00030 0.00014
O37 0.00044 0.00240 -0.00129
O38 0.15621 0.08943 0.00943
O39 0.00029 -0.00211 0.00160
O40 -0.01063 -0.01415 0.00297
O41 -0.00088 0.00031 0.00045
O42 -0.00034 0.00070 0.00332

O38 moved by 0.00253 0.01479 -0.00001; energy -89162.615777
V1 -0.01425 -0.03307 -0.02015
V2 0.07202 0.23202 -0.02231
V3 -0.00305 -0.00227 -0.00525
V4 0.00531 -0.02600 0.01216
V5 -0.00197 -0.00582 0.00679
V6 0.00125 0.00365 0.00594
V7 0.00413 -0.00177 -0.01299
V8 0.00288 0.00552 0.00459
V9 -0.00080 -0.00903 0.00457
V10 -0.00057 0.00187 -0.00304
V11 0.00585 0.00718 0.02610
V12 0.01924 -0.00938 0.01532
Sn1 0.00015 -0.03242 -0.00733
Sn2 0.00320 -0.00847 0.01836
Nb1 0.00699 -0.00807 -0.02998
Nb2 0.00674 0.00799 -0.00157
Nb3 -0.02622 0.00412 -0.01280
Nb4 -0.00428 0.01735 0.01679
O1 -0.04673 0.00500 -0.00924
O2 -0.00641 0.02119 0.00999
O3 0.00553 0.01040 0.00366
O4 0.00115 0.00068 0.00695
O5 -0.02086 0.04244 -0.00516
O6 0.00070 0.00497 0.00532
O7 0.07511 -0.00950 -0.00192
O8 0.01824 0.04006 0.01156
O9 0.00537 -0.02195 0.01030
O10 -0.00049 -0.00415 0.00112
O11 0.00122 0.01026 0.00119
O12 0.00063 0.00272 0.00045
O13 0.00456 0.00759 0.00042
O14 -0.00050 0.02270 0.06218
O15 0.00087 0.00363 0.00420
O16 -0.00352 0.00488 -0.00747
O17 0.00499 0.00802 -0.00017
O18 -0.00005 -0.00032 -0.00156
O19 -0.00094 0.00602 0.00164
O20 -0.00232 0.02195 -0.05134
O21 -0.00268 -0.00158 -0.00204
O22 -0.00099 0.00165 -0.00180
O23 -0.00459 -0.01190 0.00557
O24 -0.00052 -0.00643 0.00148
O25 -0.00049 0.00210 -0.00567
O26 -0.00565 -0.00193 -0.00490
O27 -0.01424 0.02217 0.00460
O28 0.00217 -0.00210 -0.00585
O29 0.00007 -0.00036 -0.00235
O30 0.00068 0.00139 -0.00929
O31 0.00217 0.00448 -0.00599
O32 0.00723 -0.01588 -0.04195
O33 -0.00043 0.00165 -0.00398
O34 -0.00168 0.00488 -0.00048
O35 -0.00095 -0.00116 -0.00002
O36 -0.00101 0.00347 -0.00188
O37 -0.00369 -0.01371 0.00320
O38 -0.12269 -0.34940 0.04381
O39 -0.00169 0.00954 -0.00065
O40 0.03317 0.03439 -0.00195
O41 0.00230 0.00028 -0.00305
O42 0.00037 -0.00156 -0.00415

O38 moved by -0.00253 -0.01479 0.00001; energy -89162.615867
V1 0.01290 0.03018 0.01918
V2 -0.06091 -0.20592 0.01996
V3 0.00226 0.00324 0.00693
V4 -0.00485 0.02456 -0.01267
V5 0.00019 0.00559 -0.00524
V6 -0.00236 -0.00456 -0.00628
V7 -0.00380 0.00124 0.01584
V8 -0.00202 -0.00503 -0.00585
V9 0.00182 0.01038 -0.00461
V10 -0.00108 -0.00320 0.00133
V11 -0.00599 -0.00621 -0.02716
V12 -0.01958 0.00342 -0.01207
Sn1 0.00057 0.03172 0.00691
Sn2 -0.00250 0.00912 -0.01816
Nb1 -0.00623 0.00813 0.03022
Nb2 -0.00680 -0.00710 0.00308
Nb3 0.02628 -0.00404 0.01209
Nb4 0.00468 -0.01698 -0.01673
O1 0.04640 -0.00398 0.00881
O2 0.00642 -0.02109 -0.01151
O3 -0.00486 -0.01110 -0.00389
O4 -0.00051 -0.00143 -0.00894
O5 0.02161 -0.04362 0.00493
O6 -0.00101 -0.00438 -0.00667
O7 -0.07274 0.00922 0.00193
O8 -0.01671 -0.03925 -0.01160
O9 -0.00505 0.02331 -0.01072
O10 0.00147 0.00640 -0.00151
O11 -0.00162 -0.00966 -0.00070
O12 -0.00099 -0.00299 -0.00087
O13 -0.00616 -0.00769 -0.00019
O14 0.00030 -0.02337 -0.06206
O15 -0.00047 -0.00334 -0.00411
O16 0.00376 -0.00570 0.00818
O17 -0.00559 -0.00832 0.00004
O18 -0.00024 0.00106 0.00188
O19 0.00191 -0.00679 -0.00221
O20 0.00220 -0.02113 0.04976
O21 0.00169 0.00184 0.00217
O22 0.00256 -0.00210 0.00135
O23 0.00414 0.01174 -0.00577
O24 0.00111 0.00540 -0.00108
O25 -0.00018 -0.00115 0.00729
O26 0.00465 0.00142 0.00441
O27 0.01372 -0.02215 -0.00428
O28 -0.00220 0.00192 0.00548
O29 0.00041 0.00076 0.00241
O30 -0.00056 -0.00219 0.00945
O31 -0.00304 -0.00464 0.00656
O32 -0.00741 0.01704 0.04338
O33 0.00056 -0.00222 0.00410
O34 0.00170 -0.00453 0.00168
O35 0.00319 0.00016 -0.00038
O36 0.00049 -0.00294 0.00161
O37 0.00274 0.01250 -0.00305
O38 0.11057 0.33125 -0.04635
O39 0.00111 -0.00906 0.00177
O40 -0.03396 -0.03574 0.00154
O41 -0.00122 0.00008 0.00318
O42 -0.00077 0.00189 0.00720

O38 moved by 0.00291 0.00333 0.01433; energy -89162.617386
V1 0.00060 0.00024 0.00800
V2 0.04405 0.08863 0.02478
V3 -0.00187 -0.00125 0.00016
V4 -0.00162 0.00230 -0.00338
V5 -0.00050 0.00024 -0.00026
V6 -0.00183 0.00014 -0.00623
V7 0.00242 -0.00754 -0.00123
V8 -0.00004 -0.00093 -0.00411
V9 0.00067 0.00150 -0.00201
V10 -0.00065 -0.00070 -0.00246
V11 0.00023 0.00238 -0.00710
V12 -0.00250 -0.03404 0.06394
Sn1 0.00037 0.00126 0.00255
Sn2 -0.00046 0.00043 -0.00594
Nb1 0.00268 -0.00523 -0.01060
Nb2 -0.00873 0.00090 0.00324
Nb3 -0.00256 0.00390 0.00726
Nb4 0.00147 0.00325 -0.00840
O1 0.02285 -0.01107 0.00505
O2 -0.00283 0.00724 -0.00535
O3 0.00023 -0.00202 -0.00147
O4 0.00067 -0.00054 -0.00283
O5 0.00778 -0.01087 0.00194
O6 -0.00007 0.00000 -0.00322
O7 -0.00197 -0.00172 -0.00251
O8 -0.00081 -0.00419 -0.00134
O9 0.00147 0.00567 -0.00374
O10 0.00051 0.00157 0.00029
O11 -0.00002 -0.00050 -0.00102
O12 -0.00072 0.00038 0.00018
O13 0.00109 0.00017 0.00168
O14 0.00686 0.02395 0.02151
O15 0.00084 0.00397 0.00371
O16 0.00128 -0.00163 0.00435
O17 -0.00046 0.00042 0.00065
O18 -0.00052 0.00164 0.00336
O19 0.00076 -0.00027 -0.00104
O20 -0.00389 -0.01121 0.00267
O21 0.00016 -0.00005 0.00086
O22 0.00108 -0.00061 0.00017
O23 -0.00455 0.00236 0.01022
O24 0.00060 -0.00061 0.00085
O25 0.00014 -0.00019 0.00304
O26 0.00122 0.00019 0.00103
O27 -0.00163 -0.00096 -0.00243
O28 0.00513 -0.00336 0.00235
O29 -0.00057 0.00029 0.00062
O30 0.00020 -0.00062 0.00164
O31 -0.00089 -0.00059 0.00157
O32 -0.00074 -0.00583 0.01817
O33 0.00001 -0.00049 0.00152
O34 0.00010 -0.00019 0.00400
O35 -0.00167 0.00006 0.00022
O36 0.00063 -0.00018 0.00073
O37 -0.00070 -0.00349 0.00315
O38 -0.05943 -0.04396 -0.13071
O39 -0.00128 0.00119 0.00014
O40 -0.00220 -0.00014 -0.00485
O41 0.00030 -0.00047 0.00064
O42 -0.00062 0.00120 0.00598

O38 moved by -0.00291 -0.00333 -0.01433; energy -89162.617387
V1 -0.00181 -0.00303 -0.00900
V2 -0.04472 -0.08805 -0.02643
V3 0.00112 0.00237 0.00154
V4 0.00208 -0.00355 0.00276
V5 -0.00126 -0.00047 0.00177
V6 0.00080 -0.00109 0.00609
V7 -0.00218 0.00747 0.00406
V8 0.00091 0.00147 0.00291
V9 0.00031 -0.00019 0.00200
V10 -0.00098 -0.00066 0.00081
V11 -0.00032 -0.00140 0.00637
V12 0.00128 0.03183 -0.06355
Sn1 0.00025 -0.00213 -0.00302
Sn2 0.00119 0.00018 0.00615
Nb1 -0.00191 0.00524 0.01069
Nb2 0.00839 0.00028 -0.00178
Nb3 0.00387 -0.00411 -0.00799
Nb4 -0.00108 -0.00320 0.00849
O1 -0.02276 0.01147 -0.00529
O2 0.00273 -0.00694 0.00411
O3 0.00048 0.00124 0.00122
O4 -0.00004 -0.00023 0.00084
O5 -0.00702 0.01007 -0.00221
O6 -0.00028 0.00062 0.00179
O7 0.00243 0.00222 0.00265
O8 0.00216 0.00447 0.00117
O9 -0.00151 -0.00431 0.00337
O10 0.00046 0.00064 -0.00069
O11 -0.00047 0.00104 0.00159
O12 0.00036 -0.00070 -0.00062
O13 -0.00265 -0.00024 -0.00145
O14 -0.00678 -0.02378 -0.02124
O15 -0.00041 -0.00385 -0.00374
O16 -0.00105 0.00080 -0.00369
O17 -0.00021 -0.00083 -0.00078
O18 0.00024 -0.00094 -0.00310
O19 0.00024 -0.00054 0.00052
O20 0.00391 0.01196 -0.00341
O21 -0.00114 0.00034 -0.00075
O22 0.00050 0.00019 -0.00061
O23 0.00433 -0.00268 -0.01089
O24 -0.00001 -0.00041 -0.00045
O25 -0.00084 0.00118 -0.00139
O26 -0.00228 -0.00070 -0.00155
O27 0.00131 0.00080 0.00269
O28 -0.00553 0.00336 -0.00284
O29 0.00108 0.00011 -0.00059
O30 -0.00004 -0.00018 -0.00147
O31 0.00006 0.00049 -0.00103
O32 0.00073 0.00580 -0.01703
O33 0.00013 -0.00007 -0.00140
O34 -0.00008 0.00057 -0.00287
O35 0.00388 -0.00105 -0.00062
O36 -0.00114 0.00071 -0.00100
O37 -0.00027 0.00213 -0.00297
O38 0.05968 0.04731 0.13010
O39 0.00069 -0.00062 0.00089
O40 0.00221 -0.00042 0.00432
O41 0.00074 0.00088 -0.00049
O42 0.00023 -0.00088 -0.00297

O39 moved by 0.01500 -0.00002 0.00000; energy -89162.617463
V1 -0.01759 -0.00600 -0.00048
V2 0.00202 0.00256 0.00933
V3 0.00057 0.00027 -0.00097
V4 -0.00042 0.00004 -0.00001
V5 0.00025 -0.00192 0.00542
V6 -0.00038 -0.00136 0.00002
V7 -0.00014 0.00020 0.00296
V8 -0.00014 0.00770 -0.00172
V9 0.03222 -0.01683 -0.01299
V10 -0.01829 -0.00506 0.00160
V11 0.00448 0.00918 -0.00166
V12 -0.00224 -0.00273 0.00151
Sn1 0.01448 -0.00485 0.01255
Sn2 -0.01683 -0.00570 -0.00585
Nb1 0.03044 -0.00530 -0.00892
Nb2 0.00087 0.00845 -0.00384
Nb3 -0.00266 -0.00125 -0.00215
Nb4 -0.00060 -0.00086 0.00111
O1 0.00424 -0.00027 -0.00030
O2 0.00085 0.00045 -0.00127
O3 0.01368 -0.00715 0.00913
O4 -0.00017 -0.00034 0.00041
O5 0.00858 0.00452 -0.00301
O6 0.00195 0.00081 0.00014
O7 0.00265 0.00006 -0.00054
O8 0.01115 0.00010 -0.00838
O9 -0.00071 -0.00100 0.00073
O10 0.00040 0.00115 0.00030
O11 0.00152 0.00010 -0.00119
O12 -0.00062 -0.00055 -0.00042
O13 0.02932 -0.00700 0.01160
O14 0.00250 -0.01194 -0.00960
O15 0.00044 0.00007 0.00006
O16 0.00051 -0.00174 0.00343
O17 0.00069 -0.00018 -0.00079
O18 0.00058 -0.00134 -0.00150
O19 0.00051 -0.00039 0.00003
O20 -0.00063 0.00102 -0.00266
O21 -0.00084 0.00040 0.00009
O22 -0.00024 0.00021 -0.00047
O23 -0.00020 -0.00024 -0.00056
O24 0.00192 -0.00013 0.00002
O25 0.00131 0.00079 -0.00121
O26 0.00171 -0.00213 -0.00021
O27 -0.00148 0.00370 0.00330
O28 -0.00003 0.00029 0.00014
O29 -0.00406 0.00051 0.00013
O30 0.00116 -0.00636 0.00223
O31 -0.00182 0.00423 0.00511
O32 0.00014 -0.00035 -0.00046
O33 0.00454 -0.00984 -0.01118
O34 -0.00732 0.00442 0.00213
O35 0.00927 0.01195 -0.00539
O36 0.03393 -0.00001 -0.01204
O37 -0.00419 -0.02462 0.01485
O38 -0.00051 -0.00088 -0.00084
O39 -0.13581 0.06222 0.01158
O40 -0.00336 0.00152 -0.00145
O41 0.00073 0.00097 -0.00006
O42 0.00168 0.00040 0.00217

O39 moved by -0.01500 0.00002 0.00000; energy -89162.617472
V1 0.01636 0.00311 -0.00055
V2 -0.00244 -0.00163 -0.00992
V3 -0.00132 0.00082 0.00263
V4 0.00091 -0.00140 -0.00058
V5 -0.00194 0.00171 -0.00398
V6 -0.00069 0.00040 -0.00015
V7 0.00049 -0.00032 -0.00011
V8 0.00096 -0.00712 0.00035
V9 -0.03107 0.01904 0.01408
V10 0.01640 0.00385 -0.00323
V11 -0.00452 -0.00822 0.00102
V12 0.00132 0.00228 -0.00172
Sn1 -0.01358 0.00381 -0.01235
Sn2 0.01769 0.00616 0.00610
Nb1 -0.02995 0.00479 0.00928
Nb2 -0.00124 -0.00717 0.00532
Nb3 0.00378 0.00103 0.00145
Nb4 0.00100 0.00098 -0.00104
O1 -0.00446 0.00082 0.00008
O2 -0.00100 -0.00010 -0.00004
O3 -0.01311 0.00651 -0.00955
O4 0.00080 -0.00042 -0.00237
O5 -0.00778 -0.00503 0.00260
O6 -0.00228 -0.00019 -0.00157
O7 -0.00183 0.00049 0.00072
O8 -0.00969 0.00040 0.00818
O9 0.00061 0.00227 -0.00104
O10 0.00058 0.00106 -0.00070
O11 -0.00197 0.00047 0.00175
O12 0.00022 0.00023 -0.00005
O13 -0.03028 0.00659 -0.01103
O14 -0.00275 0.01129 0.00934
O15 -0.00003 0.00019 0.00003
O16 -0.00028 0.00090 -0.00280
O17 -0.00134 -0.00021 0.00066
O18 -0.00088 0.00207 0.00185
O19 0.00050 -0.00039 -0.00054
O20 0.00063 -0.00027 0.00189
O21 -0.00016 -0.00012 0.00003
O22 0.00176 -0.00063 0.00010
O23 -0.00021 -0.00008 0.00012
O24 -0.00134 -0.00094 0.00040
O25 -0.00206 0.00023 0.00294
O26 -0.00280 0.00166 -0.00030
O27 0.00118 -0.00367 -0.00297
O28 -0.00026 -0.00036 -0.00060
O29 0.00455 -0.00010 -0.00010
O30 -0.00098 0.00561 -0.00203
O31 0.00094 -0.00426 -0.00455
O32 -0.00002 0.00063 0.00092
O33 -0.00438 0.00920 0.01136
O34 0.00737 -0.00402 -0.00111
O35 -0.00685 -0.01303 0.00502
O36 -0.03541 0.00058 0.01209
O37 0.00328 0.02325 -0.01465
O38 0.00067 0.00179 0.00037
O39 0.13525 -0.06169 -0.01313
O40 0.00338 -0.00224 0.00101
O41 0.00033 -0.00055 0.00019
O42 -0.00206 -0.00009 0.00090

O39 moved by 0.00253 0.01479 -0.00001; energy -89162.617125
V1 0.00219 0.00778 0.00158
V2 0.00066 -0.00360 -0.01730
V3 -0.00082 -0.00035 0.00417
V4 0.00003 0.00072 -0.00056
V5 -0.00134 0.00323 -0.00425
V6 -0.00080 -0.00020 0.00020
V7 0.00009 -0.00182 0.00259
V8 0.00215 -0.01558 0.00296
V9 -0.00903 0.03853 -0.00251
V10 -0.01877 0.00391 -0.00005
V11 -0.01048 -0.03033 -0.00096
V12 -0.01076 -0.01368 0.00074
Sn1 -0.00114 0.01921 -0.00458
Sn2 -0.00043 0.00741 -0.00342
Nb1 -0.02591 0.03237 0.00935
Nb2 0.00565 -0.01045 0.00803
Nb3 -0.00314 -0.00433 -0.00286
Nb4 0.00035 0.00189 0.00241
O1 -0.00108 0.00228 -0.00075
O2 -0.00019 0.00001 -0.00232
O3 -0.00891 -0.00122 -0.00520
O4 0.00044 -0.00077 -0.00385
O5 0.00622 0.00078 -0.00295
O6 0.00029 -0.00310 0.00511
O7 -0.00125 0.00051 0.00167
O8 -0.00155 -0.00460 0.00103
O9 0.00079 0.00737 -0.00181
O10 0.00088 0.00280 -0.00137
O11 0.00037 -0.00189 0.00150
O12 -0.00008 0.00010 -0.00014
O13 -0.01842 -0.01025 -0.00496
O14 -0.01011 0.01921 0.01919
O15 0.00006 0.00032 -0.00021
O16 0.00045 0.00180 -0.00111
O17 -0.00132 -0.00041 0.00034
O18 -0.00104 0.00256 0.00114
O19 0.00058 -0.00067 -0.00158
O20 0.00031 -0.00128 0.00236
O21 -0.00048 -0.00008 0.00000
O22 0.00183 -0.00128 0.00021
O23 0.00024 0.00193 -0.00091
O24 0.00344 0.01038 -0.00324
O25 -0.00047 -0.00115 0.00213
O26 -0.00033 0.00322 0.00049
O27 0.00435 0.00427 0.00926
O28 -0.00003 0.00025 0.00103
O29 0.00365 0.00252 -0.00022
O30 -0.00583 0.00965 -0.00038
O31 0.01412 0.02370 0.01745
O32 -0.00017 0.00314 0.00304
O33 -0.00419 0.01124 0.01440
O34 0.00351 -0.01024 -0.01323
O35 0.04153 0.02081 -0.01221
O36 -0.01535 -0.00872 0.00041
O37 0.01200 0.04646 -0.02467
O38 0.00235 0.00911 -0.00194
O39 0.03696 -0.18963 0.02093
O40 0.00869 0.01958 -0.01064
O41 -0.00004 -0.00148 -0.00018
O42 -0.00074 -0.00193 -0.00337

O39 moved by -0.00253 -0.01479 0.00001; energy -89162.617095
V1 -0.00342 -0.01071 -0.00265
V2 -0.00110 0.00443 0.01708
V3 0.00008 0.00146 -0.00263
V4 0.00044 -0.00203 -0.00007
V5 -0.00033 -0.00344 0.00568
V6 -0.00025 -0.00075 -0.00038
V7 0.00023 0.00173 0.00017
V8 -0.00124 0.01629 -0.00439
V9 0.00886 -0.03651 0.00426
V10 0.01733 -0.00538 -0.00155
V11 0.01051 0.03154 0.00026
V12 0.00980 0.01341 -0.00096
Sn1 0.00172 -0.02036 0.00397
Sn2 0.00115 -0.00683 0.00376
Nb1 0.02933 -0.03659 -0.00675
Nb2 -0.00597 0.01193 -0.00648
Nb3 0.00416 0.00400 0.00214
Nb4 0.00005 -0.00181 -0.00234
O1 0.00091 -0.00177 0.00052
O2 0.00008 0.00029 0.00108
O3 0.00981 0.00026 0.00502
O4 0.00019 0.00002 0.00194
O5 -0.00552 -0.00148 0.00258
O6 -0.00062 0.00383 -0.00666
O7 0.00214 0.00005 -0.00153
O8 0.00273 0.00524 -0.00097
O9 -0.00089 -0.00611 0.00149
O10 0.00010 -0.00059 0.00100
O11 -0.00085 0.00251 -0.00089
O12 -0.00033 -0.00044 -0.00030
O13 0.01704 0.01050 0.00521
O14 0.01028 -0.02036 -0.02006
O15 0.00038 -0.00006 0.00032
O16 -0.00021 -0.00267 0.00189
O17 0.00068 0.00002 -0.00046
O18 0.00074 -0.00183 -0.00076
O19 0.00044 -0.00014 0.00113
O20 -0.00031 0.00207 -0.00317
O21 -0.00052 0.00037 0.00011
O22 -0.00031 0.00085 -0.00058
O23 -0.00065 -0.00226 0.00047
O24 -0.00289 -0.01153 0.00369
O25 -0.00023 0.00216 -0.00049
O26 -0.00076 -0.00381 -0.00103
O27 -0.00466 -0.00410 -0.00896
O28 -0.00025 -0.00029 -0.00146
O29 -0.00327 -0.00213 0.00027
O30 0.00588 -0.01033 0.00056
O31 -0.01476 -0.02362 -0.01668
O32 0.00029 -0.00289 -0.00267
O33 0.00439 -0.01192 -0.01433
O34 -0.00354 0.01073 0.01440
O35 -0.04029 -0.02247 0.01214
O36 0.01507 0.00917 -0.00078
O37 -0.01316 -0.04865 0.02526
O38 -0.00221 -0.00823 0.00148
O39 -0.03908 0.19520 -0.02469
O40 -0.00862 -0.02013 0.00994
O41 0.00110 0.00189 0.00031
O42 0.00035 0.00226 0.00646

O39 moved by 0.00291 0.00333 0.01433; energy -89162.616312
V1 0.00445 0.00118 0.00122
V2 0.00472 -0.00791 -0.00366
V3 -0.00216 0.00326 -0.00893
V4 0.00021 -0.00053 -0.00895
V5 -0.00139 0.00112 -0.01340
V6 -0.00203 0.00433 -0.02354
V7 -0.00033 0.00251 -0.00845
V8 0.00374 -0.01019 0.00753
V9 -0.01307 0.01836 0.07544
V10 -0.00798 0.00329 0.00926
V11 -0.00201 -0.00547 0.00133
V12 0.00958 0.00501 0.00678
Sn1 0.01058 -0.00505 0.09190
Sn2 -0.00066 -0.00307 0.00493
Nb1 0.01428 -0.01527 0.04507
Nb2 -0.00095 0.01188 0.01146
Nb3 -0.01335 -0.00985 -0.00774
Nb4 0.00001 0.00077 -0.00798
O1 -0.00085 -0.00106 -0.00075
O2 0.00176 -0.00336 0.00633
O3 0.01927 -0.01462 0.00675
O4 -0.00010 0.00033 0.00339
O5 -0.00059 -0.00097 -0.00821
O6 -0.00030 0.00314 -0.00898
O7 0.00076 0.00121 0.00076
O8 -0.02146 0.00369 0.01101
O9 0.00063 0.00080 -0.00092
O10 -0.00091 -0.00467 0.00328
O11 -0.00181 0.00107 0.00748
O12 0.00125 0.00099 0.00183
O13 0.01074 -0.00681 -0.00043
O14 -0.00410 0.00674 -0.01586
O15 0.00116 -0.00017 0.00138
O16 0.00094 -0.00096 0.00662
O17 -0.00095 0.00013 0.00257
O18 -0.00133 0.00270 0.00334
O19 0.00137 -0.00218 0.00812
O20 -0.00043 0.00005 0.00691
O21 0.00272 -0.00024 0.00214
O22 0.00102 -0.00014 0.00268
O23 -0.00078 -0.00333 0.00236
O24 0.00141 0.00351 -0.00230
O25 -0.00061 0.00088 0.00608
O26 -0.00104 0.00085 -0.00162
O27 0.01205 0.02285 0.01779
O28 -0.00096 0.00494 0.01361
O29 -0.00023 0.00116 -0.00069
O30 -0.00247 0.00576 -0.01656
O31 0.01419 0.02110 0.01062
O32 0.00081 -0.00212 -0.00720
O33 -0.00821 0.02026 0.01540
O34 -0.00171 -0.01415 0.04899
O35 0.00560 0.00228 -0.00800
O36 -0.02087 -0.00510 -0.00438
O37 -0.00056 -0.00355 0.00584
O38 -0.00052 0.00119 -0.00063
O39 0.00088 -0.01596 -0.29906
O40 -0.00864 -0.02038 0.00198
O41 -0.00056 0.00035 0.00252
O42 -0.00018 -0.00061 0.00352

O39 moved by -0.00291 -0.00333 -0.01433; energy -89162.616264
V1 -0.00579 -0.00414 -0.00241
V2 -0.00525 0.00893 0.00300
V3 0.00139 -0.00212 0.01062
V4 0.00027 -0.00081 0.00844
V5 -0.00032 -0.00132 0.01484
V6 0.00094 -0.00524 0.02333
V7 0.00066 -0.00265 0.01133
V8 -0.00282 0.01055 -0.00868
V9 0.01092 -0.01381 -0.07064
V10 0.00606 -0.00465 -0.01098
V11 0.00181 0.00609 -0.00193
V12 -0.01060 -0.00541 -0.00709
Sn1 -0.01082 0.00635 -0.10471
Sn2 0.00155 0.00383 -0.00458
Nb1 -0.01371 0.01405 -0.04503
Nb2 0.00060 -0.01066 -0.01008
Nb3 0.01472 0.00968 0.00697
Nb4 0.00036 -0.00063 0.00822
O1 0.00062 0.00162 0.00054
O2 -0.00190 0.00372 -0.00764
O3 -0.01889 0.01410 -0.00703
O4 0.00074 -0.00109 -0.00536
O5 0.00114 0.00027 0.00801
O6 -0.00005 -0.00254 0.00777
O7 0.00002 -0.00066 -0.00058
O8 0.02343 -0.00329 -0.01130
O9 -0.00073 0.00046 0.00064
O10 0.00186 0.00681 -0.00368
O11 0.00135 -0.00049 -0.00693
O12 -0.00165 -0.00130 -0.00229
O13 -0.01254 0.00668 0.00048
O14 0.00398 -0.00741 0.01583
O15 -0.00072 0.00042 -0.00129
O16 -0.00072 0.00016 -0.00607
O17 0.00027 -0.00051 -0.00270
O18 0.00103 -0.00196 -0.00304
O19 -0.00035 0.00138 -0.00858
O20 0.00045 0.00069 -0.00771
O21 -0.00361 0.00051 -0.00204
O22 0.00055 -0.00028 -0.00307
O23 0.00038 0.00304 -0.00283
O24 -0.00077 -0.00438 0.00266
O25 -0.00010 0.00011 -0.00449
O26 -0.00007 -0.00135 0.00109
O27 -0.01264 -0.02349 -0.01793
O28 0.00065 -0.00500 -0.01408
O29 0.00079 -0.00073 0.00071
O30 0.00263 -0.00658 0.01667
O31 -0.01471 -0.02073 -0.00989
O32 -0.00069 0.00242 0.00770
O33 0.00820 -0.02047 -0.01504
O34 0.00157 0.01416 -0.04663
O35 -0.00277 -0.00295 0.00748
O36 0.02023 0.00553 0.00391
O37 -0.00022 0.00302 -0.00601
O38 0.00069 -0.00031 0.00020
O39 0.00245 0.01141 0.30733
O40 0.00880 0.02003 -0.00238
O41 0.00156 0.00003 -0.00240
O42 -0.00023 0.00090 -0.00065

O40 moved by 0.01500 -0.00002 0.00000; energy -89162.616536
V1 -0.02916 0.00169 0.00616
V2 -0.00879 -0.01836 0.00269
V3 0.00275 -0.00506 -0.01973
V4 0.00470 -0.00533 -0.00391
V5 -0.00232 -0.00269 0.00002
V6 0.00201 0.00226 -0.00109
V7 0.00363 -0.00241 0.01278
V8 -0.00398 0.00429 0.00471
V9 0.00227 -0.00250 0.00772
V10 -0.00168 -0.00119 0.00050
V11 -0.00157 0.00172 -0.02086
V12 0.05713 0.03283 0.02336
Sn1 0.02080 0.00966 0.00075
Sn2 -0.00286 0.00342 -0.01145
Nb1 0.00428 -0.01011 -0.00003
Nb2 -0.04671 0.01078 -0.00778
Nb3 -0.00383 0.00321 -0.00535
Nb4 -0.00039 -0.00011 0.00263
O1 0.11251 -0.00143 0.00124
O2 0.02009 -0.00516 -0.02046
O3 0.05377 0.02170 0.00211
O4 0.01403 -0.00041 0.03287
O5 0.03657 -0.02582 0.01510
O6 0.00134 0.00060 -0.00195
O7 0.00832 0.00065 -0.00041
O8 0.00254 0.00201 -0.00021
O9 -0.00104 -0.01758 0.00248
O10 -0.00093 -0.00396 0.00279
O11 0.00210 0.00036 -0.00029
O12 0.00645 0.00308 0.00092
O13 -0.00136 -0.00197 0.00096
O14 -0.00050 0.00289 0.00349
O15 -0.00568 0.00060 0.00063
O16 0.00067 -0.00128 0.00748
O17 -0.00088 -0.00089 -0.00040
O18 0.00037 -0.00049 -0.00210
O19 -0.00084 0.00403 0.01230
O20 -0.00070 0.00277 -0.00507
O21 -0.00277 0.00027 0.00002
O22 0.00058 0.00024 0.00036
O23 0.00078 0.00122 -0.00159
O24 0.00082 -0.00062 -0.00015
O25 -0.00052 0.00118 0.00202
O26 0.00572 0.00103 0.00234
O27 -0.00119 0.00400 0.00067
O28 -0.00055 0.00022 0.00034
O29 -0.00164 0.00027 0.00169
O30 0.00855 -0.00298 -0.02384
O31 -0.00396 -0.00291 0.00295
O32 -0.00181 0.01864 0.03541
O33 0.00051 -0.00120 -0.00073
O34 -0.00066 0.00100 0.00049
O35 0.00013 0.00034 -0.00036
O36 0.00438 0.00080 0.00046
O37 0.00014 0.00338 0.00120
O38 0.01080 0.03291 -0.01235
O39 -0.00361 0.00985 -0.01035
O40 -0.26063 -0.07046 -0.04232
O41 0.00182 0.00077 -0.00002
O42 0.00002 0.00022 0.00115

O40 moved by -0.01500 0.00002 0.00000; energy -89162.616558
V1 0.02835 -0.00439 -0.00697
V2 0.00816 0.01889 -0.00324
V3 -0.00373 0.00641 0.02119
V4 -0.00413 0.00386 0.00316
V5 0.00055 0.00243 0.00149
V6 -0.00305 -0.00320 0.00095
V7 -0.00305 0.00228 -0.01003
V8 0.00483 -0.00385 -0.00612
V9 -0.00148 0.00408 -0.00756
V10 0.00002 -0.00023 -0.00220
V11 0.00143 -0.00068 0.01971
V12 -0.04768 -0.02706 -0.02113
Sn1 -0.02070 -0.01270 -0.00148
Sn2 0.00364 -0.00274 0.01158
Nb1 -0.00340 0.00971 0.00019
Nb2 0.04214 -0.00717 0.01062
Nb3 0.00496 -0.00359 0.00475
Nb4 0.00079 0.00025 -0.00253
O1 -0.11322 0.00199 -0.00146
O2 -0.01992 0.00539 0.01875
O3 -0.05390 -0.02323 -0.00246
O4 -0.01354 -0.00029 -0.03549
O5 -0.03545 0.02446 -0.01499
O6 -0.00170 0.00005 0.00053
O7 -0.00744 -0.00007 0.00058
O8 -0.00167 -0.00123 0.00013
O9 0.00112 0.01925 -0.00295
O10 0.00190 0.00616 -0.00316
O11 -0.00260 0.00026 0.00083
O12 -0.00679 -0.00339 -0.00132
O13 -0.00026 0.00189 -0.00073
O14 0.00026 -0.00331 -0.00359
O15 0.00597 -0.00032 -0.00043
O16 -0.00042 0.00041 -0.00668
O17 0.00018 0.00051 0.00028
O18 -0.00068 0.00123 0.00249
O19 0.00202 -0.00471 -0.01229
O20 0.00070 -0.00198 0.00423
O21 0.00179 0.00001 0.00009
O22 0.00103 -0.00064 -0.00078
O23 -0.00119 -0.00159 0.00115
O24 -0.00021 -0.00036 0.00055
O25 -0.00018 -0.00018 -0.00033
O26 -0.00673 -0.00154 -0.00278
O27 0.00088 -0.00389 -0.00036
O28 0.00026 -0.00029 -0.00087
O29 0.00215 0.00014 -0.00160
O30 -0.00838 0.00205 0.02462
O31 0.00310 0.00270 -0.00240
O32 0.00132 -0.01805 -0.03378
O33 -0.00035 0.00059 0.00088
O34 0.00068 -0.00063 0.00061
O35 0.00212 -0.00130 -0.00004
O36 -0.00483 -0.00029 -0.00072
O37 -0.00109 -0.00458 -0.00103
O38 -0.01060 -0.03143 0.01154
O39 0.00311 -0.00881 0.01081
O40 0.25620 0.06293 0.03769
O41 -0.00077 -0.00037 0.00015
O42 -0.00043 0.00012 0.00190

O40 moved by 0.00253 0.01479 -0.00001; energy -89162.616244
V1 -0.00237 -0.00081 0.00133
V2 -0.01174 -0.02791 0.00177
V3 -0.00394 0.01215 -0.00417
V4 0.00515 -0.00790 -0.00605
V5 -0.00141 -0.00108 -0.00056
V6 0.00060 -0.00018 0.00377
V7 0.00073 0.00261 0.00112
V8 -0.00119 -0.00009 -0.00334
V9 -0.00354 0.00984 0.00792
V10 -0.00195 -0.00442 0.00033
V11 -0.00226 0.00156 -0.01704
V12 0.03575 0.05502 0.03186
Sn1 0.02921 0.11300 0.00906
Sn2 -0.00068 0.00363 -0.00238
Nb1 0.00436 -0.01845 0.00387
Nb2 -0.02869 0.04181 0.00861
Nb3 -0.00169 -0.01665 0.00812
Nb4 -0.00027 0.00018 0.00246
O1 0.03895 0.00391 -0.00485
O2 0.00148 -0.00610 -0.00184
O3 0.03636 0.00210 -0.00041
O4 -0.00101 -0.00526 -0.00626
O5 -0.00145 -0.01375 -0.00229
O6 -0.00146 0.00451 -0.00255
O7 0.00476 0.00289 -0.00088
O8 -0.01211 0.01599 0.00238
O9 -0.01119 0.02129 -0.00336
O10 -0.00010 -0.00122 0.00093
O11 -0.00235 0.00512 0.00110
O12 0.00152 -0.00038 0.00043
O13 -0.00227 -0.00023 -0.00001
O14 -0.00078 0.00436 0.00528
O15 -0.00091 -0.00068 0.00004
O16 0.00099 -0.00204 0.00580
O17 -0.00161 -0.00048 0.00029
O18 -0.00024 0.00061 0.00136
O19 0.00519 0.00310 0.02433
O20 -0.00049 0.00369 -0.00558
O21 -0.00120 0.00027 -0.00033
O22 0.00128 0.00084 0.00048
O23 -0.00022 -0.00128 -0.00065
O24 0.00107 0.00179 0.00053
O25 -0.00054 0.00165 0.00192
O26 0.00264 -0.00065 0.00209
O27 0.00242 0.00869 0.00185
O28 -0.00023 -0.00061 -0.00438
O29 0.00003 0.00023 0.00183
O30 0.00202 -0.00666 0.00361
O31 -0.00223 -0.00376 0.00128
O32 0.01218 0.01534 0.03033
O33 0.00108 -0.00261 0.00019
O34 -0.00025 0.00108 -0.00272
O35 0.00223 0.00121 -0.00030
O36 0.00177 0.00010 -0.00042
O37 0.00065 0.00518 -0.00061
O38 0.01571 0.03888 -0.01259
O39 0.00098 0.02125 -0.02672
O40 -0.10939 -0.28174 -0.05667
O41 0.00086 0.00071 -0.00028
O42 -0.00016 0.00031 0.00096

O40 moved by -0.00253 -0.01479 0.00001; energy -89162.616182
V1 0.00101 -0.00228 -0.00247
V2 0.01123 0.02875 -0.00235
V3 0.00318 -0.01120 0.00572
V4 -0.00467 0.00654 0.00549
V5 -0.00036 0.00081 0.00212
V6 -0.00163 -0.00073 -0.00392
V7 -0.00039 -0.00273 0.00165
V8 0.00205 0.00069 0.00219
V9 0.00457 -0.00870 -0.00789
V10 0.00034 0.00307 -0.00204
V11 0.00220 -0.00051 0.01623
V12 -0.03279 -0.05513 -0.03093
Sn1 -0.03295 -0.12888 -0.01149
Sn2 0.00141 -0.00306 0.00269
Nb1 -0.00357 0.01850 -0.00391
Nb2 0.02730 -0.04128 -0.00737
Nb3 0.00283 0.01645 -0.00880
Nb4 0.00065 -0.00003 -0.00234
O1 -0.03805 -0.00300 0.00462
O2 -0.00174 0.00651 0.00061
O3 -0.03626 -0.00277 0.00023
O4 0.00176 0.00451 0.00454
O5 0.00192 0.01322 0.00195
O6 0.00113 -0.00387 0.00117
O7 -0.00385 -0.00234 0.00104
O8 0.01395 -0.01567 -0.00252
O9 0.01086 -0.01966 0.00309
O10 0.00107 0.00339 -0.00131
O11 0.00189 -0.00452 -0.00057
O12 -0.00187 0.00011 -0.00085
O13 0.00073 0.00021 0.00025
O14 0.00055 -0.00487 -0.00541
O15 0.00134 0.00095 0.00009
O16 -0.00077 0.00123 -0.00513
O17 0.00097 0.00012 -0.00042
O18 -0.00005 0.00009 -0.00111
O19 -0.00430 -0.00383 -0.02524
O20 0.00049 -0.00292 0.00474
O21 0.00022 0.00001 0.00044
O22 0.00030 -0.00126 -0.00093
O23 -0.00019 0.00093 0.00021
O24 -0.00048 -0.00285 -0.00011
O25 -0.00015 -0.00067 -0.00029
O26 -0.00367 0.00011 -0.00261
O27 -0.00276 -0.00852 -0.00153
O28 -0.00006 0.00053 0.00387
O29 0.00045 0.00017 -0.00178
O30 -0.00169 0.00584 -0.00371
O31 0.00140 0.00365 -0.00076
O32 -0.01184 -0.01487 -0.02910
O33 -0.00095 0.00207 -0.00010
O34 0.00025 -0.00068 0.00389
O35 -0.00004 -0.00221 -0.00009
O36 -0.00230 0.00046 0.00014
O37 -0.00164 -0.00657 0.00083
O38 -0.01522 -0.03743 0.01190
O39 -0.00163 -0.02096 0.02838
O40 0.10989 0.29537 0.05652
O41 0.00019 -0.00032 0.00041
O42 -0.00023 0.00001 0.00207

O40 moved by 0.00291 0.00333 0.01433; energy -89162.617229
V1 -0.00392 0.00133 0.01014
V2 -0.00513 -0.01150 0.00398
V3 -0.00326 0.00213 -0.01558
V4 0.00486 -0.00788 -0.00807
V5 -0.00184 -0.00302 -0.00135
V6 0.00119 0.00275 -0.00155
V7 0.00354 0.00225 -0.00167
V8 -0.00070 -0.00275 -0.00769
V9 0.00109 0.00600 -0.00360
V10 -0.00091 -0.00171 -0.00111
V11 -0.00242 0.00061 -0.01671
V12 0.03512 0.04182 0.05287
Sn1 0.01097 0.03404 0.01368
Sn2 -0.00133 0.00302 -0.00822
Nb1 0.00176 -0.00335 -0.00092
Nb2 -0.02719 0.01889 0.01936
Nb3 -0.00102 -0.00549 0.00507
Nb4 0.00016 0.00151 -0.00200
O1 0.03111 0.00011 -0.00054
O2 -0.00603 -0.00069 -0.00173
O3 0.02047 0.00185 -0.00499
O4 0.01480 -0.00313 0.01724
O5 0.02207 -0.01793 0.00339
O6 -0.00055 0.00192 -0.00305
O7 0.00249 0.00128 -0.00075
O8 -0.00629 0.00673 -0.00147
O9 -0.00242 0.00763 -0.00429
O10 -0.00090 -0.00460 0.00282
O11 -0.00049 0.00211 -0.00109
O12 0.00436 0.00278 0.00174
O13 -0.00070 -0.00116 0.00092
O14 -0.00001 0.00145 -0.00029
O15 -0.00426 0.00057 0.00304
O16 0.00099 -0.00157 0.00869
O17 -0.00151 0.00043 0.00080
O18 -0.00065 0.00193 0.00519
O19 0.00516 0.00940 0.02170
O20 -0.00051 0.00248 -0.00358
O21 -0.00112 0.00002 0.00032
O22 0.00168 0.00089 0.00086
O23 -0.00064 -0.00380 0.00094
O24 0.00069 0.00064 0.00066
O25 -0.00052 0.00151 0.00397
O26 0.00204 0.00056 0.00242
O27 0.00058 0.00357 0.00008
O28 -0.00007 -0.00094 -0.00281
O29 0.00007 0.00042 0.00173
O30 -0.00733 0.00137 0.01012
O31 -0.00071 -0.00114 0.00284
O32 0.02006 0.02142 0.02223
O33 0.00039 -0.00105 0.00259
O34 0.00025 -0.00078 0.00323
O35 0.00006 -0.00007 0.00005
O36 0.00042 -0.00083 0.00067
O37 -0.00032 0.00099 0.00158
O38 0.00214 0.01287 -0.00857
O39 -0.00172 -0.00325 -0.00267
O40 -0.10453 -0.12405 -0.12488
O41 0.00089 0.00066 0.00020
O42 -0.00040 0.00076 0.00403

O40 moved by -0.00291 -0.00333 -0.01433; energy -89162.617240
V1 0.00258 -0.00425 -0.01118
V2 0.00467 0.01243 -0.00461
V3 0.00250 -0.00108 0.01719
V4 -0.00445 0.00664 0.00756
V5 0.00008 0.00280 0.00289
V6 -0.00225 -0.00371 0.00139
V7 -0.00326 -0.00239 0.00438
V8 0.00156 0.00331 0.00653
V9 -0.00013 -0.00471 0.00369
V10 -0.00073 0.00034 -0.00055
V11 0.00233 0.00039 0.01594
V12 -0.03372 -0.04096 -0.05325
Sn1 -0.01065 -0.03644 -0.01364
Sn2 0.00206 -0.00242 0.00850
Nb1 -0.00094 0.00326 0.00100
Nb2 0.02643 -0.01786 -0.01830
Nb3 0.00220 0.00534 -0.00586
Nb4 0.00023 -0.00139 0.00212
O1 -0.03051 0.00049 0.00040
O2 0.00584 0.00107 0.00055
O3 -0.01978 -0.00255 0.00486
O4 -0.01447 0.00250 -0.01939
O5 -0.02119 0.01706 -0.00373
O6 0.00021 -0.00129 0.00164
O7 -0.00165 -0.00073 0.00093
O8 0.00778 -0.00625 0.00139
O9 0.00234 -0.00649 0.00398
O10 0.00188 0.00686 -0.00323
O11 0.00002 -0.00153 0.00166
O12 -0.00476 -0.00310 -0.00218
O13 -0.00087 0.00110 -0.00069
O14 -0.00022 -0.00194 0.00013
O15 0.00479 -0.00030 -0.00304
O16 -0.00077 0.00076 -0.00805
O17 0.00088 -0.00081 -0.00094
O18 0.00036 -0.00123 -0.00495
O19 -0.00435 -0.01049 -0.02272
O20 0.00052 -0.00175 0.00283
O21 0.00013 0.00026 -0.00021
O22 -0.00012 -0.00132 -0.00131
O23 0.00025 0.00352 -0.00140
O24 -0.00010 -0.00166 -0.00026
O25 -0.00017 -0.00055 -0.00236
O26 -0.00310 -0.00109 -0.00295
O27 -0.00095 -0.00356 0.00022
O28 -0.00022 0.00089 0.00237
O29 0.00042 -0.00001 -0.00169
O30 0.00737 -0.00215 -0.00989
O31 -0.00013 0.00103 -0.00232
O32 -0.01926 -0.02033 -0.02110
O33 -0.00025 0.00048 -0.00251
O34 -0.00024 0.00117 -0.00212
O35 0.00216 -0.00092 -0.00045
O36 -0.00092 0.00139 -0.00096
O37 -0.00065 -0.00230 -0.00140
O38 -0.00207 -0.01202 0.00806
O39 0.00112 0.00388 0.00365
O40 0.10205 0.12331 0.12445
O41 0.00016 -0.00027 -0.00006
O42 0.00000 -0.00044 -0.00102

O41 moved by 0.01500 -0.00002 0.00000; energy -89162.616334
V1 0.00342 -0.00482 -0.00314
V2 0.00065 -0.00248 0.01217
V3 -0.01107 0.00046 -0.00481
V4 -0.02196 0.00881 0.00576
V5 0.02820 -0.00153 0.00172
V6 -0.05639 0.01682 0.00445
V7 -0.00855 -0.02178 0.00471
V8 0.00452 -0.00836 0.00175
V9 0.00569 -0.00244 0.00857
V10 -0.00127 -0.00018 -0.02836
V11 -0.00012 0.00020 0.00175
V12 -0.00121 -0.00048 0.00183
Sn1 -0.00123 -0.00151 -0.00093
Sn2 -0.00108 0.00278 -0.00922
Nb1 -0.00158 0.00404 0.00777
Nb2 0.00217 0.00278 -0.00202
Nb3 0.00670 -0.00597 -0.02334
Nb4 0.11987 0.05905 0.01854
O1 -0.00205 0.00050 -0.00019
O2 -0.00098 0.00291 -0.00547
O3 -0.00029 -0.00061 0.00039
O4 -0.00023 0.00052 0.00190
O5 -0.00004 0.00006 0.00048
O6 -0.00043 -0.00081 0.00686
O7 -0.00515 -0.00006 -0.00080
O8 0.00042 -0.00010 -0.00058
O9 -0.00151 -0.00406 0.00355
O10 -0.00114 -0.00979 0.00099
O11 -0.00282 0.00389 0.00836
O12 0.00540 0.01881 0.00331
O13 0.00473 -0.00021 0.00215
O14 0.00052 -0.00115 -0.00350
O15 0.00962 0.00023 0.00002
O16 0.00250 -0.00009 -0.00120
O17 -0.00212 -0.00007 0.00031
O18 -0.00067 0.00244 0.00254
O19 0.00416 -0.00107 -0.00042
O20 0.02011 -0.00634 -0.01993
O21 0.08914 0.00123 0.00042
O22 0.04779 0.02136 0.00132
O23 0.00354 0.04043 -0.02065
O24 0.00127 0.00514 0.00098
O25 0.02682 -0.02253 0.01202
O26 -0.00164 -0.00178 0.00010
O27 0.00538 0.00178 0.00058
O28 0.02147 -0.00600 0.03913
O29 -0.00046 0.00082 -0.00032
O30 -0.00031 0.00035 0.00037
O31 0.00239 -0.00045 0.00041
O32 0.00019 0.00017 -0.00016
O33 -0.00411 0.00632 -0.00818
O34 0.01142 -0.00440 -0.02670
O35 -0.00421 -0.00019 0.00246
O36 -0.00593 -0.00336 0.00068
O37 -0.00040 -0.00040 -0.00101
O38 0.00149 0.00203 -0.00111
O39 -0.00011 -0.00030 -0.00050
O40 0.00133 -0.00019 -0.00014
O41 -0.28585 -0.10852 -0.04548
O42 -0.00598 0.01812 0.04979

O41 moved by -0.01500 0.00002 0.00000; energy -89162.616272
V1 -0.00475 0.00195 0.00214
V2 -0.00133 0.00343 -0.01275
V3 0.01049 0.00077 0.00646
V4 0.02217 -0.01022 -0.00639
V5 -0.02932 0.00352 -0.00016
V6 0.05783 -0.01952 -0.00532
V7 0.00905 0.02200 -0.00186
V8 -0.00372 0.00919 -0.00322
V9 -0.00458 0.00362 -0.00877
V10 -0.00034 -0.00117 0.02706
V11 0.00007 0.00086 -0.00240
V12 0.00020 0.00004 -0.00208
Sn1 0.00187 0.00054 0.00047
Sn2 0.00175 -0.00225 0.00948
Nb1 0.00234 -0.00398 -0.00763
Nb2 -0.00247 -0.00148 0.00347
Nb3 -0.00531 0.00561 0.02281
Nb4 -0.13309 -0.06767 -0.02089
O1 0.00184 0.00006 -0.00004
O2 0.00084 -0.00260 0.00422
O3 0.00098 -0.00016 -0.00064
O4 0.00085 -0.00129 -0.00388
O5 0.00069 -0.00072 -0.00079
O6 0.00008 0.00150 -0.00832
O7 0.00611 0.00059 0.00084
O8 0.00108 0.00063 0.00045
O9 0.00139 0.00529 -0.00386
O10 0.00188 0.01182 -0.00130
O11 0.00232 -0.00339 -0.00805
O12 -0.00589 -0.01933 -0.00390
O13 -0.00633 0.00018 -0.00195
O14 -0.00072 0.00062 0.00324
O15 -0.00928 0.00002 0.00007
O16 -0.00228 -0.00078 0.00185
O17 0.00169 -0.00047 -0.00046
O18 0.00039 -0.00175 -0.00225
O19 -0.00315 0.00030 -0.00014
O20 -0.02039 0.00725 0.01953
O21 -0.08986 -0.00093 -0.00030
O22 -0.04558 -0.02116 -0.00142
O23 -0.00381 -0.04133 0.02068
O24 -0.00072 -0.00632 -0.00053
O25 -0.02785 0.02404 -0.01069
O26 0.00058 0.00126 -0.00060
O27 -0.00574 -0.00180 -0.00031
O28 -0.02143 0.00577 -0.03872
O29 0.00093 -0.00044 0.00036
O30 0.00047 -0.00116 -0.00013
O31 -0.00325 0.00038 0.00013
O32 -0.00007 0.00011 0.00063
O33 0.00418 -0.00719 0.00873
O34 -0.01139 0.00482 0.02742
O35 0.00651 -0.00082 -0.00290
O36 0.00549 0.00396 -0.00095
O37 -0.00060 -0.00104 0.00121
O38 -0.00129 -0.00107 0.00064
O39 -0.00052 0.00092 0.00154
O40 -0.00126 -0.00041 -0.00032
O41 0.29623 0.11740 0.04832
O42 0.00604 -0.01799 -0.04784

O41 moved by 0.00253 0.01479 -0.00001; energy -89162.616417
V1 0.00281 -0.00513 -0.00617
V2 -0.00060 0.00206 0.00046
V3 -0.01716 -0.02238 0.00397
V4 -0.01213 -0.00005 -0.00027
V5 0.01822 0.05608 0.00158
V6 -0.00828 0.04792 0.00734
V7 -0.00710 -0.02882 0.00367
V8 0.00513 -0.01456 0.00561
V9 -0.00063 0.00949 0.00717
V10 -0.00260 -0.00172 -0.02490
V11 -0.00028 -0.00451 0.00389
V12 -0.00112 -0.00101 0.00184
Sn1 -0.00040 -0.00007 -0.00296
Sn2 0.00011 0.00437 -0.00117
Nb1 0.00079 -0.00145 -0.00207
Nb2 0.00048 -0.00032 -0.00041
Nb3 -0.00131 0.01070 -0.00540
Nb4 0.07929 0.07569 0.02009
O1 -0.00095 0.00056 -0.00017
O2 -0.00088 0.00308 -0.00434
O3 0.00054 0.00016 0.00086
O4 -0.00009 0.00237 0.00146
O5 -0.00010 0.00027 0.00058
O6 0.00046 -0.00236 0.00499
O7 0.00002 -0.00095 -0.00098
O8 -0.00018 -0.00021 0.00045
O9 -0.00035 -0.00002 0.00135
O10 -0.00903 0.02379 -0.00486
O11 0.00221 -0.00059 0.01923
O12 0.01514 0.03637 0.00824
O13 0.00251 -0.00176 0.00249
O14 -0.00030 -0.00010 0.00121
O15 0.00593 0.00253 -0.00055
O16 0.00046 0.00417 -0.00403
O17 -0.00846 0.01387 0.00286
O18 -0.00090 0.00375 0.00295
O19 0.00136 0.00289 0.00180
O20 0.00375 -0.00918 -0.00445
O21 0.03629 -0.00132 -0.00048
O22 0.05000 0.00181 -0.00134
O23 0.00955 0.03922 -0.01527
O24 0.00192 0.00736 -0.00075
O25 0.00125 -0.01472 0.00073
O26 -0.00234 -0.00080 -0.00104
O27 0.00063 -0.00137 0.00068
O28 -0.00530 -0.00664 -0.01082
O29 0.00053 0.00165 -0.00036
O30 0.00010 -0.00059 -0.00104
O31 0.00032 -0.00055 -0.00082
O32 0.00015 0.00025 -0.00056
O33 -0.00117 0.01600 -0.02056
O34 -0.00002 -0.00711 0.00514
O35 -0.00226 -0.00003 0.00270
O36 -0.00272 -0.00359 -0.00025
O37 0.00027 0.00352 -0.00085
O38 0.00022 0.00088 -0.00110
O39 0.00049 -0.00164 0.00080
O40 0.00083 0.00014 0.00006
O41 -0.15926 -0.25380 -0.03833
O42 0.00423 0.01635 0.04208

O41 moved by -0.00253 -0.01479 0.00001; energy -89162.616442
V1 -0.00409 0.00223 0.00502
V2 0.00006 -0.00113 -0.00095
V3 0.01618 0.02323 -0.00234
V4 0.01219 -0.00114 -0.00026
V5 -0.01692 -0.04740 0.00126
V6 0.00949 -0.04879 -0.00755
V7 0.00743 0.02850 -0.00086
V8 -0.00420 0.01500 -0.00674
V9 0.00160 -0.00791 -0.00727
V10 0.00093 0.00031 0.02324
V11 0.00021 0.00543 -0.00439
V12 0.00010 0.00051 -0.00201
Sn1 0.00104 -0.00085 0.00240
Sn2 0.00060 -0.00371 0.00136
Nb1 0.00000 0.00137 0.00198
Nb2 -0.00080 0.00154 0.00177
Nb3 0.00252 -0.01068 0.00491
Nb4 -0.08627 -0.07727 -0.02104
O1 0.00073 -0.00001 -0.00006
O2 0.00075 -0.00273 0.00309
O3 0.00018 -0.00091 -0.00109
O4 0.00071 -0.00304 -0.00331
O5 0.00074 -0.00090 -0.00088
O6 -0.00079 0.00297 -0.00639
O7 0.00087 0.00148 0.00108
O8 0.00164 0.00067 -0.00053
O9 0.00025 0.00135 -0.00167
O10 0.01019 -0.02172 0.00441
O11 -0.00266 0.00094 -0.01837
O12 -0.01521 -0.03602 -0.00853
O13 -0.00412 0.00172 -0.00224
O14 0.00007 -0.00040 -0.00135
O15 -0.00546 -0.00224 0.00066
O16 -0.00024 -0.00494 0.00455
O17 0.00758 -0.01403 -0.00295
O18 0.00061 -0.00302 -0.00267
O19 -0.00034 -0.00368 -0.00228
O20 -0.00351 0.00979 0.00359
O21 -0.03817 0.00124 0.00053
O22 -0.04679 -0.00247 0.00078
O23 -0.01007 -0.03962 0.01484
O24 -0.00132 -0.00833 0.00114
O25 -0.00165 0.01548 0.00089
O26 0.00121 0.00024 0.00050
O27 -0.00101 0.00128 -0.00041
O28 0.00479 0.00658 0.00995
O29 -0.00001 -0.00123 0.00038
O30 0.00007 -0.00025 0.00121
O31 -0.00114 0.00043 0.00133
O32 -0.00001 0.00003 0.00096
O33 0.00131 -0.01639 0.02019
O34 -0.00025 0.00754 -0.00358
O35 0.00455 -0.00097 -0.00310
O36 0.00220 0.00410 0.00001
O37 -0.00123 -0.00480 0.00100
O38 -0.00004 0.00012 0.00060
O39 -0.00107 0.00219 0.00027
O40 -0.00074 -0.00073 -0.00051
O41 0.16205 0.24713 0.03886
O42 -0.00470 -0.01610 -0.03947

O41 moved by 0.00291 0.00333 0.01433; energy -89162.617267
V1 0.00211 -0.00552 -0.00656
V2 0.00480 0.00135 -0.00430
V3 -0.00787 -0.00744 0.00311
V4 -0.00658 0.00111 0.00793
V5 0.00799 0.01053 0.03202
V6 -0.01224 0.01784 0.02312
V7 -0.00403 -0.01361 0.00456
V8 0.00182 -0.00380 0.00076
V9 0.00256 0.00792 -0.00333
V10 -0.00142 -0.00128 -0.02084
V11 0.00021 -0.00097 0.00155
V12 -0.00085 0.00137 -0.00145
Sn1 -0.00041 -0.00183 -0.00276
Sn2 -0.00127 0.00304 -0.00510
Nb1 0.00119 -0.00312 -0.00704
Nb2 0.00071 0.00253 -0.00244
Nb3 0.00009 0.00020 -0.01701
Nb4 0.05958 0.04259 0.04103
O1 -0.00049 0.00014 0.00022
O2 -0.00057 0.00184 -0.00307
O3 0.00099 0.00037 0.00100
O4 0.00009 0.00006 -0.00071
O5 0.00017 -0.00013 0.00194
O6 0.00004 -0.00095 0.00652
O7 -0.00573 0.00034 0.00502
O8 0.00005 0.00080 0.00073
O9 -0.00104 -0.00321 0.00287
O10 -0.00210 0.00874 -0.00403
O11 0.00262 0.01005 0.01397
O12 0.00546 0.01622 0.00000
O13 0.00113 -0.00030 0.00235
O14 -0.00094 0.00112 0.00634
O15 0.00355 0.00112 -0.00050
O16 0.00038 0.00172 -0.00296
O17 -0.00516 0.00580 -0.00024
O18 -0.00021 0.00127 -0.00023
O19 0.00142 0.00060 -0.00072
O20 -0.00324 -0.00185 -0.00328
O21 0.02582 -0.00035 0.00090
O22 0.02339 0.00199 -0.00779
O23 -0.00048 0.01873 -0.01200
O24 0.00084 0.00307 0.00127
O25 0.01512 -0.01398 0.00146
O26 -0.00047 -0.00080 0.00013
O27 0.00223 0.00166 0.00174
O28 0.02173 -0.00955 0.01709
O29 -0.00065 0.00080 -0.00006
O30 0.00036 -0.00136 0.00246
O31 -0.00006 -0.00125 0.00036
O32 -0.00006 0.00046 0.00131
O33 -0.00142 -0.00796 -0.00417
O34 -0.01265 0.00363 0.01428
O35 -0.00149 0.00002 0.00197
O36 -0.00140 -0.00203 0.00150
O37 -0.00019 0.00094 -0.00012
O38 -0.00005 -0.00214 0.00075
O39 -0.00022 -0.00047 0.00294
O40 0.00033 -0.00051 0.00005
O41 -0.12510 -0.10330 -0.12077
O42 0.01162 0.01772 0.02821

O41 moved by -0.00291 -0.00333 -0.01433; energy -89162.617262
V1 -0.00335 0.00251 0.00540
V2 -0.00521 -0.00041 0.00378
V3 0.00712 0.00844 -0.00139
V4 0.00699 -0.00241 -0.00849
V5 -0.00959 -0.00980 -0.03091
V6 0.01162 -0.01862 -0.02310
V7 0.00435 0.01334 -0.00163
V8 -0.00097 0.00441 -0.00216
V9 -0.00160 -0.00661 0.00325
V10 -0.00023 -0.00007 0.01928
V11 -0.00027 0.00197 -0.00218
V12 -0.00016 -0.00182 0.00123
Sn1 0.00104 0.00086 0.00227
Sn2 0.00200 -0.00245 0.00530
Nb1 -0.00040 0.00312 0.00702
Nb2 -0.00104 -0.00127 0.00389
Nb3 0.00108 -0.00028 0.01634
Nb4 -0.06143 -0.04350 -0.04010
O1 0.00028 0.00041 -0.00045
O2 0.00041 -0.00146 0.00171
O3 -0.00025 -0.00110 -0.00122
O4 0.00053 -0.00080 -0.00128
O5 0.00047 -0.00051 -0.00223
O6 -0.00037 0.00158 -0.00791
O7 0.00643 0.00017 -0.00473
O8 0.00140 -0.00026 -0.00085
O9 0.00093 0.00446 -0.00317
O10 0.00302 -0.00643 0.00364
O11 -0.00286 -0.00920 -0.01294
O12 -0.00588 -0.01645 -0.00048
O13 -0.00270 0.00026 -0.00211
O14 0.00072 -0.00163 -0.00648
O15 -0.00313 -0.00084 0.00059
O16 -0.00017 -0.00255 0.00358
O17 0.00445 -0.00615 0.00012
O18 -0.00010 -0.00052 0.00060
O19 -0.00043 -0.00134 0.00014
O20 0.00335 0.00252 0.00241
O21 -0.02711 0.00058 -0.00089
O22 -0.02160 -0.00259 0.00742
O23 0.00020 -0.01889 0.01155
O24 -0.00027 -0.00417 -0.00086
O25 -0.01592 0.01503 0.00019
O26 -0.00063 0.00027 -0.00065
O27 -0.00259 -0.00171 -0.00146
O28 -0.02157 0.00916 -0.01749
O29 0.00114 -0.00039 0.00010
O30 -0.00019 0.00054 -0.00222
O31 -0.00076 0.00117 0.00018
O32 0.00017 -0.00017 -0.00083
O33 0.00156 0.00738 0.00442
O34 0.01293 -0.00333 -0.01329
O35 0.00374 -0.00104 -0.00237
O36 0.00092 0.00257 -0.00182
O37 -0.00080 -0.00233 0.00033
O38 0.00022 0.00306 -0.00123
O39 -0.00040 0.00105 -0.00186
O40 -0.00025 -0.00009 -0.00052
O41 0.12764 0.10416 0.12023
O42 -0.01247 -0.01786 -0.02564

O42 moved by 0.01500 -0.00002 0.00000; energy -89162.617677
V1 0.00164 -0.00412 0.00118
V2 0.00014 0.00016 0.00347
V3 -0.00100 0.00172 -0.00042
V4 -0.00128 0.00252 0.00187
V5 -0.00130 -0.00006 0.00183
V6 -0.01766 -0.00201 -0.00245
V7 -0.00137 -0.00415 0.00292
V8 0.00201 0.00137 -0.00321
V9 -0.00479 -0.00231 -0.00076
V10 0.03015 -0.00014 0.02320
V11 -0.00319 0.00141 -0.00136
V12 -0.00056 -0.00017 0.00133
Sn1 -0.00012 -0.00070 0.00083
Sn2 0.00275 0.00343 -0.00336
Nb1 -0.01470 -0.00534 -0.00005
Nb2 0.00006 0.00033 0.00229
Nb3 -0.00017 0.00203 0.00447
Nb4 0.04209 -0.03204 -0.07335
O1 -0.00071 0.00027 -0.00041
O2 -0.00057 0.00143 -0.00300
O3 0.00061 0.00005 -0.00058
O4 0.00036 -0.00033 -0.00131
O5 -0.00005 -0.00049 -0.00015
O6 -0.00108 0.00389 -0.00818
O7 -0.00033 0.00028 -0.00032
O8 0.00016 0.00015 -0.00038
O9 -0.00010 0.00082 -0.00094
O10 0.00729 0.00190 0.00365
O11 -0.00029 0.00046 -0.00073
O12 -0.00066 -0.00028 -0.00018
O13 0.02204 -0.00781 0.02199
O14 0.00087 -0.00017 -0.00124
O15 0.00128 -0.00007 0.00016
O16 0.00073 -0.00114 0.00188
O17 -0.00128 -0.00039 -0.00008
O18 -0.00052 0.00389 0.00188
O19 0.00130 -0.00117 -0.00112
O20 0.00301 -0.00214 -0.00505
O21 0.02491 -0.00398 -0.00895
O22 0.00151 -0.00082 -0.00038
O23 -0.00001 0.00916 -0.00473
O24 -0.00407 -0.00011 0.00739
O25 0.00261 -0.01025 -0.00180
O26 -0.00083 -0.00074 0.00005
O27 0.00026 -0.00035 -0.00076
O28 0.00075 -0.00091 -0.00386
O29 0.00285 -0.00204 -0.00037
O30 0.00010 0.00088 -0.00081
O31 0.00100 -0.00029 0.00052
O32 0.00024 -0.00010 -0.00036
O33 -0.00016 0.00011 0.00093
O34 0.00449 0.00071 0.00433
O35 0.01149 -0.00404 -0.02188
O36 0.00073 0.01191 -0.00616
O37 0.00053 0.00084 -0.00032
O38 0.00024 0.00102 -0.00085
O39 0.00157 -0.00056 0.00037
O40 0.00026 -0.00030 -0.00049
O41 -0.00559 0.00575 0.01259
O42 -0.10761 0.03304 0.06123

O42 moved by -0.01500 0.00002 0.00000; energy -89162.617689
V1 -0.00299 0.00126 -0.00227
V2 -0.00058 0.00076 -0.00394
V3 0.00022 -0.00059 0.00210
V4 0.00174 -0.00377 -0.00248
V5 -0.00044 -0.00013 -0.00030
V6 0.01667 0.00101 0.00222
V7 0.00162 0.00392 -0.00008
V8 -0.00111 -0.00083 0.00198
V9 0.00584 0.00359 0.00074
V10 -0.03154 -0.00089 -0.02347
V11 0.00309 -0.00037 0.00073
V12 -0.00047 -0.00026 -0.00148
Sn1 0.00077 -0.00027 -0.00128
Sn2 -0.00205 -0.00280 0.00358
Nb1 0.01533 0.00538 0.00009
Nb2 -0.00037 0.00093 -0.00084
Nb3 0.00140 -0.00230 -0.00520
Nb4 -0.04034 0.03170 0.07226
O1 0.00050 0.00027 0.00018
O2 0.00045 -0.00108 0.00169
O3 0.00009 -0.00080 0.00034
O4 0.00028 -0.00044 -0.00069
O5 0.00070 -0.00015 -0.00018
O6 0.00079 -0.00341 0.00695
O7 0.00114 0.00028 0.00048
O8 0.00133 0.00036 0.00028
O9 -0.00001 0.00047 0.00061
O10 -0.00623 0.00023 -0.00393
O11 -0.00019 0.00013 0.00129
O12 0.00028 -0.00003 -0.00026
O13 -0.02408 0.00811 -0.02233
O14 -0.00106 -0.00035 0.00101
O15 -0.00079 0.00032 -0.00005
O16 -0.00051 0.00031 -0.00121
O17 0.00061 0.00001 -0.00005
O18 0.00024 -0.00320 -0.00159
O19 -0.00030 0.00038 0.00058
O20 -0.00295 0.00277 0.00413
O21 -0.02618 0.00437 0.00942
O22 0.00006 0.00039 -0.00006
O23 -0.00033 -0.00927 0.00415
O24 0.00473 -0.00097 -0.00699
O25 -0.00326 0.01129 0.00355
O26 -0.00026 0.00020 -0.00057
O27 -0.00063 0.00032 0.00103
O28 -0.00104 0.00087 0.00342
O29 -0.00233 0.00242 0.00039
O30 0.00006 -0.00168 0.00099
O31 -0.00180 0.00021 0.00001
O32 -0.00010 0.00037 0.00076
O33 0.00029 -0.00067 -0.00080
O34 -0.00433 -0.00023 -0.00321
O35 -0.00905 0.00293 0.02089
O36 -0.00139 -0.01145 0.00594
O37 -0.00150 -0.00225 0.00052
O38 -0.00006 -0.00009 0.00036
O39 -0.00218 0.00117 0.00067
O40 -0.00019 -0.00030 0.00002
O41 0.00647 -0.00532 -0.01239
O42 0.10598 -0.03284 -0.05774

O42 moved by 0.00253 0.01479 -0.00001; energy -89162.617370
V1 -0.00310 0.00379 -0.00446
V2 -0.00067 0.00193 -0.00997
V3 -0.00019 -0.00048 0.00247
V4 0.00282 -0.00805 -0.00440
V5 -0.00383 -0.00779 0.00160
V6 -0.00463 0.00454 0.00107
V7 0.00369 0.00443 0.00335
V8 0.00120 -0.01482 0.00489
V9 -0.00566 -0.00255 0.00044
V10 0.00246 0.02798 -0.02964
V11 0.00287 -0.00451 0.00250
V12 -0.00086 0.00009 -0.00277
Sn1 0.00039 -0.00004 -0.00241
Sn2 0.00321 -0.00188 0.00820
Nb1 0.00495 0.00433 0.00005
Nb2 0.00011 -0.00106 -0.00159
Nb3 0.00187 -0.00295 -0.00991
Nb4 -0.02062 0.08057 0.10988
O1 0.00047 0.00063 0.00072
O2 0.00046 -0.00117 0.00223
O3 -0.00015 -0.00078 0.00037
O4 0.00032 -0.00017 -0.00014
O5 0.00042 -0.00082 0.00033
O6 0.00269 -0.00727 0.01505
O7 0.00169 0.00037 0.00142
O8 0.00232 0.00055 0.00132
O9 -0.00039 0.00090 0.00183
O10 -0.00154 0.00020 -0.00207
O11 0.00010 0.00038 0.00414
O12 0.00058 0.00073 -0.00051
O13 -0.00290 -0.00695 -0.00355
O14 -0.00084 0.00043 0.00351
O15 -0.00158 0.00017 -0.00037
O16 -0.00097 0.00164 -0.00391
O17 0.00134 0.00175 -0.00006
O18 0.00158 0.00795 -0.00261
O19 -0.00086 0.00101 0.00153
O20 -0.00403 0.00720 0.01097
O21 -0.00310 -0.00309 -0.00301
O22 0.00126 0.00032 -0.00038
O23 -0.00098 -0.02310 0.00023
O24 0.00649 0.02280 0.01928
O25 -0.01170 0.02084 0.00404
O26 0.00256 0.00353 -0.00008
O27 -0.00113 0.00019 0.00177
O28 0.00009 0.00060 0.00385
O29 -0.00400 0.00388 0.00035
O30 -0.00058 0.00278 -0.00026
O31 -0.00034 0.00205 -0.00015
O32 -0.00011 0.00067 0.00141
O33 -0.00200 0.00478 -0.00330
O34 0.00134 -0.00112 -0.00233
O35 -0.01133 -0.00266 0.00621
O36 0.00948 0.01924 -0.01828
O37 -0.00055 0.00011 -0.00054
O38 -0.00042 -0.00107 0.00121
O39 0.00027 -0.00200 0.00017
O40 0.00012 -0.00016 0.00030
O41 0.01733 0.01436 0.01398
O42 0.01459 -0.15322 -0.12396

O42 moved by -0.00253 -0.01479 0.00001; energy -89162.617364
V1 0.00177 -0.00667 0.00337
V2 0.00024 -0.00100 0.00943
V3 -0.00060 0.00152 -0.00075
V4 -0.00236 0.00677 0.00375
V5 0.00205 0.00756 -0.00009
V6 0.00352 -0.00544 -0.00120
V7 -0.00345 -0.00473 -0.00056
V8 -0.00036 0.01537 -0.00629
V9 0.00662 0.00394 -0.00048
V10 -0.00430 -0.02916 0.02920
V11 -0.00298 0.00549 -0.00312
V12 -0.00016 -0.00052 0.00262
Sn1 0.00025 -0.00091 0.00194
Sn2 -0.00251 0.00261 -0.00796
Nb1 -0.00422 -0.00438 -0.00004
Nb2 -0.00043 0.00233 0.00310
Nb3 -0.00068 0.00269 0.00921
Nb4 0.02010 -0.08103 -0.10783
O1 -0.00070 -0.00010 -0.00096
O2 -0.00059 0.00153 -0.00357
O3 0.00086 0.00003 -0.00062
O4 0.00032 -0.00060 -0.00187
O5 0.00023 0.00017 -0.00065
O6 -0.00298 0.00779 -0.01638
O7 -0.00088 0.00018 -0.00125
O8 -0.00084 -0.00005 -0.00140
O9 0.00029 0.00041 -0.00216
O10 0.00249 0.00206 0.00165
O11 -0.00058 0.00022 -0.00356
O12 -0.00094 -0.00101 0.00008
O13 0.00150 0.00683 0.00391
O14 0.00061 -0.00092 -0.00367
O15 0.00205 0.00009 0.00047
O16 0.00119 -0.00246 0.00458
O17 -0.00200 -0.00213 -0.00006
O18 -0.00198 -0.00748 0.00305
O19 0.00184 -0.00178 -0.00206
O20 0.00408 -0.00651 -0.01182
O21 0.00230 0.00336 0.00307
O22 0.00033 -0.00075 -0.00006
O23 0.00068 0.02292 -0.00089
O24 -0.00614 -0.02438 -0.01955
O25 0.01079 -0.01955 -0.00209
O26 -0.00369 -0.00408 -0.00045
O27 0.00076 -0.00023 -0.00149
O28 -0.00037 -0.00067 -0.00435
O29 0.00460 -0.00355 -0.00035
O30 0.00075 -0.00359 0.00040
O31 -0.00047 -0.00215 0.00067
O32 0.00024 -0.00041 -0.00102
O33 0.00216 -0.00540 0.00345
O34 -0.00131 0.00148 0.00352
O35 0.01358 0.00173 -0.00652
O36 -0.00981 -0.01817 0.01752
O37 -0.00042 -0.00143 0.00070
O38 0.00060 0.00200 -0.00170
O39 -0.00085 0.00255 0.00088
O40 -0.00005 -0.00044 -0.00077
O41 -0.01622 -0.01387 -0.01351
O42 -0.01392 0.15391 0.12450

O42 moved by 0.00291 0.00333 0.01433; energy -89162.615002
V1 -0.01044 0.01731 -0.01970
V2 -0.00334 0.00680 -0.04040
V3 -0.00021 0.00626 -0.00071
V4 0.00577 -0.01663 0.00281
V5 -0.00796 -0.01968 0.00369
V6 -0.00169 0.00171 0.00937
V7 0.01771 0.03373 -0.00395
V8 0.00168 -0.02542 0.03028
V9 0.01541 0.00708 0.01261
V10 -0.00348 0.02885 0.00412
V11 0.00264 -0.00975 0.01062
V12 -0.00121 0.00236 -0.01269
Sn1 0.00117 0.00104 -0.01260
Sn2 -0.00178 0.01093 0.01536
Nb1 0.00869 -0.00045 0.00348
Nb2 -0.00046 -0.00018 -0.01359
Nb3 0.00439 -0.01064 -0.03406
Nb4 -0.04983 0.11397 0.26670
O1 0.00262 0.00077 0.00297
O2 0.00285 -0.00813 0.01699
O3 -0.00057 -0.00302 0.00349
O4 0.00002 0.00055 0.00503
O5 0.00168 -0.00393 0.00480
O6 0.00933 -0.02536 0.05145
O7 0.00553 0.00088 0.00522
O8 0.00528 0.00100 0.00566
O9 -0.00095 -0.00057 0.00675
O10 0.00437 -0.00435 0.00226
O11 0.00046 0.00080 0.01149
O12 0.00190 -0.00017 -0.00109
O13 0.04187 -0.01979 0.01858
O14 -0.00372 0.00434 0.01709
O15 -0.00728 -0.00036 -0.00103
O16 -0.00266 0.00382 -0.01298
O17 0.00115 0.00079 -0.00159
O18 0.00079 -0.00633 -0.01431
O19 -0.00073 -0.00050 0.00403
O20 -0.01902 0.02833 0.05093
O21 -0.03073 -0.00090 -0.00359
O22 0.00279 0.00240 -0.00116
O23 -0.01572 -0.06239 0.03700
O24 0.01563 0.05951 0.01078
O25 -0.01169 0.02321 -0.01827
O26 0.00297 0.00470 -0.00219
O27 -0.00364 0.00165 0.00747
O28 -0.00103 0.00380 0.01626
O29 -0.00479 0.00364 -0.00179
O30 -0.00087 -0.00113 0.00386
O31 -0.00419 -0.00043 -0.00198
O32 -0.00070 0.00183 0.00434
O33 -0.00238 0.00505 -0.01137
O34 -0.00048 0.00203 -0.02010
O35 -0.04530 0.00273 0.01994
O36 -0.01574 -0.03069 0.00393
O37 -0.00002 0.00900 -0.00631
O38 -0.00176 -0.00504 0.00602
O39 0.00072 -0.00515 0.00354
O40 -0.00028 -0.00075 0.00254
O41 0.05021 0.03590 0.01513
O42 0.04706 -0.16504 -0.46116

O42 moved by -0.00291 -0.00333 -0.01433; energy -89162.615030
V1 0.00924 -0.02057 0.01883
V2 0.00286 -0.00576 0.04003
V3 -0.00052 -0.00539 0.00259
V4 -0.00536 0.01547 -0.00313
V5 0.00624 0.01956 -0.00220
V6 0.00051 -0.00241 -0.00927
V7 -0.01747 -0.03417 0.00698
V8 -0.00087 0.02650 -0.03282
V9 -0.01433 -0.00557 -0.01290
V10 0.00193 -0.03097 -0.01423
V11 -0.00262 0.01088 -0.01144
V12 0.00021 -0.00271 0.01257
Sn1 -0.00052 -0.00209 0.01226
Sn2 0.00234 -0.01005 -0.01554
Nb1 -0.00875 0.00008 -0.00394
Nb2 0.00011 0.00158 0.01523
Nb3 -0.00334 0.01064 0.03403
Nb4 0.04187 -0.10147 -0.24176
O1 -0.00286 -0.00027 -0.00325
O2 -0.00301 0.00859 -0.01852
O3 0.00133 0.00232 -0.00377
O4 0.00063 -0.00135 -0.00714
O5 -0.00103 0.00329 -0.00508
O6 -0.00984 0.02644 -0.05416
O7 -0.00465 -0.00035 -0.00512
O8 -0.00385 -0.00046 -0.00580
O9 0.00086 0.00182 -0.00717
O10 -0.00354 0.00671 -0.00287
O11 -0.00091 -0.00021 -0.01110
O12 -0.00226 -0.00008 0.00064
O13 -0.04404 0.02032 -0.01828
O14 0.00360 -0.00485 -0.01739
O15 0.00768 0.00065 0.00111
O16 0.00290 -0.00468 0.01374
O17 -0.00186 -0.00120 0.00143
O18 -0.00110 0.00758 0.01504
O19 0.00173 -0.00026 -0.00470
O20 0.01875 -0.02709 -0.05113
O21 0.03032 0.00095 0.00334
O22 -0.00117 -0.00288 0.00077
O23 0.01542 0.06193 -0.03742
O24 -0.01586 -0.06327 -0.01063
O25 0.01122 -0.02267 0.01952
O26 -0.00413 -0.00534 0.00173
O27 0.00326 -0.00168 -0.00727
O28 0.00079 -0.00400 -0.01722
O29 0.00528 -0.00320 0.00190
O30 0.00108 0.00018 -0.00360
O31 0.00337 0.00031 0.00256
O32 0.00084 -0.00158 -0.00391
O33 0.00258 -0.00578 0.01167
O34 0.00037 -0.00175 0.02166
O35 0.04978 -0.00383 -0.02090
O36 0.01523 0.03137 -0.00383
O37 -0.00096 -0.01057 0.00668
O38 0.00191 0.00589 -0.00652
O39 -0.00133 0.00590 -0.00244
O40 0.00034 0.00013 -0.00304
O41 -0.04880 -0.03530 -0.01507
O42 -0.03957 0.15470 0.45023
```

The force constants are Φ(iα, jβ) = −ΔF(jβ)/Δu(iα), with the forces at rest taken off. In the first cell the force on V1 changes by -0.31306 eV/Å along its shift, so its spring that way is 0.31306/0.015 = 20.870 eV/Å² from this one sense. The two senses are averaged, and symmetry supplies the other atoms.

An exact Φ is symmetric, and each row sums to zero over the atoms, since moving the whole crystal costs nothing. The raw one is asymmetric by 0.0021 eV/Å² in root mean square and 0.034 at most, and its sums miss zero by up to 0.0026. Both faults were taken out. That repair, weighted by the masses and applied to a mode's eigenvector, measures the mode's noise, which is taken as no less than the root-mean-square asymmetry divided by the mode's mean mass, weighted by the squared displacements. For the lowest mode its size is 0.000206 eV/Å²/amu, which is worth 521.47 × √0.000206 = 7.5 cm⁻¹. A mode whose frequency is under its own noise can't be told from zero.

Each site's own block of Φ gives the springs that hold it when all other atoms stand still, and the frequencies at which it would rattle alone:

| Site | Atoms | Principal springs (eV/Å²) | Lone frequencies (cm⁻¹) |
| --- | --- | --- | --- |
| V1 | 1 | 18.14 20.52 24.47 | 311 331 361 |
| V2 | 1 | 22.27 31.39 42.61 | 345 409 477 |
| V3 | 1 | 21.06 26.33 46.06 | 335 375 496 |
| V4 | 1 | 17.90 19.94 27.30 | 309 326 382 |
| V5 | 1 | 17.46 20.31 28.39 | 305 329 389 |
| V6 | 1 | 25.32 31.83 41.18 | 368 412 469 |
| V7 | 1 | 25.13 31.32 44.40 | 366 409 487 |
| V8 | 1 | 19.23 24.92 47.79 | 320 365 505 |
| V9 | 1 | 20.08 21.20 25.28 | 327 336 367 |
| V10 | 1 | 21.56 32.43 41.59 | 339 416 471 |
| V11 | 1 | 24.98 28.62 45.61 | 365 391 493 |
| V12 | 1 | 19.72 25.76 49.04 | 324 371 512 |
| Sn1 | 1 | 20.87 21.67 33.16 | 219 223 276 |
| Sn2 | 1 | 20.17 22.29 31.06 | 215 226 267 |
| Nb1 | 1 | 23.63 31.32 36.05 | 263 303 325 |
| Nb2 | 1 | 25.81 32.92 37.34 | 275 310 331 |
| Nb3 | 1 | 24.00 31.64 35.18 | 265 304 321 |
| Nb4 | 1 | 23.92 30.50 36.11 | 265 299 325 |
| O1 | 1 | 4.80 8.33 36.11 | 286 376 783 |
| O2 | 1 | 6.51 9.40 26.83 | 333 400 675 |
| O3 | 1 | 6.57 15.26 17.10 | 334 509 539 |
| O4 | 1 | 5.41 7.14 38.32 | 303 348 807 |
| O5 | 1 | 7.27 15.98 20.93 | 351 521 596 |
| O6 | 1 | 6.70 11.47 18.85 | 337 442 566 |
| O7 | 1 | 5.44 7.41 35.97 | 304 355 782 |
| O8 | 1 | 6.47 11.61 23.47 | 332 444 632 |
| O9 | 1 | 4.58 10.66 31.09 | 279 426 727 |
| O10 | 1 | 6.32 9.87 26.60 | 328 410 672 |
| O11 | 1 | 6.54 17.21 19.04 | 333 541 569 |
| O12 | 1 | 6.64 10.82 24.13 | 336 429 640 |
| O13 | 1 | 6.12 13.27 26.39 | 322 475 670 |
| O14 | 1 | 6.04 7.46 35.05 | 320 356 772 |
| O15 | 1 | 5.58 7.94 37.57 | 308 367 799 |
| O16 | 1 | 7.12 10.50 25.53 | 348 422 659 |
| O17 | 1 | 7.27 10.16 19.40 | 351 415 574 |
| O18 | 1 | 5.78 6.76 39.86 | 313 339 823 |
| O19 | 1 | 7.29 16.50 21.54 | 352 530 605 |
| O20 | 1 | 6.93 11.62 20.42 | 343 444 589 |
| O21 | 1 | 5.67 7.00 35.84 | 310 345 780 |
| O22 | 1 | 5.87 6.57 25.49 | 316 334 658 |
| O23 | 1 | 5.56 10.22 27.77 | 308 417 687 |
| O24 | 1 | 6.42 8.97 25.96 | 330 390 664 |
| O25 | 1 | 6.21 16.47 22.62 | 325 529 620 |
| O26 | 1 | 6.36 11.78 24.77 | 329 448 649 |
| O27 | 1 | 5.95 13.18 28.25 | 318 473 693 |
| O28 | 1 | 5.53 7.53 35.57 | 307 358 778 |
| O29 | 1 | 5.46 7.83 38.21 | 305 365 806 |
| O30 | 1 | 6.47 10.19 27.66 | 332 416 686 |
| O31 | 1 | 7.11 14.89 18.30 | 348 503 558 |
| O32 | 1 | 5.87 6.69 40.86 | 316 337 833 |
| O33 | 1 | 7.56 15.92 20.01 | 358 520 583 |
| O34 | 1 | 6.25 11.39 21.82 | 326 440 609 |
| O35 | 1 | 5.43 7.24 35.78 | 304 351 780 |
| O36 | 1 | 6.34 10.56 24.21 | 328 424 641 |
| O37 | 1 | 5.63 9.77 27.89 | 309 408 689 |
| O38 | 1 | 6.58 10.45 25.06 | 335 421 653 |
| O39 | 1 | 6.51 16.00 21.88 | 333 522 610 |
| O40 | 1 | 6.23 13.46 23.66 | 326 478 634 |
| O41 | 1 | 6.52 9.78 26.06 | 333 408 666 |
| O42 | 1 | 6.09 7.51 34.76 | 322 357 769 |

### The modes

Dividing Φ by the square roots of the two masses gives the dynamical matrix, whose eigenvalues are the squared frequencies. Three are the crystal's rigid translations, which leaves 177 optical modes. The matrix was first split by the point group's representations, so that each mode has a label however close two frequencies lie. By symmetry the optical modes are 177A, allowed in both Raman and infrared spectra.

For the highest mode the eigenvalue is 3.5057 eV/Å²/amu, and 521.47 × √3.5057 = 976.4 cm⁻¹. These are transverse frequencies, without the field of a long polar wave. The number of atoms that take part is the inverse of the sum of the squares of their shares of the kinetic energy.

| Mode | cm⁻¹ | THz | Symmetry | Allowed in | Atoms taking part | Kinetic energy and motion |
| --- | --- | --- | --- | --- | --- | --- |
| 1 | 83.8 | 2.51 | A | Raman and infrared | 11.5 | Sn 32%, V 30%, Nb 25% |
| 2 | 95.5 | 2.86 | A | Raman and infrared | 14.9 | V 43%, Nb 24%, O 17% |
| 3 | 108.9 | 3.27 | A | Raman and infrared | 15.2 | Nb 37%, V 26%, O 23% |
| 4 | 111.3 | 3.34 | A | Raman and infrared | 9.3 | Nb 46%, V 24%, Sn 16% |
| 5 | 114.3 | 3.43 | A | Raman and infrared | 16.8 | Nb 32%, O 28%, V 27% |
| 6 | 118.9 | 3.56 | A | Raman and infrared | 10.9 | Nb 37%, V 31%, O 17% |
| 7 | 122.7 | 3.68 | A | Raman and infrared | 17.2 | V 40%, Nb 25%, O 22% |
| 8 | 130.3 | 3.91 | A | Raman and infrared | 17.4 | V 39%, Nb 27%, O 22% |
| 9 | 136.0 | 4.08 | A | Raman and infrared | 16.4 | V 36%, Nb 35%, O 19% |
| 10 | 142.9 | 4.28 | A | Raman and infrared | 14.1 | Nb 30%, V 25%, O 24% |
| 11 | 145.1 | 4.35 | A | Raman and infrared | 14.1 | V 30%, Nb 25%, Sn 25% |
| 12 | 148.5 | 4.45 | A | Raman and infrared | 19.7 | V 39%, O 24%, Nb 22% |
| 13 | 154.4 | 4.63 | A | Raman and infrared | 16.2 | V 34%, O 30%, Nb 19% |
| 14 | 156.4 | 4.69 | A | Raman and infrared | 22.7 | V 43%, O 27%, Nb 19% |
| 15 | 161.7 | 4.85 | A | Raman and infrared | 26.2 | V 38%, O 37% |
| 16 | 167.9 | 5.03 | A | Raman and infrared | 27.1 | O 41%, V 25%, Nb 20% |
| 17 | 168.4 | 5.05 | A | Raman and infrared | 28.7 | O 52%, V 34% |
| 18 | 170.5 | 5.11 | A | Raman and infrared | 26.3 | O 44%, V 23%, Nb 23% |
| 19 | 173.6 | 5.20 | A | Raman and infrared | 27.7 | O 60%, V 21% |
| 20 | 177.7 | 5.33 | A | Raman and infrared | 12.0 | Sn 29%, V 27%, O 27% |
| 21 | 182.4 | 5.47 | A | Raman and infrared | 20.4 | O 42%, V 29%, Sn 18% |
| 22 | 184.4 | 5.53 | A | Raman and infrared | 25.3 | V 36%, O 33%, Nb 17% |
| 23 | 187.0 | 5.61 | A | Raman and infrared | 24.1 | O 41%, V 31%, Nb 22% |
| 24 | 189.5 | 5.68 | A | Raman and infrared | 25.8 | O 42%, V 31%, Nb 25% |
| 25 | 192.9 | 5.78 | A | Raman and infrared | 25.4 | V 47%, O 40% |
| 26 | 193.5 | 5.80 | A | Raman and infrared | 27.9 | O 54%, V 28%, Nb 16% |
| 27 | 196.2 | 5.88 | A | Raman and infrared | 27.3 | O 50%, V 29% |
| 28 | 199.7 | 5.99 | A | Raman and infrared | 28.5 | O 58%, V 29% |
| 29 | 203.0 | 6.08 | A | Raman and infrared | 28.2 | O 43%, V 42% |
| 30 | 207.2 | 6.21 | A | Raman and infrared | 32.5 | O 67%, V 29% |
| 31 | 211.7 | 6.35 | A | Raman and infrared | 22.6 | O 56%, V 35% |
| 32 | 216.7 | 6.50 | A | Raman and infrared | 26.3 | O 55%, V 34% |
| 33 | 218.5 | 6.55 | A | Raman and infrared | 31.0 | O 48%, V 40% |
| 34 | 221.1 | 6.63 | A | Raman and infrared | 40.7 | O 62%, V 26% |
| 35 | 225.5 | 6.76 | A | Raman and infrared | 28.0 | O 61%, V 32% |
| 36 | 228.0 | 6.84 | A | Raman and infrared | 22.8 | O 64%, V 18% |
| 37 | 232.0 | 6.96 | A | Raman and infrared | 32.5 | O 64%, V 28% |
| 38 | 233.2 | 6.99 | A | Raman and infrared | 30.9 | O 58%, V 27% |
| 39 | 235.5 | 7.06 | A | Raman and infrared | 37.6 | O 58%, V 25% |
| 40 | 237.7 | 7.13 | A | Raman and infrared | 38.6 | O 62%, V 26% |
| 41 | 238.0 | 7.13 | A | Raman and infrared | 32.9 | O 79%, V 17% |
| 42 | 241.1 | 7.23 | A | Raman and infrared | 31.6 | O 58%, V 33% |
| 43 | 243.7 | 7.30 | A | Raman and infrared | 36.0 | O 62%, V 27% |
| 44 | 247.5 | 7.42 | A | Raman and infrared | 37.4 | O 65%, V 27% |
| 45 | 250.0 | 7.50 | A | Raman and infrared | 32.4 | O 64%, V 29% |
| 46 | 251.8 | 7.55 | A | Raman and infrared | 31.8 | O 73%, V 16% |
| 47 | 254.4 | 7.63 | A | Raman and infrared | 27.1 | O 72%, V 21% |
| 48 | 257.1 | 7.71 | A | Raman and infrared | 27.3 | O 71%, V 24% |
| 49 | 261.2 | 7.83 | A | Raman and infrared | 34.0 | O 68%, V 28% |
| 50 | 263.1 | 7.89 | A | Raman and infrared | 31.7 | O 74%, V 21% |
| 51 | 263.8 | 7.91 | A | Raman and infrared | 26.2 | O 77%, V 17% |
| 52 | 264.3 | 7.92 | A | Raman and infrared | 23.6 | O 84% |
| 53 | 267.6 | 8.02 | A | Raman and infrared | 25.9 | O 70%, V 22% |
| 54 | 276.7 | 8.29 | A | Raman and infrared | 24.7 | O 77%, V 17% |
| 55 | 277.4 | 8.32 | A | Raman and infrared | 20.2 | O 80% |
| 56 | 279.4 | 8.38 | A | Raman and infrared | 28.1 | O 73%, V 21% |
| 57 | 281.5 | 8.44 | A | Raman and infrared | 31.7 | O 69%, V 23% |
| 58 | 283.8 | 8.51 | A | Raman and infrared | 29.6 | O 74%, V 18% |
| 59 | 286.2 | 8.58 | A | Raman and infrared | 27.2 | O 62%, V 28% |
| 60 | 288.3 | 8.64 | A | Raman and infrared | 26.3 | O 61%, V 34% |
| 61 | 291.7 | 8.75 | A | Raman and infrared | 32.5 | O 70%, V 23% |
| 62 | 295.6 | 8.86 | A | Raman and infrared | 34.2 | O 66%, V 25% |
| 63 | 296.6 | 8.89 | A | Raman and infrared | 31.8 | O 76%, V 17% |
| 64 | 299.3 | 8.97 | A | Raman and infrared | 31.4 | O 72%, V 19% |
| 65 | 302.6 | 9.07 | A | Raman and infrared | 28.0 | O 57%, V 33% |
| 66 | 304.2 | 9.12 | A | Raman and infrared | 26.2 | O 67%, V 23% |
| 67 | 306.0 | 9.17 | A | Raman and infrared | 25.9 | O 68%, V 27% |
| 68 | 309.0 | 9.27 | A | Raman and infrared | 28.5 | O 78%, V 19% |
| 69 | 311.1 | 9.33 | A | Raman and infrared | 25.4 | O 78%, V 18% |
| 70 | 311.9 | 9.35 | A | Raman and infrared | 27.2 | O 69%, V 26% |
| 71 | 318.5 | 9.55 | A | Raman and infrared | 36.2 | O 75%, V 21% |
| 72 | 321.9 | 9.65 | A | Raman and infrared | 27.4 | O 75%, V 19% |
| 73 | 324.0 | 9.71 | A | Raman and infrared | 32.7 | O 67%, V 24% |
| 74 | 325.6 | 9.76 | A | Raman and infrared | 32.2 | O 77%, V 21% |
| 75 | 325.9 | 9.77 | A | Raman and infrared | 28.6 | O 78%, V 19% |
| 76 | 330.0 | 9.89 | A | Raman and infrared | 24.3 | O 75%, V 17% |
| 77 | 332.8 | 9.98 | A | Raman and infrared | 34.3 | O 75%, V 18% |
| 78 | 335.3 | 10.05 | A | Raman and infrared | 28.2 | O 75%, V 20% |
| 79 | 337.0 | 10.10 | A | Raman and infrared | 25.9 | O 69%, V 26% |
| 80 | 341.7 | 10.24 | A | Raman and infrared | 30.9 | O 78%, V 19% |
| 81 | 342.8 | 10.28 | A | Raman and infrared | 31.0 | O 77%, V 20% |
| 82 | 345.5 | 10.36 | A | Raman and infrared | 31.5 | O 73%, V 21% |
| 83 | 347.8 | 10.43 | A | Raman and infrared | 31.0 | O 76%, V 19% |
| 84 | 349.8 | 10.49 | A | Raman and infrared | 33.1 | O 80% |
| 85 | 354.1 | 10.61 | A | Raman and infrared | 29.4 | O 76%, V 21% |
| 86 | 356.8 | 10.70 | A | Raman and infrared | 32.9 | O 80%, V 18% |
| 87 | 358.8 | 10.76 | A | Raman and infrared | 32.6 | O 75%, V 21% |
| 88 | 362.7 | 10.87 | A | Raman and infrared | 35.2 | O 69%, V 26% |
| 89 | 367.0 | 11.00 | A | Raman and infrared | 25.6 | O 77%, V 19% |
| 90 | 369.2 | 11.07 | A | Raman and infrared | 30.4 | O 79%, V 19% |
| 91 | 370.2 | 11.10 | A | Raman and infrared | 29.3 | O 71%, V 21% |
| 92 | 377.1 | 11.30 | A | Raman and infrared | 33.1 | O 73%, V 20% |
| 93 | 382.3 | 11.46 | A | Raman and infrared | 28.6 | O 79%, V 17% |
| 94 | 391.2 | 11.73 | A | Raman and infrared | 16.4 | O 77%, V 21% |
| 95 | 393.7 | 11.80 | A | Raman and infrared | 29.3 | O 88% |
| 96 | 398.0 | 11.93 | A | Raman and infrared | 30.5 | O 83%, V 15% |
| 97 | 404.6 | 12.13 | A | Raman and infrared | 31.8 | O 85% |
| 98 | 405.7 | 12.16 | A | Raman and infrared | 31.7 | O 74%, V 23% |
| 99 | 408.7 | 12.25 | A | Raman and infrared | 34.7 | O 65%, V 30% |
| 100 | 414.2 | 12.42 | A | Raman and infrared | 25.8 | O 83% |
| 101 | 418.8 | 12.56 | A | Raman and infrared | 29.1 | O 76%, V 21% |
| 102 | 419.9 | 12.59 | A | Raman and infrared | 31.4 | O 75%, V 20% |
| 103 | 421.3 | 12.63 | A | Raman and infrared | 12.8 | O 80%, V 16% |
| 104 | 424.3 | 12.72 | A | Raman and infrared | 24.3 | O 83% |
| 105 | 425.4 | 12.75 | A | Raman and infrared | 28.1 | O 81%, V 16% |
| 106 | 429.5 | 12.88 | A | Raman and infrared | 29.5 | O 79%, V 19% |
| 107 | 431.6 | 12.94 | A | Raman and infrared | 22.0 | O 85% |
| 108 | 436.4 | 13.08 | A | Raman and infrared | 33.1 | O 76%, V 20% |
| 109 | 440.6 | 13.21 | A | Raman and infrared | 25.0 | O 85% |
| 110 | 442.3 | 13.26 | A | Raman and infrared | 30.8 | O 83% |
| 111 | 445.4 | 13.35 | A | Raman and infrared | 26.1 | O 76%, V 19% |
| 112 | 448.6 | 13.45 | A | Raman and infrared | 29.6 | O 88% |
| 113 | 452.1 | 13.55 | A | Raman and infrared | 31.4 | O 72%, V 23% |
| 114 | 457.1 | 13.70 | A | Raman and infrared | 28.4 | O 83% |
| 115 | 458.9 | 13.76 | A | Raman and infrared | 30.4 | O 81% |
| 116 | 464.8 | 13.94 | A | Raman and infrared | 22.1 | O 83% |
| 117 | 465.3 | 13.95 | A | Raman and infrared | 25.4 | O 88% |
| 118 | 467.8 | 14.02 | A | Raman and infrared | 26.8 | O 85% |
| 119 | 474.6 | 14.23 | A | Raman and infrared | 26.1 | O 80%, V 16% |
| 120 | 478.2 | 14.33 | A | Raman and infrared | 33.5 | O 66%, V 28% |
| 121 | 481.2 | 14.43 | A | Raman and infrared | 14.9 | O 90% |
| 122 | 483.5 | 14.50 | A | Raman and infrared | 20.3 | O 81% |
| 123 | 489.8 | 14.68 | A | Raman and infrared | 25.3 | O 86% |
| 124 | 492.6 | 14.77 | A | Raman and infrared | 18.1 | O 81% |
| 125 | 495.0 | 14.84 | A | Raman and infrared | 31.1 | O 78%, V 18% |
| 126 | 496.6 | 14.89 | A | Raman and infrared | 21.6 | O 80% |
| 127 | 500.0 | 14.99 | A | Raman and infrared | 20.2 | O 78% |
| 128 | 509.3 | 15.27 | A | Raman and infrared | 16.4 | O 81%, V 16% |
| 129 | 513.8 | 15.40 | A | Raman and infrared | 18.3 | O 87% |
| 130 | 515.1 | 15.44 | A | Raman and infrared | 21.8 | O 89% |
| 131 | 521.2 | 15.63 | A | Raman and infrared | 23.4 | O 77%, V 17% |
| 132 | 524.1 | 15.71 | A | Raman and infrared | 17.2 | O 83% |
| 133 | 525.9 | 15.77 | A | Raman and infrared | 26.5 | O 77%, V 20% |
| 134 | 530.8 | 15.91 | A | Raman and infrared | 13.9 | O 85% |
| 135 | 537.2 | 16.10 | A | Raman and infrared | 11.0 | O 84% |
| 136 | 542.2 | 16.25 | A | Raman and infrared | 18.8 | O 83% |
| 137 | 551.9 | 16.55 | A | Raman and infrared | 7.9 | O 90% |
| 138 | 554.8 | 16.63 | A | Raman and infrared | 16.2 | O 88% |
| 139 | 560.4 | 16.80 | A | Raman and infrared | 20.5 | O 84% |
| 140 | 569.2 | 17.06 | A | Raman and infrared | 15.4 | O 85% |
| 141 | 573.1 | 17.18 | A | Raman and infrared | 17.3 | O 84% |
| 142 | 575.3 | 17.25 | A | Raman and infrared | 16.6 | O 86% |
| 143 | 578.0 | 17.33 | A | Raman and infrared | 19.1 | O 88% |
| 144 | 587.6 | 17.62 | A | Raman and infrared | 12.9 | O 88% |
| 145 | 594.0 | 17.81 | A | Raman and infrared | 14.2 | O 88% |
| 146 | 606.7 | 18.19 | A | Raman and infrared | 20.5 | O 86% |
| 147 | 622.2 | 18.65 | A | Raman and infrared | 18.6 | O 88% |
| 148 | 627.1 | 18.80 | A | Raman and infrared | 20.9 | O 90%; stretches V–O |
| 149 | 634.0 | 19.01 | A | Raman and infrared | 10.7 | O 91%; stretches V–O |
| 150 | 639.4 | 19.17 | A | Raman and infrared | 19.3 | O 85%; stretches V–O |
| 151 | 653.7 | 19.60 | A | Raman and infrared | 13.6 | O 89% |
| 152 | 655.3 | 19.64 | A | Raman and infrared | 9.6 | O 93% |
| 153 | 674.8 | 20.23 | A | Raman and infrared | 19.3 | O 78%, V 17%; stretches V–O |
| 154 | 679.4 | 20.37 | A | Raman and infrared | 20.3 | O 87%; stretches V–O |
| 155 | 704.2 | 21.11 | A | Raman and infrared | 19.9 | O 79%, V 19%; stretches V–O |
| 156 | 716.7 | 21.49 | A | Raman and infrared | 17.9 | O 78%, V 19%; stretches V–O |
| 157 | 731.6 | 21.93 | A | Raman and infrared | 27.0 | O 85%; stretches V–O |
| 158 | 739.2 | 22.16 | A | Raman and infrared | 10.8 | O 89% |
| 159 | 742.5 | 22.26 | A | Raman and infrared | 22.5 | O 88%; stretches V–O |
| 160 | 748.8 | 22.45 | A | Raman and infrared | 13.0 | O 88%; stretches V–O |
| 161 | 752.7 | 22.56 | A | Raman and infrared | 15.2 | O 90%; stretches V–O |
| 162 | 762.6 | 22.86 | A | Raman and infrared | 22.5 | O 83%; stretches V–O |
| 163 | 768.2 | 23.03 | A | Raman and infrared | 21.6 | O 88%; stretches V–O |
| 164 | 787.5 | 23.61 | A | Raman and infrared | 18.2 | O 87%; stretches V–O |
| 165 | 797.3 | 23.90 | A | Raman and infrared | 6.8 | O 88%; stretches V–O |
| 166 | 842.0 | 25.24 | A | Raman and infrared | 19.3 | O 85%; stretches V–O |
| 167 | 872.4 | 26.15 | A | Raman and infrared | 10.9 | O 85%; stretches V–O |
| 168 | 881.4 | 26.42 | A | Raman and infrared | 12.7 | O 88%; stretches V–O |
| 169 | 881.7 | 26.43 | A | Raman and infrared | 11.5 | O 89%; stretches V–O |
| 170 | 920.3 | 27.59 | A | Raman and infrared | 9.7 | O 82%, V 17%; stretches V–O |
| 171 | 933.7 | 27.99 | A | Raman and infrared | 12.7 | O 84%; stretches V–O |
| 172 | 935.8 | 28.05 | A | Raman and infrared | 7.6 | O 91%; stretches V–O |
| 173 | 939.2 | 28.16 | A | Raman and infrared | 13.6 | O 89%; stretches V–O |
| 174 | 942.9 | 28.27 | A | Raman and infrared | 8.7 | O 91%; stretches V–O |
| 175 | 957.0 | 28.69 | A | Raman and infrared | 6.4 | O 87%; stretches V–O |
| 176 | 967.6 | 29.01 | A | Raman and infrared | 5.4 | O 83%, V 16%; stretches V–O |
| 177 | 976.4 | 29.27 | A | Raman and infrared | 3.4 | O 81%, V 18%; stretches V–O |

The eigenvectors of the lowest and highest modes follow, weighted by mass and of unit length, with one partner of any degenerate set:

| Atom | 84 cm⁻¹ (A) | 95 cm⁻¹ (A) | 109 cm⁻¹ (A) | 968 cm⁻¹ (A) | 976 cm⁻¹ (A) |
| --- | --- | --- | --- | --- | --- |
| V1 | -0.222 -0.099 -0.051 | 0.060 0.039 0.024 | 0.088 -0.111 -0.023 | -0.019 0.004 -0.022 | -0.011 0.027 -0.012 |
| V2 | -0.209 -0.137 -0.007 | 0.048 0.065 0.030 | -0.047 -0.099 0.038 | -0.020 0.016 -0.013 | -0.020 -0.036 -0.007 |
| V3 | 0.034 0.043 -0.015 | -0.175 -0.160 0.035 | -0.020 0.090 -0.146 | 0.023 -0.079 -0.131 | -0.032 0.001 0.038 |
| V4 | 0.042 0.018 0.021 | -0.230 -0.133 -0.039 | -0.069 0.049 -0.042 | 0.011 0.024 -0.003 | 0.024 -0.008 0.024 |
| V5 | 0.056 0.037 -0.010 | -0.223 -0.098 -0.055 | -0.052 0.024 0.061 | -0.002 0.015 0.017 | -0.013 0.009 0.020 |
| V6 | 0.084 0.031 -0.014 | -0.215 -0.141 0.009 | -0.090 0.150 0.061 | 0.013 -0.024 0.002 | 0.019 -0.002 0.018 |
| V7 | 0.027 0.027 0.004 | -0.193 -0.141 -0.003 | -0.008 -0.021 -0.014 | 0.041 -0.012 -0.072 | 0.081 -0.034 0.029 |
| V8 | 0.118 0.117 -0.015 | 0.054 0.129 -0.059 | 0.030 0.043 0.014 | -0.118 0.108 0.258 | -0.011 0.067 0.110 |
| V9 | 0.175 0.090 0.022 | 0.155 0.062 0.037 | 0.003 0.066 0.002 | 0.021 -0.031 0.015 | -0.016 -0.015 -0.007 |
| V10 | 0.141 0.092 -0.006 | 0.182 0.093 -0.003 | -0.099 0.070 0.156 | 0.033 0.037 0.007 | -0.026 0.025 -0.009 |
| V11 | 0.112 0.064 -0.001 | 0.043 0.039 -0.016 | 0.023 0.103 -0.110 | 0.160 -0.049 0.009 | -0.058 0.014 0.064 |
| V12 | -0.137 -0.163 0.054 | 0.032 0.073 -0.031 | 0.220 -0.164 -0.042 | -0.024 0.039 0.060 | 0.108 -0.152 -0.327 |
| Sn1 | -0.396 -0.179 -0.025 | 0.114 0.040 0.086 | 0.129 -0.156 -0.281 | 0.004 -0.006 -0.011 | 0.005 0.008 -0.004 |
| Sn2 | 0.321 0.135 0.070 | 0.314 0.162 -0.050 | 0.010 0.107 0.080 | -0.009 -0.005 0.008 | 0.005 -0.010 -0.013 |
| Nb1 | 0.211 0.123 -0.019 | 0.284 0.102 0.081 | -0.142 0.187 -0.062 | -0.001 -0.022 0.013 | 0.012 0.021 -0.038 |
| Nb2 | -0.211 -0.112 0.001 | 0.063 0.050 -0.025 | 0.281 -0.234 -0.086 | -0.019 0.011 -0.018 | -0.043 0.010 -0.028 |
| Nb3 | -0.302 -0.160 -0.027 | 0.064 0.084 -0.037 | -0.080 -0.158 0.240 | 0.007 0.017 -0.029 | -0.004 0.012 0.004 |
| Nb4 | 0.119 0.035 0.022 | -0.298 -0.194 0.006 | -0.163 0.084 0.220 | -0.010 -0.014 0.033 | -0.003 -0.018 0.021 |
| O1 | -0.064 -0.008 0.020 | 0.013 -0.002 -0.016 | 0.104 -0.073 -0.106 | 0.130 -0.019 -0.002 | 0.163 -0.012 0.013 |
| O2 | -0.018 -0.011 -0.001 | -0.050 -0.020 0.002 | 0.008 -0.049 -0.019 | 0.034 -0.058 0.175 | 0.014 -0.035 -0.035 |
| O3 | -0.071 -0.002 0.007 | 0.011 -0.015 0.010 | 0.057 -0.051 -0.051 | 0.012 0.049 0.010 | 0.023 0.011 0.009 |
| O4 | 0.001 0.003 -0.003 | -0.082 -0.043 -0.003 | 0.061 0.006 -0.041 | -0.054 0.131 0.256 | 0.022 -0.033 -0.058 |
| O5 | -0.024 -0.012 0.019 | 0.018 0.013 -0.009 | 0.079 -0.032 0.002 | 0.001 -0.002 -0.016 | 0.012 -0.037 0.070 |
| O6 | -0.016 -0.007 -0.005 | 0.036 0.015 0.004 | 0.008 -0.020 0.012 | 0.001 -0.005 0.009 | 0.006 -0.014 0.027 |
| O7 | -0.076 -0.021 -0.003 | 0.003 0.005 -0.003 | -0.007 -0.031 0.058 | 0.053 -0.012 0.000 | 0.021 -0.002 -0.003 |
| O8 | -0.084 0.012 0.005 | 0.013 -0.014 -0.001 | 0.036 -0.036 -0.002 | 0.019 0.012 0.007 | -0.019 -0.011 0.000 |
| O9 | -0.056 -0.047 -0.019 | -0.006 0.022 -0.013 | 0.088 -0.064 0.062 | -0.028 -0.094 0.032 | -0.005 -0.029 0.025 |
| O10 | 0.031 0.015 -0.011 | -0.101 -0.060 -0.006 | -0.044 0.051 -0.018 | 0.013 0.039 -0.011 | 0.009 0.004 -0.004 |
| O11 | -0.046 -0.005 -0.008 | -0.036 -0.021 -0.005 | 0.015 -0.034 0.007 | 0.000 -0.007 0.024 | 0.006 -0.007 -0.015 |
| O12 | 0.022 0.016 -0.005 | -0.085 -0.063 0.002 | -0.015 0.014 -0.012 | 0.033 -0.011 0.006 | 0.068 0.014 0.004 |
| O13 | 0.059 0.051 0.002 | 0.065 0.057 0.003 | -0.038 0.048 -0.020 | 0.017 -0.002 -0.002 | -0.031 -0.016 -0.002 |
| O14 | -0.010 -0.001 -0.013 | 0.049 0.019 0.028 | -0.057 -0.012 0.008 | 0.002 0.005 0.015 | -0.019 0.024 0.097 |
| O15 | 0.012 0.011 -0.009 | -0.094 -0.050 0.014 | -0.004 -0.008 -0.033 | -0.165 0.039 0.019 | -0.194 0.043 0.001 |
| O16 | 0.037 0.016 -0.003 | -0.048 -0.021 -0.004 | -0.030 0.019 -0.043 | 0.004 -0.015 0.004 | -0.036 0.046 -0.132 |
| O17 | 0.019 0.017 -0.009 | -0.094 -0.037 -0.020 | -0.013 0.002 -0.021 | -0.023 -0.052 -0.001 | -0.032 -0.038 -0.011 |
| O18 | 0.053 0.035 0.005 | -0.012 0.000 -0.008 | 0.021 0.034 0.003 | 0.144 -0.280 -0.531 | 0.044 -0.108 -0.210 |
| O19 | -0.004 0.000 -0.005 | -0.073 -0.041 0.015 | -0.016 -0.001 -0.059 | 0.005 -0.007 0.036 | -0.004 0.013 -0.012 |
| O20 | -0.024 -0.003 0.003 | -0.050 -0.030 0.002 | -0.016 0.017 0.017 | 0.001 -0.008 0.022 | -0.004 0.010 -0.019 |
| O21 | 0.039 0.007 -0.002 | -0.092 -0.052 0.011 | -0.058 0.047 0.075 | -0.035 0.009 0.000 | -0.050 0.007 0.001 |
| O22 | 0.026 -0.003 0.000 | -0.079 0.013 0.015 | -0.039 -0.036 -0.004 | -0.002 -0.008 -0.003 | 0.017 -0.010 -0.008 |
| O23 | 0.023 0.012 0.019 | -0.101 -0.066 -0.006 | -0.017 0.006 0.035 | 0.034 0.108 -0.013 | 0.025 0.085 -0.030 |
| O24 | 0.056 0.042 0.020 | 0.051 0.032 0.003 | -0.037 0.041 0.025 | -0.011 -0.087 0.025 | -0.017 -0.040 0.010 |
| O25 | 0.050 0.015 0.015 | -0.064 -0.033 -0.010 | -0.050 0.016 0.009 | 0.005 -0.007 -0.021 | -0.003 0.009 -0.022 |
| O26 | 0.045 0.054 -0.003 | 0.018 0.052 -0.020 | 0.011 0.035 0.010 | 0.167 0.067 0.021 | -0.056 0.002 -0.012 |
| O27 | -0.076 -0.072 -0.004 | 0.013 0.017 0.022 | -0.001 -0.050 -0.011 | -0.022 -0.007 0.000 | -0.002 0.007 0.003 |
| O28 | -0.021 -0.014 -0.010 | -0.044 -0.023 -0.007 | -0.086 -0.002 0.046 | -0.010 0.014 0.047 | 0.007 -0.018 -0.054 |
| O29 | 0.054 0.023 -0.005 | 0.013 0.005 -0.027 | 0.003 0.037 -0.086 | -0.356 0.083 0.007 | 0.191 -0.050 -0.024 |
| O30 | 0.014 0.017 0.003 | 0.016 0.001 -0.014 | 0.002 0.006 -0.004 | -0.025 0.049 0.016 | 0.007 -0.004 0.056 |
| O31 | 0.067 0.004 0.010 | 0.047 0.006 -0.024 | -0.004 0.029 -0.043 | -0.034 -0.045 -0.012 | 0.012 0.072 0.000 |
| O32 | -0.044 -0.024 0.004 | 0.021 0.027 -0.008 | 0.128 -0.044 -0.041 | 0.030 -0.061 -0.132 | -0.192 0.305 0.623 |
| O33 | 0.054 0.033 -0.005 | -0.008 0.000 -0.024 | 0.015 0.038 0.004 | -0.022 0.061 -0.070 | -0.006 0.006 -0.032 |
| O34 | 0.053 0.020 -0.005 | -0.010 -0.008 0.009 | -0.012 0.056 0.016 | -0.009 0.019 -0.028 | 0.000 0.000 -0.016 |
| O35 | 0.055 0.026 -0.017 | 0.068 0.014 -0.001 | -0.050 0.047 0.088 | -0.054 0.005 0.004 | 0.070 -0.013 -0.001 |
| O36 | 0.076 0.009 -0.003 | 0.067 -0.021 -0.003 | -0.010 0.033 0.039 | 0.013 0.006 -0.002 | 0.027 0.015 0.007 |
| O37 | 0.047 0.032 -0.016 | 0.028 0.020 0.027 | -0.023 0.054 -0.017 | 0.022 0.082 -0.038 | -0.032 -0.106 0.015 |
| O38 | -0.069 -0.053 -0.014 | 0.003 0.027 0.022 | 0.030 -0.056 -0.026 | -0.013 -0.027 0.011 | 0.014 0.084 -0.023 |
| O39 | 0.021 0.002 -0.009 | 0.059 0.004 0.020 | -0.044 0.012 -0.043 | -0.006 0.012 0.002 | -0.003 -0.005 0.030 |
| O40 | -0.045 -0.066 0.012 | -0.001 0.022 -0.008 | 0.071 -0.063 -0.021 | -0.046 0.007 0.000 | -0.090 -0.036 -0.002 |
| O41 | 0.029 0.027 -0.005 | -0.086 -0.068 -0.009 | -0.055 0.036 0.027 | 0.012 0.004 0.001 | 0.014 -0.002 -0.003 |
| O42 | 0.055 0.026 0.010 | -0.012 -0.025 0.007 | -0.103 0.047 0.057 | 0.016 -0.025 -0.085 | 0.006 -0.004 -0.017 |

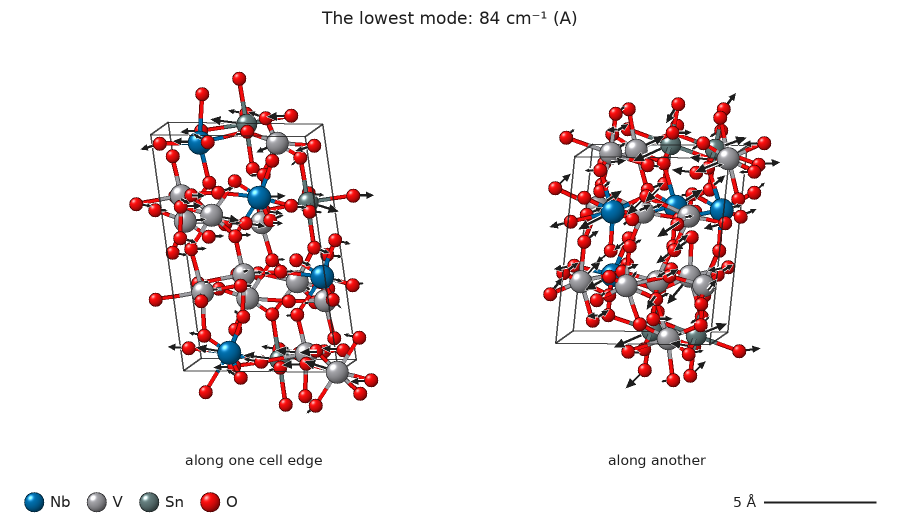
The lowest mode of ordering F1-193 (P1), at 84 cm⁻¹ (A). Its kinetic energy and motion: Sn 32%, V 30%, Nb 25%. The arrows give the atoms' displacements, much enlarged and seen along two edges of the cell. Those under 15% of the largest are left out.

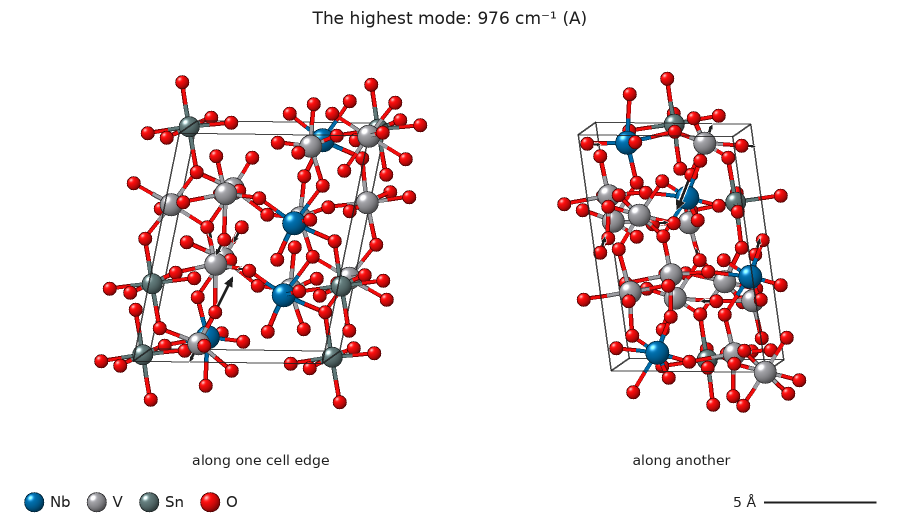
The highest mode of ordering F1-193 (P1), at 976 cm⁻¹ (A). Its kinetic energy and motion: O 81%, V 18%; stretches V–O. The arrows give the atoms' displacements, much enlarged and seen along two edges of the cell. Those under 15% of the largest are left out.

### Convergence and error bars

To test the settings, a mode was frozen in, by 0.03 Å for the atom that moves most, in both senses. The table has its normal coordinate Q in Å √amu, and the returned forces projected on it, in eV/(Å √amu). The frequency is 521.47 times the root of (F₋ − F₊)/2Q.

| Mode | k-mesh | Cutoff (eV) | Q | F₊ | F₋ | cm⁻¹ |
| --- | --- | --- | --- | --- | --- | --- |
| 168 cm⁻¹ (A) | 4×3×3 | 500 | 0.49848 | -0.051756 | 0.052332 | 168.50 |
| 168 cm⁻¹ (A) | 5×4×4 | 500 | 0.49848 | -0.051756 | 0.052330 | 168.50 |
| 168 cm⁻¹ (A) | 4×3×3 | 650 | 0.49848 | -0.051886 | 0.052227 | 168.52 |
| 976 cm⁻¹ (A) | 4×3×3 | 500 | 0.16669 | -0.548721 | 0.622637 | 977.47 |
| 976 cm⁻¹ (A) | 5×4×4 | 500 | 0.16669 | -0.548721 | 0.622636 | 977.47 |
| 976 cm⁻¹ (A) | 4×3×3 | 650 | 0.16669 | -0.548991 | 0.622626 | 977.58 |

So the mode at 168 cm⁻¹ (A) moves by 0.00 for the finer mesh, 0.02 for the higher cutoff, 0.06 for freezing the mode in place of single atoms and 0.31 for the noise in the force constants, which add in quadrature to ±0.4 cm⁻¹.

So the mode at 976 cm⁻¹ (A) moves by 0.00 for the finer mesh, 0.11 for the higher cutoff, 1.10 for freezing the mode in place of single atoms and 0.14 for the noise in the force constants, which add in quadrature to ±1.2 cm⁻¹.

The error bars are numerical, and rounded up. They leave out the functional's own error, which is usually the larger, and all effects of temperature.

### Against the learned potential

The search kept no frequencies for this cell, so they can't be compared.


```
Our DFT code, r²SCAN+rVV10+U with spin, the search for a lower electronic state: 60 atoms (P1 at rest), 3×2×2 k-points, 500 eV, 40 s on one NVIDIA GB200 GPU
Our DFT code, r²SCAN+rVV10+U with spin, a relaxation of the cell and the atoms: 60 atoms (P1 at rest), 4×3×3 k-points, 500 eV, 5.2 min on one NVIDIA GB200 GPU
Our DFT code, r²SCAN+rVV10+U with spin, the forces and stress at rest: 60 atoms (P1 at rest), 4×3×3 k-points, 500 eV, 15 s on one NVIDIA GB200 GPU
Our DFT code, r²SCAN+rVV10+U with spin, the forces of a displaced cell: 60 atoms (P1 at rest), 4×3×3 k-points, 500 eV, 15 s (median of 360 runs) on one NVIDIA GB200 GPU
Our DFT code, r²SCAN+rVV10+U with spin, the forces of a frozen mode: 60 atoms (P1 at rest), 4×3×3 k-points, 500 eV, 19 s (median of 4 runs) on one NVIDIA GB200 GPU
Our DFT code, r²SCAN+rVV10+U with spin, the forces of a frozen mode: 60 atoms (P1 at rest), 5×4×4 k-points, 500 eV, 34 s (median of 4 runs) on one NVIDIA GB200 GPU
Our DFT code, r²SCAN+rVV10+U with spin, the forces of a frozen mode: 60 atoms (P1 at rest), 4×3×3 k-points, 650 eV, 25 s (median of 4 runs) on one NVIDIA GB200 GPU
```

### Limits

Only Γ was calculated, so these modes say nothing of distortions that enlarge the cell. They are harmonic, at 0 K.

## Raman spectrum: polymorph F1 of Nb2V6SnO21

Polymorph F1 of Nb2V6SnO21 has several orderings, and each that is calculated stands for those nearest to it. At 300 K, ordering F1-193 (P1) stands for 95% of the polymorph. Orderings that stand for the other 5% weren't taken further.

### The Raman tensors

A vibration scatters light if it changes the polarisability. The modes are from r²SCAN+rVV10 with a Hubbard U of 5.66 eV on V. Each allowed mode was frozen in, by 0.03 Å for the atom that moves most and in both senses, and ε∞ was calculated for both in HSE06, in our DFT code, on a mesh of 2×2×2 k-points. The slope of the polarisability is V/4π times that of ε∞, and was averaged over the symmetry. This took the place of third-order perturbation theory, which was used only without spin.

The log of the vibrations tells of the spins and the U.

Our DFT code returned these values of ε∞, as xx, yy, zz, yz, xz and xy, with the normal coordinate Q in Å √amu:

| cm⁻¹ | Symmetry | Q | At +Q | At −Q |
| --- | --- | --- | --- | --- |
| 83.8 | A | 0.7513 | 5.969547 6.214976 6.024598 -0.440307 0.009235 0.373149 | 5.971084 6.212907 6.025150 -0.439627 0.011744 0.368184 |
| 95.5 | A | 0.7987 | 5.987050 6.238515 6.034561 -0.445343 0.012319 0.381024 | 5.954869 6.189580 6.015465 -0.434271 0.008622 0.360270 |
| 108.9 | A | 0.7267 | 5.984596 6.223472 6.032732 -0.430943 0.004729 0.366318 | 5.957112 6.205174 6.017168 -0.448321 0.016168 0.375612 |
| 111.3 | A | 0.6191 | 5.982982 6.206224 6.013868 -0.445048 0.014134 0.370478 | 5.958267 6.221595 6.035670 -0.434009 0.006763 0.371410 |
| 114.3 | A | 0.7114 | 5.960045 6.217334 6.020801 -0.449201 0.011470 0.378278 | 5.982295 6.212220 6.029899 -0.430562 0.009578 0.363648 |
| 118.9 | A | 0.6020 | 5.974570 6.245123 6.045914 -0.438263 0.006520 0.378386 | 5.966997 6.184463 6.004309 -0.441563 0.014654 0.363449 |
| 122.7 | A | 0.7264 | 5.957539 6.222623 6.035207 -0.433168 0.009883 0.373884 | 5.984244 6.206188 6.015381 -0.445861 0.011049 0.368419 |
| 130.3 | A | 0.7076 | 5.971729 6.193065 6.012628 -0.434377 0.014147 0.364831 | 5.970251 6.235896 6.037716 -0.445348 0.007001 0.377092 |
| 136.0 | A | 0.7736 | 5.955007 6.197532 6.010905 -0.437415 0.011504 0.367894 | 5.988300 6.231190 6.039285 -0.441586 0.009424 0.373632 |
| 142.9 | A | 0.6685 | 5.963363 6.226626 6.033304 -0.442630 0.006363 0.372591 | 5.978836 6.203199 6.016796 -0.437032 0.014562 0.369194 |
| 145.1 | A | 0.7498 | 5.975490 6.211891 6.025957 -0.436679 0.001212 0.368457 | 5.966795 6.217522 6.024168 -0.442032 0.020016 0.373337 |
| 148.5 | A | 0.8260 | 5.972055 6.238685 6.035995 -0.449952 0.013221 0.383435 | 5.967185 6.186082 6.011896 -0.428892 0.006846 0.356498 |
| 154.4 | A | 0.5182 | 5.997362 6.215178 6.026658 -0.437164 0.014381 0.371154 | 5.946912 6.213441 6.023769 -0.442912 0.006456 0.370717 |
| 156.4 | A | 0.6286 | 5.972395 6.211666 6.022723 -0.444265 0.007464 0.367889 | 5.968520 6.215081 6.026528 -0.434500 0.013061 0.373932 |
| 161.7 | A | 0.5446 | 5.956968 6.187765 6.017545 -0.420408 0.005504 0.363302 | 5.985442 6.240327 6.031799 -0.458511 0.015504 0.378053 |
| 167.9 | A | 0.6247 | 5.992268 6.250482 6.040192 -0.454110 0.013769 0.380087 | 5.950532 6.177463 6.010717 -0.425502 0.007270 0.361059 |
| 168.4 | A | 0.4985 | 5.961864 6.227527 6.028106 -0.452235 0.015715 0.378601 | 5.981324 6.200195 6.021682 -0.427059 0.005280 0.362813 |
| 170.5 | A | 0.6171 | 5.993461 6.211548 6.022227 -0.435013 0.015255 0.369948 | 5.951081 6.217378 6.029243 -0.445311 0.005661 0.371820 |
| 173.6 | A | 0.4150 | 5.978548 6.226139 6.030005 -0.447973 0.011915 0.368925 | 5.963465 6.202924 6.020359 -0.432114 0.009194 0.372524 |
| 177.7 | A | 0.6629 | 5.983744 6.246642 6.045080 -0.452880 0.012364 0.382723 | 5.958351 6.180967 6.005138 -0.425917 0.008243 0.359343 |
| 182.4 | A | 0.6188 | 5.971754 6.219890 6.026618 -0.445568 0.010547 0.375613 | 5.971143 6.207457 6.023582 -0.434313 0.010191 0.365734 |
| 184.4 | A | 0.6265 | 5.982706 6.229700 6.031811 -0.446607 0.015898 0.370294 | 5.959153 6.199594 6.019326 -0.432965 0.004752 0.371191 |
| 187.0 | A | 0.4721 | 5.984042 6.226715 6.031865 -0.442741 0.010695 0.378441 | 5.958177 6.202834 6.018804 -0.437468 0.010281 0.363258 |
| 189.5 | A | 0.6694 | 5.984325 6.205799 6.022686 -0.433059 0.007099 0.375803 | 5.960762 6.224166 6.028101 -0.446892 0.013866 0.365422 |
| 192.9 | A | 0.5981 | 5.972695 6.230398 6.027771 -0.445067 0.014074 0.375351 | 5.970665 6.198914 6.024077 -0.434559 0.006933 0.366772 |
| 193.5 | A | 0.5018 | 5.959256 6.199382 6.016912 -0.426163 0.005401 0.369327 | 5.983584 6.230132 6.033963 -0.453857 0.015560 0.372434 |
| 196.2 | A | 0.5943 | 5.958400 6.210486 6.013308 -0.446601 0.017285 0.362908 | 5.985555 6.219260 6.038071 -0.433205 0.003545 0.378818 |
| 199.7 | A | 0.4402 | 5.977737 6.233917 6.030864 -0.452369 0.011826 0.376228 | 5.964552 6.194697 6.019433 -0.427288 0.008933 0.365788 |
| 203.0 | A | 0.6282 | 5.962177 6.208407 6.013595 -0.437626 0.010057 0.370679 | 5.980237 6.221884 6.038445 -0.441875 0.010726 0.371308 |
| 207.2 | A | 0.5028 | 5.966784 6.215269 6.031542 -0.435089 0.009205 0.372948 | 5.976378 6.214703 6.020137 -0.444529 0.012062 0.368931 |
| 211.7 | A | 0.4157 | 5.981017 6.226025 6.027232 -0.448642 0.017090 0.372248 | 5.962064 6.203775 6.023579 -0.431166 0.004174 0.370127 |
| 216.7 | A | 0.4378 | 5.974983 6.193902 6.017438 -0.440339 0.015973 0.364871 | 5.967865 6.234824 6.033196 -0.439394 0.005298 0.377128 |
| 218.5 | A | 0.6031 | 5.984086 6.214013 6.024082 -0.432789 0.007721 0.376154 | 5.959250 6.216645 6.028029 -0.446843 0.013166 0.365830 |
| 221.1 | A | 0.5358 | 5.958590 6.222457 6.034179 -0.425841 0.001466 0.373202 | 5.984176 6.207935 6.016788 -0.453476 0.019757 0.368742 |
| 225.5 | A | 0.5288 | 5.959914 6.221667 6.031800 -0.432870 0.007118 0.373424 | 5.983191 6.208405 6.020475 -0.446863 0.013929 0.368520 |
| 228.0 | A | 0.3294 | 5.965798 6.220536 6.030885 -0.436982 0.006551 0.373421 | 5.976624 6.209214 6.019966 -0.443406 0.014752 0.368935 |
| 232.0 | A | 0.4793 | 5.973028 6.230200 6.032860 -0.444880 0.007760 0.380363 | 5.969718 6.200096 6.018496 -0.434942 0.013384 0.361656 |
| 233.2 | A | 0.5388 | 5.958751 6.220092 6.023744 -0.444033 0.013386 0.369424 | 5.984447 6.210765 6.028739 -0.436151 0.007373 0.372861 |
| 235.5 | A | 0.5059 | 5.985327 6.225657 6.037025 -0.440681 -0.001698 0.373202 | 5.958697 6.204199 6.014814 -0.439013 0.022628 0.368567 |
| 237.7 | A | 0.5425 | 5.970223 6.216237 6.033190 -0.446453 0.009694 0.367577 | 5.974124 6.213414 6.018961 -0.433050 0.011134 0.374308 |
| 238.0 | A | 0.5056 | 5.955906 6.204283 6.025222 -0.426838 0.002973 0.363451 | 5.988523 6.226718 6.026478 -0.452998 0.018153 0.378389 |
| 241.1 | A | 0.5249 | 5.965599 6.219883 6.030121 -0.422805 0.005198 0.372833 | 5.976638 6.210030 6.018722 -0.455939 0.014838 0.369336 |
| 243.7 | A | 0.5148 | 5.986402 6.232197 6.023744 -0.457886 0.009471 0.378072 | 5.957231 6.198229 6.028120 -0.421540 0.012044 0.363619 |
| 247.5 | A | 0.4774 | 5.958512 6.227583 6.041218 -0.452047 0.017887 0.377507 | 5.984234 6.200610 6.007232 -0.426090 0.002499 0.365297 |
| 250.0 | A | 0.3894 | 5.984579 6.212378 6.019158 -0.449596 0.017590 0.368101 | 5.957685 6.216838 6.031683 -0.430086 0.003286 0.374012 |
| 251.8 | A | 0.4329 | 5.952687 6.238281 6.048962 -0.441420 0.007998 0.386979 | 5.990109 6.190442 6.001278 -0.437680 0.012981 0.354936 |
| 254.4 | A | 0.4056 | 5.993496 6.217375 6.017894 -0.443162 0.008746 0.372774 | 5.949588 6.212521 6.033079 -0.436991 0.012451 0.369418 |
| 257.1 | A | 0.3734 | 5.963345 6.216786 6.028056 -0.441860 0.015903 0.368453 | 5.979491 6.213271 6.023306 -0.438281 0.005251 0.373673 |
| 261.2 | A | 0.5566 | 5.984072 6.206524 6.000541 -0.457637 0.016189 0.367722 | 5.959893 6.224476 6.051804 -0.422059 0.004700 0.374547 |
| 263.1 | A | 0.4513 | 5.989413 6.222603 6.039184 -0.437522 0.002971 0.376212 | 5.953607 6.208009 6.012244 -0.442652 0.018312 0.366131 |
| 263.8 | A | 0.4079 | 5.964282 6.212885 6.039757 -0.437316 0.006113 0.369502 | 5.978969 6.217330 6.012321 -0.442794 0.014921 0.372618 |
| 264.3 | A | 0.3369 | 5.980445 6.225922 6.034695 -0.441507 0.003596 0.368222 | 5.962241 6.204401 6.016528 -0.438810 0.017493 0.374026 |
| 267.6 | A | 0.3852 | 5.984970 6.213238 6.025614 -0.442210 0.022796 0.372105 | 5.958418 6.217050 6.026059 -0.438076 -0.001391 0.370329 |
| 276.7 | A | 0.3380 | 5.959721 6.208560 6.013515 -0.436923 0.009142 0.369441 | 5.982685 6.221226 6.037609 -0.443331 0.012043 0.372786 |
| 277.4 | A | 0.3037 | 5.966928 6.218578 6.026499 -0.441702 0.012321 0.367974 | 5.975465 6.211460 6.024454 -0.438477 0.008706 0.374427 |
| 279.4 | A | 0.3557 | 5.961266 6.211387 6.017335 -0.446186 0.010520 0.369659 | 5.980517 6.217607 6.033495 -0.433821 0.010739 0.372202 |
| 281.5 | A | 0.4494 | 5.974903 6.219292 6.034034 -0.446471 0.011624 0.365367 | 5.968374 6.209257 6.016973 -0.432954 0.009584 0.376420 |
| 283.8 | A | 0.3891 | 5.962040 6.215259 6.034367 -0.437481 0.004264 0.367004 | 5.980985 6.214822 6.017121 -0.442987 0.016913 0.375329 |
| 286.2 | A | 0.5012 | 5.961505 6.210989 6.017714 -0.425158 0.011198 0.364481 | 5.981280 6.218515 6.033057 -0.454315 0.009995 0.377686 |
| 288.3 | A | 0.4626 | 5.955132 6.204277 6.010308 -0.437525 0.016539 0.368245 | 5.987054 6.224905 6.040750 -0.442082 0.004965 0.373966 |
| 291.7 | A | 0.4451 | 5.967475 6.228478 6.025738 -0.426504 0.007767 0.378058 | 5.975664 6.202312 6.025864 -0.453471 0.013072 0.363953 |
| 295.6 | A | 0.4512 | 6.005508 6.211101 6.022157 -0.442517 0.012123 0.370831 | 5.938451 6.218303 6.029552 -0.437476 0.008786 0.371731 |
| 296.6 | A | 0.4183 | 5.969603 6.230678 6.044721 -0.437155 0.004728 0.376749 | 5.973647 6.199832 6.007122 -0.443038 0.016180 0.365833 |
| 299.3 | A | 0.4093 | 5.974395 6.218704 6.038039 -0.436918 0.015679 0.371807 | 5.968403 6.211731 6.013281 -0.443195 0.005374 0.370632 |
| 302.6 | A | 0.5074 | 5.985869 6.221982 6.048033 -0.443472 0.000844 0.361918 | 5.957169 6.208694 6.003734 -0.436242 0.019288 0.380269 |
| 304.2 | A | 0.3810 | 5.974832 6.210221 6.040120 -0.437850 0.018419 0.374527 | 5.967797 6.219628 6.010520 -0.442187 0.002703 0.367804 |
| 306.0 | A | 0.3709 | 5.963494 6.215061 6.029130 -0.435580 0.010659 0.367986 | 5.979424 6.215033 6.022320 -0.444882 0.010439 0.374471 |
| 309.0 | A | 0.3967 | 5.964264 6.200793 6.019038 -0.440850 0.009232 0.363769 | 5.978525 6.229082 6.031917 -0.439485 0.011750 0.378582 |
| 311.1 | A | 0.3466 | 5.962959 6.220028 6.048776 -0.439830 0.010622 0.370237 | 5.980180 6.208949 6.002668 -0.439943 0.010383 0.372077 |
| 311.9 | A | 0.4953 | 5.954347 6.205289 5.999623 -0.444964 0.013580 0.376505 | 5.989908 6.225363 6.052614 -0.435187 0.007490 0.365435 |
| 318.5 | A | 0.4521 | 5.983221 6.205669 6.017533 -0.440925 0.021872 0.384448 | 5.960985 6.225105 6.034465 -0.439399 -0.001064 0.357471 |
| 321.9 | A | 0.3618 | 5.967587 6.219572 6.039500 -0.443934 0.010431 0.372510 | 5.976028 6.210279 6.011889 -0.436191 0.010406 0.370153 |
| 324.0 | A | 0.5108 | 5.987856 6.214202 6.024683 -0.442907 0.009720 0.374455 | 5.955730 6.215385 6.025049 -0.436311 0.011133 0.367977 |
| 325.6 | A | 0.4108 | 5.964612 6.199557 6.016665 -0.443915 0.017976 0.376671 | 5.979571 6.231087 6.035059 -0.436463 0.002976 0.365967 |
| 325.9 | A | 0.4077 | 5.981151 6.202388 6.005934 -0.440258 0.008758 0.366480 | 5.962314 6.227829 6.045175 -0.439920 0.011867 0.376186 |
| 330.0 | A | 0.3493 | 6.007150 6.230864 6.041035 -0.437362 0.002163 0.370156 | 5.935941 6.199527 6.010313 -0.442746 0.018737 0.372230 |
| 332.8 | A | 0.4535 | 6.000077 6.217045 6.028223 -0.438179 0.004235 0.362550 | 5.944359 6.213870 6.023928 -0.441877 0.016630 0.379576 |
| 335.3 | A | 0.3767 | 5.986265 6.229163 6.043907 -0.438682 0.002087 0.373098 | 5.957569 6.201188 6.007348 -0.441422 0.018912 0.369640 |
| 337.0 | A | 0.3705 | 5.964965 6.200958 6.006788 -0.438752 0.019458 0.375360 | 5.979122 6.229588 6.044673 -0.441440 0.001635 0.367547 |
| 341.7 | A | 0.4125 | 5.963993 6.225742 6.030621 -0.442693 0.004570 0.366200 | 5.979965 6.204549 6.021080 -0.437242 0.016320 0.376424 |
| 342.8 | A | 0.4601 | 5.979522 6.207307 6.026658 -0.444293 0.013129 0.370161 | 5.964403 6.223433 6.026105 -0.435945 0.007461 0.372596 |
| 345.5 | A | 0.4690 | 5.953915 6.210573 6.035369 -0.444427 0.005427 0.356604 | 5.990010 6.219875 6.017106 -0.435325 0.015637 0.386028 |
| 347.8 | A | 0.4097 | 5.982237 6.217430 6.012364 -0.434320 0.013626 0.372899 | 5.960720 6.212376 6.039351 -0.445889 0.007429 0.370173 |
| 349.8 | A | 0.4306 | 5.999569 6.210831 6.034320 -0.444125 0.006720 0.367885 | 5.944181 6.219731 6.017646 -0.435754 0.014049 0.374349 |
| 354.1 | A | 0.4489 | 5.982493 6.224241 6.031662 -0.441550 0.007170 0.371915 | 5.961824 6.205617 6.021407 -0.438588 0.013829 0.370551 |
| 356.8 | A | 0.4818 | 5.973170 6.223056 6.034550 -0.444438 0.005711 0.376272 | 5.972184 6.209050 6.018504 -0.435523 0.015123 0.366040 |
| 358.8 | A | 0.4363 | 5.981647 6.218377 6.024551 -0.438318 0.007400 0.382570 | 5.963296 6.212070 6.028251 -0.441724 0.013833 0.359777 |
| 362.7 | A | 0.4934 | 5.949018 6.207632 6.025382 -0.437250 0.018223 0.374961 | 5.998099 6.224166 6.029716 -0.441449 0.001965 0.367270 |
| 367.0 | A | 0.3542 | 5.963326 6.212868 6.023741 -0.439363 0.011489 0.366900 | 5.980056 6.217323 6.028156 -0.440856 0.009590 0.375307 |
| 369.2 | A | 0.4314 | 5.980354 6.229370 6.036741 -0.449521 0.007037 0.374842 | 5.963355 6.200117 6.015828 -0.430710 0.013986 0.367302 |
| 370.2 | A | 0.4043 | 5.966737 6.218477 6.025629 -0.442244 0.009067 0.372390 | 5.976714 6.211114 6.026535 -0.437368 0.012207 0.369738 |
| 377.1 | A | 0.4860 | 5.979713 6.216814 6.014207 -0.438777 0.013901 0.371425 | 5.965116 6.214183 6.038812 -0.441308 0.007190 0.371330 |
| 382.3 | A | 0.3635 | 5.937344 6.213965 6.025167 -0.441018 0.016326 0.361663 | 6.006781 6.214981 6.025998 -0.438686 0.005200 0.380811 |
| 391.2 | A | 0.2961 | 5.969534 6.221623 6.040232 -0.445916 0.006954 0.375553 | 5.973716 6.208864 6.011091 -0.434404 0.014563 0.367021 |
| 393.7 | A | 0.4322 | 5.970857 6.215314 6.040147 -0.444350 0.013191 0.369373 | 5.973502 6.215974 6.012959 -0.435773 0.007828 0.372990 |
| 398.0 | A | 0.3816 | 5.996426 6.201999 6.037603 -0.444482 0.006642 0.376795 | 5.947994 6.229224 6.015028 -0.436135 0.014017 0.365830 |
| 404.6 | A | 0.4522 | 5.953118 6.229804 6.035709 -0.440127 0.007049 0.373623 | 5.991415 6.201586 6.017177 -0.440116 0.013638 0.368348 |
| 405.7 | A | 0.3966 | 5.987812 6.209665 6.034925 -0.444060 0.016204 0.372245 | 5.956551 6.221269 6.017985 -0.435961 0.004610 0.369720 |
| 408.7 | A | 0.5171 | 5.996124 6.198882 6.070758 -0.428599 0.004206 0.376498 | 5.950129 6.232952 5.982682 -0.450720 0.017306 0.365724 |
| 414.2 | A | 0.4031 | 5.956153 6.213569 6.051686 -0.436518 0.007323 0.365349 | 5.987318 6.215877 6.001056 -0.443238 0.014352 0.376789 |
| 418.8 | A | 0.4696 | 5.974397 6.226637 6.033576 -0.437395 0.001318 0.378159 | 5.970083 6.205154 6.020296 -0.442383 0.019022 0.365655 |
| 419.9 | A | 0.4349 | 5.946170 6.209952 6.038986 -0.435168 0.008396 0.362505 | 5.999138 6.222043 6.014661 -0.445315 0.012623 0.380290 |
| 421.3 | A | 0.2478 | 5.989824 6.201254 6.015154 -0.435131 0.010611 0.364160 | 5.953459 6.228669 6.035785 -0.445107 0.010515 0.378435 |
| 424.3 | A | 0.3735 | 5.980503 6.208850 6.042640 -0.429356 0.001586 0.379715 | 5.962906 6.221799 6.009987 -0.450743 0.019666 0.362857 |
| 425.4 | A | 0.3873 | 5.955871 6.217463 5.996280 -0.459368 0.026582 0.363011 | 5.986788 6.212232 6.055633 -0.420549 -0.005292 0.379229 |
| 429.5 | A | 0.3864 | 5.973176 6.232425 6.035935 -0.443290 0.005590 0.392077 | 5.970342 6.197098 6.015665 -0.436302 0.015286 0.350016 |
| 431.6 | A | 0.3599 | 5.975238 6.185832 6.008803 -0.439815 0.011458 0.361876 | 5.969287 6.245012 6.043265 -0.440397 0.009857 0.380549 |
| 436.4 | A | 0.4807 | 5.946158 6.219767 6.013386 -0.432017 0.012241 0.374093 | 5.998540 6.209643 6.037492 -0.445786 0.008684 0.367646 |
| 440.6 | A | 0.4208 | 5.974342 6.177188 6.038926 -0.408807 0.010151 0.375104 | 5.969095 6.252880 6.013911 -0.470983 0.010566 0.366841 |
| 442.3 | A | 0.4297 | 5.963476 6.194913 6.013703 -0.441256 0.009588 0.363009 | 5.981161 6.234887 6.038823 -0.437583 0.011404 0.378805 |
| 445.4 | A | 0.4222 | 5.962855 6.212833 6.024222 -0.449366 0.013528 0.365313 | 5.979415 6.212931 6.027510 -0.429065 0.007825 0.375814 |
| 448.6 | A | 0.4547 | 5.970064 6.196638 6.029045 -0.419175 0.005701 0.382370 | 5.973156 6.234538 6.024760 -0.460699 0.014878 0.358693 |
| 452.1 | A | 0.3942 | 5.967866 6.213913 6.036120 -0.433854 0.013339 0.375477 | 5.976195 6.216383 6.016192 -0.446220 0.007971 0.367081 |
| 457.1 | A | 0.4357 | 5.951378 6.194978 6.011173 -0.440648 0.013790 0.362451 | 5.994859 6.237339 6.041216 -0.438923 0.007206 0.379563 |
| 458.9 | A | 0.4592 | 5.951814 6.186306 6.017780 -0.439118 0.013420 0.355224 | 5.989754 6.242003 6.032709 -0.439484 0.007001 0.385682 |
| 464.8 | A | 0.3438 | 5.986074 6.210143 6.024974 -0.452150 0.013801 0.379705 | 5.957871 6.221148 6.025759 -0.427737 0.007148 0.362674 |
| 465.3 | A | 0.4284 | 5.962379 6.243433 6.056126 -0.429569 0.008328 0.385837 | 5.980059 6.186707 5.994096 -0.450708 0.012610 0.355519 |
| 467.8 | A | 0.4103 | 5.974621 6.235909 6.033589 -0.435593 0.009007 0.374523 | 5.969168 6.194722 6.017620 -0.444542 0.011708 0.367266 |
| 474.6 | A | 0.3672 | 5.982138 6.231313 6.035546 -0.438342 0.013303 0.377937 | 5.961440 6.200084 6.016533 -0.441999 0.007759 0.364821 |
| 478.2 | A | 0.4662 | 6.022155 6.221467 6.027215 -0.436713 0.011545 0.378889 | 5.921881 6.208949 6.026554 -0.442460 0.009991 0.361432 |
| 481.2 | A | 0.2738 | 5.981121 6.218980 6.026543 -0.447780 0.012335 0.371571 | 5.961016 6.210415 6.024055 -0.432696 0.008727 0.370391 |
| 483.5 | A | 0.3182 | 5.966458 6.216867 6.020123 -0.440227 0.011707 0.378679 | 5.974817 6.211611 6.031147 -0.439602 0.009395 0.363026 |
| 489.8 | A | 0.3519 | 5.957346 6.202103 6.022027 -0.441292 0.005594 0.373500 | 5.984137 6.227275 6.028783 -0.438955 0.015596 0.367730 |
| 492.6 | A | 0.2869 | 5.962846 6.212302 6.029170 -0.443722 0.010603 0.366666 | 5.978771 6.217341 6.021691 -0.436464 0.010533 0.375599 |
| 495.0 | A | 0.4264 | 5.973559 6.232321 6.034111 -0.442976 0.008974 0.361744 | 5.967040 6.197210 6.018277 -0.436988 0.012221 0.378856 |
| 496.6 | A | 0.3383 | 5.987482 6.220638 6.029130 -0.440651 0.009051 0.373678 | 5.955302 6.209906 6.022207 -0.439794 0.012254 0.369067 |
| 500.0 | A | 0.3036 | 5.988051 6.231240 6.036706 -0.440119 0.011783 0.368426 | 5.953462 6.198241 6.013716 -0.440093 0.009558 0.373537 |
| 509.3 | A | 0.3200 | 5.957194 6.207029 6.014144 -0.440048 0.011781 0.374683 | 5.984137 6.221862 6.035793 -0.440115 0.009382 0.367591 |
| 513.8 | A | 0.3237 | 5.956938 6.215844 6.022738 -0.430662 0.005266 0.371784 | 5.985051 6.212475 6.027270 -0.449328 0.015934 0.369654 |
| 515.1 | A | 0.3385 | 5.971058 6.206542 6.029444 -0.445831 0.009900 0.368171 | 5.969989 6.221326 6.020934 -0.434514 0.011437 0.373490 |
| 521.2 | A | 0.3734 | 5.984185 6.217929 6.042638 -0.453834 0.009651 0.366543 | 5.957954 6.211582 6.008641 -0.426762 0.011181 0.374722 |
| 524.1 | A | 0.3352 | 5.959879 6.195115 6.014676 -0.442169 0.012677 0.376314 | 5.983038 6.234565 6.036295 -0.438549 0.008607 0.365628 |
| 525.9 | A | 0.3954 | 5.971184 6.206109 6.016010 -0.442304 0.011307 0.370142 | 5.970951 6.225016 6.035588 -0.438478 0.009651 0.372025 |
| 530.8 | A | 0.2709 | 5.967169 6.205647 6.015143 -0.430977 0.003959 0.376139 | 5.974768 6.224172 6.034239 -0.449374 0.017173 0.366295 |
| 537.2 | A | 0.2373 | 5.976843 6.225971 6.035958 -0.441733 0.010724 0.371795 | 5.964330 6.202367 6.014164 -0.438874 0.010646 0.370458 |
| 542.2 | A | 0.3501 | 5.983352 6.238290 6.042421 -0.444358 0.013097 0.372415 | 5.958987 6.191714 6.009018 -0.436538 0.008382 0.369819 |
| 551.9 | A | 0.2636 | 5.975659 6.223498 6.034057 -0.441537 0.012824 0.376297 | 5.964917 6.204881 6.015943 -0.438645 0.008389 0.365461 |
| 554.8 | A | 0.3423 | 5.979640 6.212804 6.042216 -0.449614 0.011512 0.387435 | 5.962629 6.215649 6.005025 -0.430164 0.009269 0.354625 |
| 560.4 | A | 0.3471 | 5.971027 6.208240 6.004825 -0.441128 0.010556 0.354222 | 5.969310 6.220903 6.043541 -0.439296 0.010512 0.387863 |
| 569.2 | A | 0.2668 | 5.963025 6.204170 6.040770 -0.447019 0.015168 0.379517 | 5.977953 6.224302 6.007395 -0.432609 0.006009 0.362682 |
| 573.1 | A | 0.2861 | 5.951990 6.202007 6.038335 -0.447123 0.007961 0.380133 | 5.989009 6.225833 6.009735 -0.432986 0.013015 0.361675 |
| 575.3 | A | 0.2829 | 5.972932 6.194173 6.027348 -0.442444 0.009169 0.376025 | 5.969068 6.234883 6.022092 -0.436657 0.011798 0.365718 |
| 578.0 | A | 0.3343 | 5.938163 6.168719 6.004155 -0.434811 0.008829 0.374728 | 6.003713 6.260466 6.044399 -0.444742 0.012516 0.366493 |
| 587.6 | A | 0.2702 | 5.962927 6.195816 6.023964 -0.439414 0.007476 0.366876 | 5.977780 6.231791 6.024719 -0.439659 0.013434 0.374492 |
| 594.0 | A | 0.2771 | 5.956343 6.202556 5.998625 -0.428910 0.011378 0.364533 | 5.985585 6.225190 6.052429 -0.451240 0.010088 0.377099 |
| 606.7 | A | 0.3541 | 5.999289 6.231461 6.019087 -0.439227 0.016136 0.374978 | 5.940395 6.195549 6.030292 -0.440596 0.005028 0.364607 |
| 622.2 | A | 0.3252 | 5.960448 6.178916 5.997309 -0.438023 0.012601 0.371130 | 5.979487 6.246791 6.050440 -0.440564 0.008709 0.369093 |
| 627.1 | A | 0.3384 | 6.007885 6.235985 6.052466 -0.451958 0.011970 0.376019 | 5.932427 6.189792 5.995675 -0.426958 0.009140 0.364064 |
| 634.0 | A | 0.2507 | 5.982902 6.209286 6.019553 -0.438396 0.013125 0.369259 | 5.958443 6.218636 6.029417 -0.441200 0.008141 0.372567 |
| 639.4 | A | 0.3407 | 6.007128 6.257658 6.042033 -0.443004 0.010742 0.379016 | 5.933845 6.169751 6.006270 -0.435333 0.009905 0.362135 |
| 653.7 | A | 0.2907 | 5.971296 6.215116 6.017386 -0.438707 0.008387 0.373279 | 5.970448 6.212419 6.032603 -0.441269 0.012290 0.368359 |
| 655.3 | A | 0.2527 | 5.969864 6.194819 6.017822 -0.438026 0.010453 0.369979 | 5.968805 6.232218 6.031692 -0.441482 0.010587 0.371708 |
| 674.8 | A | 0.3002 | 5.939994 6.263729 6.092021 -0.449338 0.000703 0.368141 | 6.002610 6.161276 5.959172 -0.428299 0.020408 0.373625 |
| 679.4 | A | 0.3175 | 5.989971 6.237853 6.043305 -0.453774 0.010893 0.374792 | 5.954203 6.190381 6.007426 -0.426215 0.010071 0.366391 |
| 704.2 | A | 0.3345 | 5.968225 6.256549 6.069027 -0.438578 0.000315 0.373071 | 5.977170 6.170333 5.986407 -0.439606 0.021219 0.369048 |
| 716.7 | A | 0.3355 | 5.971390 6.215085 6.026930 -0.443640 0.012802 0.374534 | 5.974648 6.211946 6.028874 -0.435909 0.009495 0.367514 |
| 731.6 | A | 0.4591 | 5.988215 6.220807 6.014377 -0.437917 0.019611 0.381930 | 5.967589 6.223286 6.054616 -0.438205 0.001564 0.363511 |
| 739.2 | A | 0.2562 | 5.940695 6.196214 6.017127 -0.437104 0.011605 0.374213 | 6.003716 6.237055 6.036358 -0.443371 0.009541 0.368242 |
| 742.5 | A | 0.3662 | 6.018569 6.267835 6.050404 -0.451364 0.015951 0.377752 | 5.931793 6.172659 6.007567 -0.429203 0.006589 0.367246 |
| 748.8 | A | 0.2515 | 6.008500 6.238533 6.068549 -0.434319 0.006621 0.371855 | 5.938576 6.195392 5.987520 -0.446369 0.014931 0.371587 |
| 752.7 | A | 0.2857 | 5.962246 6.197295 6.004842 -0.436902 0.014512 0.374719 | 5.983321 6.235056 6.049513 -0.444453 0.006604 0.367528 |
| 762.6 | A | 0.3591 | 5.887667 6.201783 5.966104 -0.453374 0.026332 0.370313 | 6.063812 6.228896 6.092420 -0.426429 -0.008204 0.372154 |
| 768.2 | A | 0.3267 | 5.909920 6.206430 6.009431 -0.444058 0.018318 0.371760 | 6.038380 6.226306 6.050082 -0.436619 0.001393 0.370161 |
| 787.5 | A | 0.3172 | 5.968168 6.208091 6.005557 -0.433189 0.011081 0.373651 | 5.982918 6.225844 6.056334 -0.447275 0.009831 0.370532 |
| 797.3 | A | 0.2041 | 5.984511 6.208793 6.035474 -0.437231 0.005289 0.369774 | 5.962282 6.224455 6.018408 -0.443713 0.016488 0.373209 |
| 842.0 | A | 0.3625 | 6.023665 6.247957 6.077015 -0.444100 -0.001629 0.378295 | 5.926831 6.199292 5.983340 -0.442171 0.022033 0.366722 |
| 872.4 | A | 0.2374 | 6.015050 6.234129 6.069348 -0.433826 0.001116 0.375378 | 5.931432 6.199030 5.987180 -0.446930 0.019136 0.367653 |
| 881.4 | A | 0.2714 | 5.956368 6.209197 6.005720 -0.440851 0.013190 0.369786 | 5.991451 6.226294 6.054625 -0.441194 0.007556 0.372798 |
| 881.7 | A | 0.2610 | 5.976133 6.221298 6.030786 -0.438765 0.008073 0.375477 | 5.970213 6.214229 6.028169 -0.442658 0.012549 0.367395 |
| 920.3 | A | 0.2645 | 6.015784 6.231044 6.060674 -0.440161 0.004175 0.373639 | 5.933756 6.201659 5.995397 -0.439909 0.016866 0.369382 |
| 933.7 | A | 0.2718 | 5.975342 6.216856 6.026888 -0.434900 0.006640 0.374528 | 5.973651 6.216144 6.027990 -0.445790 0.014398 0.367868 |
| 935.8 | A | 0.2394 | 5.942405 6.204809 6.007617 -0.429602 0.010314 0.375596 | 6.004191 6.228298 6.045869 -0.451331 0.010934 0.367204 |
| 939.2 | A | 0.3101 | 5.945283 6.207363 6.014588 -0.430392 0.011558 0.372466 | 6.004247 6.226952 6.041924 -0.451006 0.009149 0.370277 |
| 942.9 | A | 0.2474 | 5.986296 6.221153 6.038439 -0.451802 0.011218 0.367008 | 5.960078 6.212163 6.015806 -0.429245 0.009980 0.375527 |
| 957.0 | A | 0.2102 | 5.973111 6.230229 6.048043 -0.432300 0.004210 0.378747 | 5.971356 6.201433 6.005743 -0.447633 0.017291 0.364377 |
| 967.6 | A | 0.1944 | 5.977629 6.215743 6.020452 -0.444059 0.014122 0.373100 | 5.966154 6.215501 6.033892 -0.436666 0.007255 0.369076 |
| 976.4 | A | 0.1667 | 5.977403 6.219356 6.038121 -0.440035 0.006980 0.373198 | 5.965533 6.211092 6.015520 -0.440708 0.013966 0.369275 |

The mean of a mode's two senses misses the relaxed cell's ε∞ by up to 0.113, mostly because these runs sample the k-points differently. What the two senses share cancels in their difference.

So the Raman tensors, in Å²/√amu, are as follows, with one for each partner of a degenerate mode.

| cm⁻¹ | Symmetry | xx | yy | zz | yz | xz | xy |
| --- | --- | --- | --- | --- | --- | --- | --- |
| 83.8 | A | -0.052 | 0.070 | -0.019 | -0.023 | -0.085 | 0.169 |
| 95.5 | A | 1.031 | 1.568 | 0.612 | -0.355 | 0.119 | 0.665 |
| 108.9 | A | 0.968 | 0.644 | 0.548 | 0.612 | -0.403 | -0.327 |
| 111.3 | A | 1.022 | -0.635 | -0.901 | -0.456 | 0.305 | -0.039 |
| 114.3 | A | -0.800 | 0.184 | -0.327 | -0.671 | 0.068 | 0.526 |
| 118.9 | A | 0.322 | 2.578 | 1.768 | 0.140 | -0.346 | 0.635 |
| 122.7 | A | -0.941 | 0.579 | 0.698 | 0.447 | -0.041 | 0.192 |
| 130.3 | A | 0.053 | -1.549 | -0.907 | 0.397 | 0.259 | -0.443 |
| 136.0 | A | -1.101 | -1.113 | -0.939 | 0.138 | 0.069 | -0.190 |
| 142.9 | A | -0.592 | 0.897 | 0.632 | -0.214 | -0.314 | 0.130 |
| 145.1 | A | 0.297 | -0.192 | 0.061 | 0.183 | -0.642 | -0.166 |
| 148.5 | A | 0.151 | 1.630 | 0.747 | -0.653 | 0.198 | 0.834 |
| 154.4 | A | 2.491 | 0.086 | 0.143 | 0.284 | 0.391 | 0.022 |
| 156.4 | A | 0.158 | -0.139 | -0.155 | -0.398 | -0.228 | -0.246 |
| 161.7 | A | -1.338 | -2.470 | -0.670 | 1.790 | -0.470 | -0.693 |
| 167.9 | A | 1.710 | 2.991 | 1.207 | -1.172 | 0.266 | 0.779 |
| 168.4 | A | -0.999 | 1.403 | 0.330 | -1.292 | 0.536 | 0.810 |
| 170.5 | A | 1.757 | -0.242 | -0.291 | 0.427 | 0.398 | -0.078 |
| 173.6 | A | 0.930 | 1.431 | 0.595 | -0.978 | 0.167 | -0.222 |
| 177.7 | A | 0.980 | 2.535 | 1.542 | -1.041 | 0.159 | 0.902 |
| 182.4 | A | 0.025 | 0.514 | 0.126 | -0.466 | 0.015 | 0.409 |
| 184.4 | A | 0.962 | 1.230 | 0.510 | -0.557 | 0.455 | -0.037 |
| 187.0 | A | 1.402 | 1.294 | 0.708 | -0.286 | 0.023 | 0.823 |
| 189.5 | A | 0.901 | -0.702 | -0.207 | 0.529 | -0.259 | 0.397 |
| 192.9 | A | 0.087 | 1.347 | 0.158 | -0.450 | 0.305 | 0.367 |
| 193.5 | A | -1.240 | -1.568 | -0.869 | 1.412 | -0.518 | -0.158 |
| 196.2 | A | -1.169 | -0.378 | -1.066 | -0.577 | 0.592 | -0.685 |
| 199.7 | A | 0.766 | 2.280 | 0.664 | -1.458 | 0.168 | 0.607 |
| 203.0 | A | -0.736 | -0.549 | -1.012 | 0.173 | -0.027 | -0.026 |
| 207.2 | A | -0.488 | 0.029 | 0.580 | 0.480 | -0.145 | 0.205 |
| 211.7 | A | 1.167 | 1.370 | 0.225 | -1.076 | 0.795 | 0.131 |
| 216.7 | A | 0.416 | -2.392 | -0.921 | -0.055 | 0.624 | -0.716 |
| 218.5 | A | 1.054 | -0.112 | -0.167 | 0.596 | -0.231 | 0.438 |
| 221.1 | A | -1.222 | 0.694 | 0.831 | 1.320 | -0.874 | 0.213 |
| 225.5 | A | -1.126 | 0.642 | 0.548 | 0.677 | -0.330 | 0.237 |
| 228.0 | A | -0.841 | 0.880 | 0.848 | 0.499 | -0.637 | 0.349 |
| 232.0 | A | 0.177 | 1.607 | 0.767 | -0.531 | -0.300 | 0.999 |
| 233.2 | A | -1.220 | 0.443 | -0.237 | -0.374 | 0.286 | -0.163 |
| 235.5 | A | 1.347 | 1.085 | 1.123 | -0.085 | -1.231 | 0.234 |
| 237.7 | A | -0.184 | 0.133 | 0.671 | -0.632 | -0.068 | -0.318 |
| 238.0 | A | -1.651 | -1.136 | -0.064 | 1.324 | -0.769 | -0.756 |
| 241.1 | A | -0.538 | 0.480 | 0.556 | 1.615 | -0.470 | 0.170 |
| 243.7 | A | 1.450 | 1.688 | -0.218 | -1.807 | -0.128 | 0.719 |
| 247.5 | A | -1.379 | 1.446 | 1.822 | -1.391 | 0.825 | 0.654 |
| 250.0 | A | 1.767 | -0.293 | -0.823 | -1.282 | 0.940 | -0.389 |
| 251.8 | A | -2.212 | 2.828 | 2.819 | -0.222 | -0.295 | 1.894 |
| 254.4 | A | 2.770 | 0.306 | -0.958 | -0.389 | -0.234 | 0.212 |
| 257.1 | A | -1.107 | 0.241 | 0.326 | -0.245 | 0.730 | -0.358 |
| 261.2 | A | 1.112 | -0.825 | -2.357 | -1.635 | 0.528 | -0.314 |
| 263.1 | A | 2.030 | 0.827 | 1.527 | 0.291 | -0.870 | 0.572 |
| 263.8 | A | -0.921 | -0.279 | 1.721 | 0.344 | -0.553 | -0.196 |
| 264.3 | A | 1.383 | 1.635 | 1.380 | -0.205 | -1.056 | -0.441 |
| 267.6 | A | 1.764 | -0.253 | -0.030 | -0.275 | 1.607 | 0.118 |
| 276.7 | A | -1.738 | -0.959 | -1.824 | 0.485 | -0.219 | -0.253 |
| 277.4 | A | -0.719 | 0.600 | 0.172 | -0.272 | 0.304 | -0.544 |
| 279.4 | A | -1.385 | -0.447 | -1.162 | -0.889 | -0.016 | -0.183 |
| 281.5 | A | 0.372 | 0.571 | 0.971 | -0.770 | 0.116 | -0.629 |
| 283.8 | A | -1.246 | 0.029 | 1.134 | 0.362 | -0.832 | -0.548 |
| 286.2 | A | -1.010 | -0.384 | -0.783 | 1.488 | 0.061 | -0.674 |
| 288.3 | A | -1.766 | -1.141 | -1.684 | 0.252 | 0.640 | -0.316 |
| 291.7 | A | -0.471 | 1.504 | -0.007 | 1.550 | -0.305 | 0.811 |
| 295.6 | A | 3.803 | -0.408 | -0.419 | -0.286 | 0.189 | -0.051 |
| 296.6 | A | -0.247 | 1.887 | 2.300 | 0.360 | -0.701 | 0.668 |
| 299.3 | A | 0.375 | 0.436 | 1.548 | 0.393 | 0.644 | 0.073 |
| 302.6 | A | 1.447 | 0.670 | 2.234 | -0.365 | -0.930 | -0.925 |
| 304.2 | A | 0.473 | -0.632 | 1.988 | 0.291 | 1.056 | 0.452 |
| 306.0 | A | -1.099 | 0.002 | 0.470 | 0.642 | 0.016 | -0.447 |
| 309.0 | A | -0.920 | -1.825 | -0.831 | -0.088 | -0.163 | -0.955 |
| 311.1 | A | -1.271 | 0.818 | 3.404 | 0.009 | 0.018 | -0.136 |
| 311.9 | A | -1.837 | -1.037 | -2.738 | -0.505 | 0.315 | 0.572 |
| 318.5 | A | 1.259 | -1.100 | -0.958 | -0.087 | 1.298 | 1.527 |
| 321.9 | A | -0.597 | 0.657 | 1.953 | -0.547 | 0.002 | 0.166 |
| 324.0 | A | 1.609 | -0.059 | -0.018 | -0.330 | -0.071 | 0.325 |
| 325.6 | A | -0.932 | -1.964 | -1.146 | -0.464 | 0.935 | 0.667 |
| 325.9 | A | 1.182 | -1.597 | -2.463 | -0.021 | -0.195 | -0.609 |
| 330.0 | A | 5.217 | 2.296 | 2.251 | 0.394 | -1.214 | -0.152 |
| 332.8 | A | 3.144 | 0.179 | 0.242 | 0.209 | -0.700 | -0.961 |
| 335.3 | A | 1.949 | 1.900 | 2.483 | 0.186 | -1.143 | 0.235 |
| 337.0 | A | -0.978 | -1.978 | -2.617 | 0.186 | 1.231 | 0.540 |
| 341.7 | A | -0.991 | 1.315 | 0.592 | -0.338 | -0.729 | -0.634 |
| 342.8 | A | 0.841 | -0.897 | 0.031 | -0.464 | 0.316 | -0.136 |
| 345.5 | A | -1.969 | -0.508 | 0.996 | -0.497 | -0.557 | -1.606 |
| 347.8 | A | 1.344 | 0.316 | -1.686 | 0.723 | 0.387 | 0.170 |
| 349.8 | A | 3.292 | -0.529 | 0.991 | -0.497 | -0.435 | -0.384 |
| 354.1 | A | 1.178 | 1.062 | 0.585 | -0.169 | -0.380 | 0.078 |
| 356.8 | A | 0.052 | 0.744 | 0.852 | -0.473 | -0.500 | 0.544 |
| 358.8 | A | 1.076 | 0.370 | -0.217 | 0.200 | -0.377 | 1.337 |
| 362.7 | A | -2.546 | -0.858 | -0.225 | 0.217 | 0.843 | 0.399 |
| 367.0 | A | -1.209 | -0.322 | -0.319 | 0.108 | 0.137 | -0.607 |
| 369.2 | A | 1.008 | 1.735 | 1.240 | -1.116 | -0.412 | 0.447 |
| 370.2 | A | -0.631 | 0.466 | -0.057 | -0.309 | -0.199 | 0.168 |
| 377.1 | A | 0.769 | 0.139 | -1.295 | 0.133 | 0.354 | 0.005 |
| 382.3 | A | -4.888 | -0.072 | -0.058 | -0.164 | 0.783 | -1.348 |
| 391.2 | A | -0.361 | 1.103 | 2.518 | -0.995 | -0.658 | 0.737 |
| 393.7 | A | -0.157 | -0.039 | 1.610 | -0.508 | 0.318 | -0.214 |
| 398.0 | A | 3.248 | -1.826 | 1.514 | -0.559 | -0.494 | 0.735 |
| 404.6 | A | -2.167 | 1.597 | 1.049 | 0.000 | -0.372 | 0.298 |
| 405.7 | A | 2.017 | -0.749 | 1.093 | -0.522 | 0.748 | 0.163 |
| 408.7 | A | 2.276 | -1.686 | 4.358 | 1.095 | -0.648 | 0.533 |
| 414.2 | A | -1.978 | -0.146 | 3.214 | 0.426 | -0.447 | -0.726 |
| 418.8 | A | 0.235 | 1.171 | 0.724 | 0.272 | -0.964 | 0.681 |
| 419.9 | A | -3.117 | -0.711 | 1.431 | 0.597 | -0.249 | -1.047 |
| 421.3 | A | 3.756 | -2.831 | -2.131 | 1.031 | 0.010 | -1.474 |
| 424.3 | A | 1.205 | -0.887 | 2.237 | 1.465 | -1.239 | 1.155 |
| 425.4 | A | -2.042 | 0.346 | -3.921 | -2.565 | 2.105 | -1.071 |
| 429.5 | A | 0.188 | 2.340 | 1.343 | -0.463 | -0.642 | 2.786 |
| 431.6 | A | 0.423 | -4.207 | -2.450 | 0.042 | 0.114 | -1.328 |
| 436.4 | A | -2.788 | 0.539 | -1.283 | 0.733 | 0.190 | 0.343 |
| 440.6 | A | 0.319 | -4.603 | 1.521 | 3.781 | -0.026 | 0.503 |
| 442.3 | A | -1.053 | -2.380 | -1.496 | -0.219 | -0.109 | -0.941 |
| 445.4 | A | -1.004 | -0.006 | -0.199 | -1.231 | 0.345 | -0.636 |
| 448.6 | A | -0.174 | -2.133 | 0.241 | 2.337 | -0.516 | 1.332 |
| 452.1 | A | -0.541 | -0.160 | 1.294 | 0.803 | 0.348 | 0.545 |
| 457.1 | A | -2.554 | -2.488 | -1.765 | -0.101 | 0.386 | -1.005 |
| 458.9 | A | -2.114 | -3.104 | -0.832 | 0.020 | 0.357 | -1.697 |
| 464.8 | A | 2.099 | -0.819 | -0.058 | -1.817 | 0.495 | 1.268 |
| 465.3 | A | -1.056 | 3.388 | 3.705 | 1.263 | -0.256 | 1.811 |
| 467.8 | A | 0.340 | 2.569 | 0.996 | 0.558 | -0.168 | 0.453 |
| 474.6 | A | 1.442 | 2.176 | 1.325 | 0.255 | 0.386 | 0.914 |
| 478.2 | A | 5.503 | 0.687 | 0.036 | 0.316 | 0.086 | 0.958 |
| 481.2 | A | 1.879 | 0.801 | 0.233 | -1.410 | 0.337 | 0.110 |
| 483.5 | A | -0.672 | 0.423 | -0.887 | -0.050 | 0.185 | 1.259 |
| 489.8 | A | -1.948 | -1.830 | -0.491 | -0.170 | -0.727 | 0.419 |
| 492.6 | A | -1.420 | -0.449 | 0.667 | -0.647 | 0.007 | -0.797 |
| 495.0 | A | 0.391 | 2.107 | 0.950 | -0.359 | -0.194 | -1.027 |
| 496.6 | A | 2.434 | 0.812 | 0.524 | -0.065 | -0.242 | 0.349 |
| 500.0 | A | 2.916 | 2.782 | 1.938 | -0.003 | 0.187 | -0.431 |
| 509.3 | A | -2.154 | -1.186 | -1.731 | 0.005 | 0.192 | 0.567 |
| 513.8 | A | -2.222 | 0.266 | -0.358 | 1.475 | -0.843 | 0.168 |
| 515.1 | A | 0.081 | -1.118 | 0.643 | -0.856 | -0.116 | -0.402 |
| 521.2 | A | 1.798 | 0.435 | 2.330 | -1.855 | -0.105 | -0.561 |
| 524.1 | A | -1.768 | -3.012 | -1.650 | -0.277 | 0.310 | 0.816 |
| 525.9 | A | 0.015 | -1.224 | -1.267 | -0.247 | 0.108 | -0.122 |
| 530.8 | A | -0.718 | -1.750 | -1.804 | 1.738 | -1.248 | 0.930 |
| 537.2 | A | 1.349 | 2.545 | 2.350 | -0.308 | 0.009 | 0.144 |
| 542.2 | A | 1.781 | 3.405 | 2.442 | -0.572 | 0.344 | 0.190 |
| 551.9 | A | 1.043 | 1.808 | 1.759 | -0.281 | 0.431 | 1.052 |
| 554.8 | A | 1.272 | -0.213 | 2.780 | -1.454 | 0.168 | 2.453 |
| 560.4 | A | 0.127 | -0.934 | -2.854 | -0.135 | 0.004 | -2.480 |
| 569.2 | A | -1.432 | -1.931 | 3.201 | -1.382 | 0.879 | 1.615 |
| 573.1 | A | -3.311 | -2.131 | 2.558 | -1.265 | -0.452 | 1.651 |
| 575.3 | A | 0.349 | -3.682 | 0.475 | -0.523 | -0.239 | 0.932 |
| 578.0 | A | -5.017 | -7.022 | -3.080 | 0.760 | -0.282 | 0.630 |
| 587.6 | A | -1.407 | -3.408 | -0.072 | 0.023 | -0.564 | -0.721 |
| 594.0 | A | -2.701 | -2.090 | -4.969 | 2.063 | 0.120 | -1.161 |
| 606.7 | A | 4.256 | 2.595 | -0.810 | 0.099 | 0.803 | 0.750 |
| 622.2 | A | -1.498 | -5.341 | -4.181 | 0.200 | 0.306 | 0.160 |
| 627.1 | A | 5.706 | 3.493 | 4.294 | -1.890 | 0.213 | 0.904 |
| 634.0 | A | 2.497 | -0.954 | -1.007 | 0.286 | 0.508 | -0.338 |
| 639.4 | A | 5.503 | 6.601 | 2.686 | -0.576 | 0.061 | 1.267 |
| 653.7 | A | 0.075 | 0.237 | -1.339 | 0.226 | -0.343 | 0.433 |
| 655.3 | A | 0.107 | -3.788 | -1.405 | 0.350 | -0.014 | -0.175 |
| 674.8 | A | -5.338 | 8.733 | 11.324 | -1.794 | -1.679 | -0.468 |
| 679.4 | A | 2.883 | 3.826 | 2.891 | -2.221 | 0.065 | 0.677 |
| 704.2 | A | -0.684 | 6.595 | 6.320 | 0.078 | -1.600 | 0.308 |
| 716.7 | A | -0.248 | 0.239 | -0.148 | -0.590 | 0.252 | 0.535 |
| 731.6 | A | 1.150 | -0.138 | -2.243 | 0.015 | 1.005 | 1.027 |
| 739.2 | A | -6.294 | -4.079 | -1.921 | 0.626 | 0.206 | 0.596 |
| 742.5 | A | 6.064 | 6.651 | 2.994 | -1.549 | 0.654 | 0.734 |
| 748.8 | A | 7.115 | 4.390 | 8.245 | 1.226 | -0.846 | 0.027 |
| 752.7 | A | -1.887 | -3.382 | -4.000 | 0.676 | 0.708 | 0.644 |
| 762.6 | A | -12.553 | -1.932 | -9.002 | -1.920 | 2.462 | -0.131 |
| 768.2 | A | -10.062 | -1.557 | -3.184 | -0.583 | 1.325 | 0.125 |
| 787.5 | A | -1.190 | -1.432 | -4.096 | 1.136 | 0.101 | 0.251 |
| 797.3 | A | 2.786 | -1.963 | 2.139 | 0.812 | -1.406 | -0.430 |
| 842.0 | A | 6.835 | 3.435 | 6.612 | -0.136 | -1.670 | 0.817 |
| 872.4 | A | 9.012 | 3.783 | 8.856 | 1.412 | -1.942 | 0.833 |
| 881.4 | A | -3.307 | -1.612 | -4.610 | 0.032 | 0.531 | -0.284 |
| 881.7 | A | 0.580 | 0.693 | 0.257 | 0.381 | -0.439 | 0.792 |
| 920.3 | A | 7.935 | 2.843 | 6.314 | -0.024 | -1.228 | 0.412 |
| 933.7 | A | 0.159 | 0.067 | -0.104 | 1.025 | -0.730 | 0.627 |
| 935.8 | A | -6.605 | -2.511 | -4.089 | 2.323 | -0.066 | 0.897 |
| 939.2 | A | -4.865 | -1.616 | -2.256 | 1.701 | 0.199 | 0.181 |
| 942.9 | A | 2.712 | 0.930 | 2.341 | -2.333 | 0.128 | -0.881 |
| 957.0 | A | 0.214 | 3.506 | 5.150 | 1.867 | -1.593 | 1.750 |
| 967.6 | A | 1.511 | 0.032 | -1.769 | -0.974 | 0.903 | 0.530 |
| 976.4 | A | 1.822 | 1.269 | 3.470 | 0.103 | -1.073 | 0.602 |

### The lines of a powder

A powder sees only a tensor's mean a and its anisotropy γ, summed in squares over any partners. The activity, here for each primitive cell, is 45a² + 7γ², and the depolarisation ratio is 3γ²/(45a² + 4γ²), which is 0.75 unless the mode keeps the whole symmetry. For the strongest line, at 119 cm⁻¹ (A), a² = 2.4217 and γ² = 5.5480 Å⁴/amu, so 45a² + 7γ² = 147.81. A line's area is the activity times (ν₀ − ν)⁴ (n + 1)/ν, where ν₀ is the laser's 18,797 cm⁻¹ and n is the mode's occupation, here 1.301 at 300 K. These modes include polar ones. Light that is sent straight back makes a wave along its own path, whose field mixes those modes and moves some of their scattering to other frequencies. So the waves were found for 300 directions, and each one's scattering was shared among the modes that it is made of, with a weight of 1/(1 + (Δ/15 cm⁻¹)⁴) for its distance Δ from each. That usually lowers a polar line's activity, and mixing can raise it. The depolarisation ratios are those of the plain tensors. For this line the activity that is seen becomes 147.26. As the share of the light that is sent straight back, this line's is 315 × 10⁻⁹ per cm and steradian.

| cm⁻¹ | Symmetry | a² | γ² | Activity (Å⁴/amu) | Activity seen | Depolarisation | Area (strongest = 100) | Kinetic energy and motion |
| --- | --- | --- | --- | --- | --- | --- | --- | --- |
| 83.8 | A | 0 | 0.121 | 0.850 | 1.26 | 0.75 | 1.6 | Sn 32%, V 30%, Nb 25% |
| 95.5 | A | 1.15 | 2.43 | 68.6 | 61.7 | 0.12 | 62.0 | V 43%, Nb 24%, O 17% |
| 108.9 | A | 0.519 | 2.08 | 37.9 | 38.0 | 0.20 | 30.1 | Nb 37%, V 26%, O 23% |
| 111.3 | A | 0.0295 | 4.16 | 30.5 | 30.4 | 0.69 | 23.2 | Nb 46%, V 24%, Sn 16% |
| 114.3 | A | 0.0989 | 2.92 | 24.9 | 25.4 | 0.54 | 18.5 | Nb 32%, O 28%, V 27% |
| 118.9 | A | 2.42 | 5.55 | 148 | 147 | 0.13 | 100.0 | Nb 37%, V 31%, O 17% |
| 122.7 | A | 0.0126 | 3.22 | 23.1 | 23.7 | 0.72 | 15.2 | V 40%, Nb 25%, O 22% |
| 130.3 | A | 0.641 | 3.21 | 51.4 | 45.8 | 0.23 | 26.5 | V 39%, Nb 27%, O 22% |
| 136.0 | A | 1.10 | 0.208 | 51.2 | 52.5 | 0.01 | 28.1 | V 36%, Nb 35%, O 19% |
| 142.9 | A | 0.0974 | 2.38 | 21.0 | 17.1 | 0.51 | 8.4 | Nb 30%, V 25%, O 24% |
| 145.1 | A | 0.0030 | 1.60 | 11.3 | 10.9 | 0.73 | 5.2 | V 30%, Nb 25%, Sn 25% |
| 148.5 | A | 0.710 | 5.14 | 67.9 | 54.0 | 0.29 | 24.9 | V 39%, O 24%, Nb 22% |
| 154.4 | A | 0.822 | 6.35 | 81.5 | 93.6 | 0.31 | 40.4 | V 34%, O 30%, Nb 19% |
| 156.4 | A | 0.0021 | 0.905 | 6.43 | 16.1 | 0.73 | 6.8 | V 43%, O 27%, Nb 19% |
| 161.7 | A | 2.23 | 14.2 | 200 | 108 | 0.27 | 43.0 | V 38%, O 37% |
| 167.9 | A | 3.88 | 8.69 | 235 | 157 | 0.12 | 58.6 | O 41%, V 25%, Nb 20% |
| 168.4 | A | 0.0598 | 12.2 | 88.0 | 120 | 0.71 | 44.5 | O 52%, V 34% |
| 170.5 | A | 0.167 | 5.14 | 43.5 | 49.8 | 0.55 | 18.1 | O 44%, V 23%, Nb 23% |
| 173.6 | A | 0.971 | 3.63 | 69.1 | 66.3 | 0.19 | 23.5 | O 60%, V 21% |
| 177.7 | A | 2.84 | 7.63 | 181 | 147 | 0.14 | 49.9 | Sn 29%, V 27%, O 27% |
| 182.4 | A | 0.0491 | 1.35 | 11.7 | 36.1 | 0.53 | 11.8 | O 42%, V 29%, Sn 18% |
| 184.4 | A | 0.811 | 1.95 | 50.2 | 50.7 | 0.13 | 16.2 | V 36%, O 33%, Nb 17% |
| 187.0 | A | 1.29 | 2.70 | 76.8 | 58.5 | 0.12 | 18.3 | O 41%, V 31%, Nb 22% |
| 189.5 | A | 0 | 3.53 | 24.7 | 31.3 | 0.75 | 9.6 | O 42%, V 31%, Nb 25% |
| 192.9 | A | 0.282 | 2.79 | 32.2 | 48.4 | 0.35 | 14.4 | V 47%, O 40% |
| 193.5 | A | 1.50 | 7.23 | 118 | 70.1 | 0.22 | 20.7 | O 54%, V 28%, Nb 16% |
| 196.2 | A | 0.759 | 4.01 | 62.2 | 64.4 | 0.24 | 18.6 | O 50%, V 29% |
| 199.7 | A | 1.53 | 10.0 | 139 | 120 | 0.28 | 33.6 | O 58%, V 29% |
| 203.0 | A | 0.586 | 0.257 | 28.2 | 51.4 | 0.03 | 14.0 | O 43%, V 42% |
| 207.2 | A | 0.0016 | 1.74 | 12.2 | 13.1 | 0.74 | 3.5 | O 67%, V 29% |
| 211.7 | A | 0.847 | 6.54 | 83.9 | 81.8 | 0.31 | 20.8 | O 56%, V 35% |
| 216.7 | A | 0.932 | 8.64 | 102 | 97.1 | 0.34 | 23.8 | O 55%, V 34% |
| 218.5 | A | 0.0667 | 3.23 | 25.6 | 39.6 | 0.61 | 9.6 | O 48%, V 40% |
| 221.1 | A | 0.0101 | 11.6 | 81.7 | 62.6 | 0.74 | 14.9 | O 62%, V 26% |
| 225.5 | A | 0.0004 | 4.84 | 33.9 | 33.7 | 0.75 | 7.8 | O 61%, V 32% |
| 228.0 | A | 0.0874 | 5.24 | 40.6 | 47.2 | 0.63 | 10.7 | O 64%, V 18% |
| 232.0 | A | 0.723 | 5.66 | 72.1 | 80.2 | 0.31 | 17.6 | O 64%, V 28% |
| 233.2 | A | 0.114 | 2.84 | 25.0 | 30.8 | 0.52 | 6.7 | O 58%, V 27% |
| 235.5 | A | 1.40 | 4.79 | 96.7 | 83.2 | 0.17 | 17.9 | O 58%, V 25% |
| 237.7 | A | 0.0428 | 2.08 | 16.5 | 44.3 | 0.61 | 9.4 | O 62%, V 26% |
| 238.0 | A | 0.902 | 10.7 | 116 | 70.7 | 0.39 | 14.9 | O 79%, V 17% |
| 241.1 | A | 0.0275 | 9.70 | 69.1 | 70.2 | 0.73 | 14.5 | O 58%, V 33% |
| 243.7 | A | 0.948 | 14.6 | 145 | 150 | 0.43 | 30.5 | O 62%, V 27% |
| 247.5 | A | 0.396 | 18.3 | 146 | 115 | 0.60 | 22.8 | O 65%, V 27% |
| 250.0 | A | 0.0471 | 13.7 | 97.7 | 117 | 0.72 | 22.8 | O 64%, V 29% |
| 251.8 | A | 1.31 | 36.5 | 315 | 190 | 0.53 | 36.6 | O 73%, V 16% |
| 254.4 | A | 0.499 | 11.5 | 103 | 121 | 0.50 | 22.9 | O 72%, V 21% |
| 257.1 | A | 0.0324 | 4.10 | 30.2 | 33.4 | 0.69 | 6.3 | O 71%, V 24% |
| 261.2 | A | 0.476 | 18.2 | 149 | 163 | 0.58 | 29.8 | O 68%, V 28% |
| 263.1 | A | 2.14 | 4.60 | 128 | 121 | 0.12 | 21.8 | O 74%, V 21% |
| 263.8 | A | 0.0302 | 7.08 | 50.9 | 61.3 | 0.72 | 11.0 | O 77%, V 17% |
| 264.3 | A | 2.15 | 4.12 | 126 | 94.7 | 0.11 | 17.0 | O 84% |
| 267.6 | A | 0.244 | 11.7 | 92.7 | 98.5 | 0.61 | 17.3 | O 70%, V 22% |
| 276.7 | A | 2.27 | 1.72 | 114 | 117 | 0.05 | 19.5 | O 77%, V 17% |
| 277.4 | A | 0.0003 | 2.75 | 19.2 | 54.8 | 0.75 | 9.1 | O 80% |
| 279.4 | A | 0.996 | 3.19 | 67.2 | 60.4 | 0.17 | 9.9 | O 73%, V 21% |
| 281.5 | A | 0.407 | 3.29 | 41.3 | 56.0 | 0.31 | 9.1 | O 69%, V 23% |
| 283.8 | A | 0.0008 | 7.62 | 53.4 | 54.0 | 0.75 | 8.7 | O 74%, V 18% |
| 286.2 | A | 0.527 | 8.32 | 81.9 | 84.5 | 0.44 | 13.4 | O 62%, V 28% |
| 288.3 | A | 2.34 | 2.07 | 120 | 102 | 0.05 | 16.0 | O 61%, V 34% |
| 291.7 | A | 0.117 | 12.7 | 93.9 | 94.7 | 0.68 | 14.6 | O 70%, V 23% |
| 295.6 | A | 0.984 | 18.1 | 171 | 162 | 0.47 | 24.5 | O 66%, V 25% |
| 296.6 | A | 1.72 | 8.80 | 139 | 131 | 0.23 | 19.6 | O 76%, V 17% |
| 299.3 | A | 0.618 | 3.03 | 49.0 | 54.2 | 0.23 | 8.0 | O 72%, V 19% |
| 302.6 | A | 2.10 | 7.40 | 146 | 107 | 0.18 | 15.5 | O 57%, V 33% |
| 304.2 | A | 0.372 | 9.40 | 82.5 | 112 | 0.52 | 16.1 | O 67%, V 23% |
| 306.0 | A | 0.0437 | 3.78 | 28.5 | 57.2 | 0.66 | 8.2 | O 68%, V 27% |
| 309.0 | A | 1.42 | 3.75 | 90.2 | 97.8 | 0.14 | 13.8 | O 78%, V 19% |
| 311.1 | A | 0.967 | 16.5 | 159 | 131 | 0.45 | 18.3 | O 78%, V 18% |
| 311.9 | A | 3.50 | 4.21 | 187 | 172 | 0.07 | 24.0 | O 69%, V 26% |
| 318.5 | A | 0.0711 | 17.3 | 124 | 155 | 0.72 | 20.9 | O 75%, V 21% |
| 321.9 | A | 0.450 | 5.86 | 61.3 | 81.6 | 0.40 | 10.8 | O 75%, V 19% |
| 324.0 | A | 0.261 | 3.38 | 35.4 | 82.3 | 0.40 | 10.8 | O 67%, V 24% |
| 325.6 | A | 1.81 | 5.49 | 120 | 122 | 0.16 | 15.9 | O 77%, V 21% |
| 325.9 | A | 0.920 | 12.1 | 126 | 127 | 0.40 | 16.5 | O 78%, V 19% |
| 330.0 | A | 10.6 | 13.6 | 572 | 295 | 0.08 | 37.8 | O 75%, V 17% |
| 332.8 | A | 1.41 | 13.0 | 154 | 159 | 0.34 | 20.1 | O 75%, V 18% |
| 335.3 | A | 4.46 | 4.50 | 232 | 189 | 0.06 | 23.7 | O 75%, V 20% |
| 337.0 | A | 3.45 | 7.57 | 208 | 204 | 0.12 | 25.3 | O 69%, V 26% |
| 341.7 | A | 0.0932 | 7.31 | 55.4 | 55.2 | 0.66 | 6.7 | O 78%, V 19% |
| 342.8 | A | 0.0001 | 3.27 | 22.9 | 46.1 | 0.75 | 5.6 | O 77%, V 20% |
| 345.5 | A | 0.244 | 16.0 | 123 | 93.7 | 0.64 | 11.2 | O 73%, V 21% |
| 347.8 | A | 0.0001 | 9.22 | 64.6 | 88.9 | 0.75 | 10.5 | O 76%, V 19% |
| 349.8 | A | 1.57 | 12.9 | 160 | 95.7 | 0.32 | 11.2 | O 80% |
| 354.1 | A | 0.887 | 0.833 | 45.7 | 74.0 | 0.06 | 8.5 | O 76%, V 21% |
| 356.8 | A | 0.302 | 2.87 | 33.7 | 46.7 | 0.34 | 5.3 | O 80%, V 18% |
| 358.8 | A | 0.168 | 7.16 | 57.7 | 74.5 | 0.59 | 8.4 | O 75%, V 21% |
| 362.7 | A | 1.46 | 7.07 | 115 | 105 | 0.23 | 11.7 | O 69%, V 26% |
| 367.0 | A | 0.380 | 1.99 | 31.0 | 54.5 | 0.24 | 6.0 | O 77%, V 19% |
| 369.2 | A | 1.76 | 5.26 | 116 | 89.2 | 0.16 | 9.7 | O 79%, V 19% |
| 370.2 | A | 0.0055 | 1.39 | 10.00 | 27.3 | 0.72 | 2.9 | O 71%, V 21% |
| 377.1 | A | 0.0168 | 3.79 | 27.3 | 65.3 | 0.71 | 6.9 | O 73%, V 20% |
| 382.3 | A | 2.80 | 30.6 | 340 | 231 | 0.37 | 23.8 | O 79%, V 17% |
| 391.2 | A | 1.18 | 12.1 | 138 | 143 | 0.36 | 14.3 | O 77%, V 21% |
| 393.7 | A | 0.222 | 4.14 | 39.0 | 60.4 | 0.47 | 6.0 | O 88% |
| 398.0 | A | 0.958 | 23.2 | 206 | 180 | 0.51 | 17.5 | O 83%, V 15% |
| 404.6 | A | 0.0254 | 13.1 | 92.8 | 94.1 | 0.73 | 9.0 | O 85% |
| 405.7 | A | 0.620 | 8.53 | 87.6 | 101 | 0.41 | 9.6 | O 74%, V 23% |
| 408.7 | A | 2.72 | 34.0 | 360 | 308 | 0.39 | 28.9 | O 65%, V 30% |
| 414.2 | A | 0.132 | 23.5 | 171 | 147 | 0.71 | 13.6 | O 83% |
| 418.8 | A | 0.504 | 5.06 | 58.1 | 84.1 | 0.35 | 7.6 | O 76%, V 21% |
| 419.9 | A | 0.638 | 20.1 | 169 | 211 | 0.55 | 19.0 | O 75%, V 20% |
| 421.3 | A | 0.162 | 49.0 | 350 | 302 | 0.72 | 27.2 | O 80%, V 16% |
| 424.3 | A | 0.725 | 22.6 | 191 | 165 | 0.55 | 14.7 | O 83% |
| 425.4 | A | 3.51 | 50.2 | 509 | 478 | 0.42 | 42.4 | O 81%, V 16% |
| 429.5 | A | 1.66 | 28.6 | 275 | 264 | 0.45 | 23.2 | O 79%, V 19% |
| 431.6 | A | 4.32 | 21.7 | 346 | 308 | 0.23 | 26.8 | O 85% |
| 436.4 | A | 1.39 | 10.4 | 135 | 153 | 0.30 | 13.1 | O 76%, V 20% |
| 440.6 | A | 0.848 | 75.2 | 565 | 322 | 0.67 | 27.3 | O 85% |
| 442.3 | A | 2.70 | 4.20 | 151 | 169 | 0.09 | 14.2 | O 83% |
| 445.4 | A | 0.162 | 6.96 | 56.0 | 142 | 0.59 | 11.9 | O 76%, V 19% |
| 448.6 | A | 0.474 | 27.3 | 213 | 180 | 0.63 | 14.8 | O 88% |
| 452.1 | A | 0.0390 | 6.00 | 43.8 | 62.5 | 0.70 | 5.1 | O 72%, V 23% |
| 457.1 | A | 5.15 | 4.08 | 260 | 228 | 0.05 | 18.3 | O 83% |
| 458.9 | A | 4.07 | 12.9 | 273 | 278 | 0.17 | 22.2 | O 81% |
| 464.8 | A | 0.166 | 22.3 | 164 | 252 | 0.69 | 19.8 | O 83% |
| 465.3 | A | 4.05 | 36.1 | 435 | 380 | 0.33 | 29.8 | O 88% |
| 467.8 | A | 1.69 | 5.57 | 115 | 130 | 0.17 | 10.1 | O 85% |
| 474.6 | A | 2.72 | 3.79 | 149 | 138 | 0.08 | 10.6 | O 80%, V 16% |
| 478.2 | A | 4.31 | 29.8 | 403 | 232 | 0.29 | 17.5 | O 66%, V 28% |
| 481.2 | A | 0.942 | 8.44 | 101 | 121 | 0.33 | 9.1 | O 90% |
| 483.5 | A | 0.143 | 6.34 | 50.9 | 163 | 0.60 | 12.1 | O 81% |
| 489.8 | A | 2.03 | 4.17 | 120 | 99.9 | 0.12 | 7.3 | O 86% |
| 492.6 | A | 0.161 | 6.43 | 52.3 | 74.4 | 0.59 | 5.4 | O 81% |
| 495.0 | A | 1.32 | 5.96 | 101 | 103 | 0.21 | 7.4 | O 78%, V 18% |
| 496.6 | A | 1.58 | 3.73 | 97.2 | 93.6 | 0.13 | 6.7 | O 80% |
| 500.0 | A | 6.48 | 1.50 | 302 | 217 | 0.02 | 15.4 | O 78% |
| 509.3 | A | 2.86 | 1.78 | 141 | 147 | 0.04 | 10.2 | O 81%, V 16% |
| 513.8 | A | 0.595 | 13.8 | 123 | 135 | 0.50 | 9.3 | O 87% |
| 515.1 | A | 0.0172 | 5.15 | 36.8 | 82.8 | 0.72 | 5.7 | O 89% |
| 521.2 | A | 2.31 | 14.2 | 203 | 131 | 0.26 | 8.8 | O 77%, V 17% |
| 524.1 | A | 4.59 | 4.22 | 236 | 240 | 0.06 | 16.0 | O 83% |
| 525.9 | A | 0.681 | 1.85 | 43.6 | 113 | 0.15 | 7.5 | O 77%, V 20% |
| 530.8 | A | 2.03 | 17.5 | 213 | 175 | 0.33 | 11.5 | O 85% |
| 537.2 | A | 4.33 | 1.58 | 206 | 205 | 0.02 | 13.3 | O 84% |
| 542.2 | A | 6.46 | 3.44 | 315 | 255 | 0.03 | 16.3 | O 83% |
| 551.9 | A | 2.36 | 4.66 | 139 | 130 | 0.11 | 8.1 | O 90% |
| 554.8 | A | 1.64 | 31.2 | 292 | 210 | 0.47 | 13.0 | O 88% |
| 560.4 | A | 1.49 | 25.4 | 245 | 214 | 0.45 | 13.1 | O 84% |
| 569.2 | A | 0.0029 | 39.9 | 279 | 231 | 0.75 | 13.8 | O 85% |
| 573.1 | A | 0.924 | 42.5 | 339 | 393 | 0.60 | 23.3 | O 84% |
| 575.3 | A | 0.907 | 20.4 | 183 | 417 | 0.50 | 24.6 | O 86% |
| 578.0 | A | 25.4 | 14.8 | 1247 | 811 | 0.04 | 47.5 | O 88% |
| 587.6 | A | 2.65 | 11.0 | 196 | 194 | 0.20 | 11.2 | O 88% |
| 594.0 | A | 10.6 | 23.8 | 643 | 598 | 0.12 | 33.8 | O 88% |
| 606.7 | A | 4.06 | 23.7 | 348 | 351 | 0.26 | 19.3 | O 86% |
| 622.2 | A | 13.5 | 12.1 | 692 | 490 | 0.06 | 26.1 | O 88% |
| 627.1 | A | 20.2 | 17.1 | 1030 | 678 | 0.05 | 35.8 | O 90%; stretches V–O |
| 634.0 | A | 0.0318 | 13.5 | 95.6 | 152 | 0.73 | 7.9 | O 91%; stretches V–O |
| 639.4 | A | 24.3 | 18.1 | 1220 | 1012 | 0.05 | 52.0 | O 85%; stretches V–O |
| 653.7 | A | 0.117 | 3.32 | 28.5 | 291 | 0.54 | 14.6 | O 89% |
| 655.3 | A | 2.87 | 12.0 | 213 | 214 | 0.20 | 10.6 | O 93% |
| 674.8 | A | 24.1 | 260 | 2903 | 2030 | 0.37 | 97.4 | O 78%, V 17%; stretches V–O |
| 679.4 | A | 10.2 | 17.1 | 580 | 937 | 0.10 | 44.6 | O 87%; stretches V–O |
| 704.2 | A | 16.6 | 59.0 | 1161 | 1144 | 0.18 | 52.0 | O 79%, V 19%; stretches V–O |
| 716.7 | A | 0.0028 | 2.29 | 16.2 | 27.2 | 0.74 | 1.2 | O 78%, V 19%; stretches V–O |
| 731.6 | A | 0.168 | 15.0 | 113 | 252 | 0.67 | 10.9 | O 85%; stretches V–O |
| 739.2 | A | 16.8 | 16.7 | 873 | 735 | 0.06 | 31.4 | O 89% |
| 742.5 | A | 27.4 | 21.7 | 1386 | 1650 | 0.05 | 70.1 | O 88%; stretches V–O |
| 748.8 | A | 43.3 | 18.4 | 2080 | 1677 | 0.03 | 70.4 | O 88%; stretches V–O |
| 752.7 | A | 9.55 | 7.66 | 483 | 1029 | 0.05 | 42.9 | O 90%; stretches V–O |
| 762.6 | A | 61.3 | 117 | 3577 | 1071 | 0.11 | 44.0 | O 83%; stretches V–O |
| 768.2 | A | 24.3 | 67.5 | 1568 | 879 | 0.15 | 35.8 | O 88%; stretches V–O |
| 787.5 | A | 5.02 | 11.9 | 309 | 544 | 0.13 | 21.4 | O 87%; stretches V–O |
| 797.3 | A | 0.975 | 28.4 | 242 | 597 | 0.54 | 23.2 | O 88%; stretches V–O |
| 842.0 | A | 31.7 | 21.3 | 1574 | 1776 | 0.04 | 64.3 | O 85%; stretches V–O |
| 872.4 | A | 52.1 | 45.9 | 2665 | 1091 | 0.05 | 37.8 | O 85%; stretches V–O |
| 881.4 | A | 10.1 | 7.87 | 509 | 192 | 0.05 | 6.6 | O 88%; stretches V–O |
| 881.7 | A | 0.260 | 3.05 | 33.1 | 87.4 | 0.38 | 3.0 | O 89%; stretches V–O |
| 920.3 | A | 32.5 | 25.3 | 1638 | 1054 | 0.05 | 34.1 | O 82%, V 17%; stretches V–O |
| 933.7 | A | 0.0017 | 5.99 | 42.0 | 378 | 0.75 | 12.0 | O 84%; stretches V–O |
| 935.8 | A | 19.4 | 31.4 | 1092 | 464 | 0.09 | 14.7 | O 91%; stretches V–O |
| 939.2 | A | 8.48 | 17.8 | 506 | 231 | 0.12 | 7.3 | O 89%; stretches V–O |
| 942.9 | A | 3.98 | 21.4 | 329 | 322 | 0.24 | 10.1 | O 91%; stretches V–O |
| 957.0 | A | 8.74 | 46.2 | 717 | 487 | 0.24 | 15.0 | O 87%; stretches V–O |
| 967.6 | A | 0.0057 | 14.2 | 99.9 | 179 | 0.75 | 5.4 | O 83%, V 16%; stretches V–O |
| 976.4 | A | 4.78 | 8.50 | 275 | 295 | 0.10 | 8.9 | O 81%, V 18%; stretches V–O |

The Raman tensors are static ones, which hold for a laser well below the crystal's electronic transitions. On its k-mesh, r²SCAN+rVV10+U gives 2.07 eV for both the gap and the smallest direct gap. The HSE06 run for the field gives a gap of 2.44 eV on its own mesh. The laser's 2.33 eV lies within the range of these gaps, so the light may be absorbed, and the scattering may be resonant or nearly so.

These gaps are only a guide to where absorption starts, since semilocal functionals tend to make gaps too small, a k-mesh can miss the band edges, and excitons are left out. The modes' frequencies and symmetries don't depend on the laser, but the strengths are those of scattering far from resonance, and a spectrum measured with this laser may have different ones.

A band gap doesn't give the energies of any transitions within the d shell of V, which can lie below it. One near the laser's energy could change the lines' strengths.

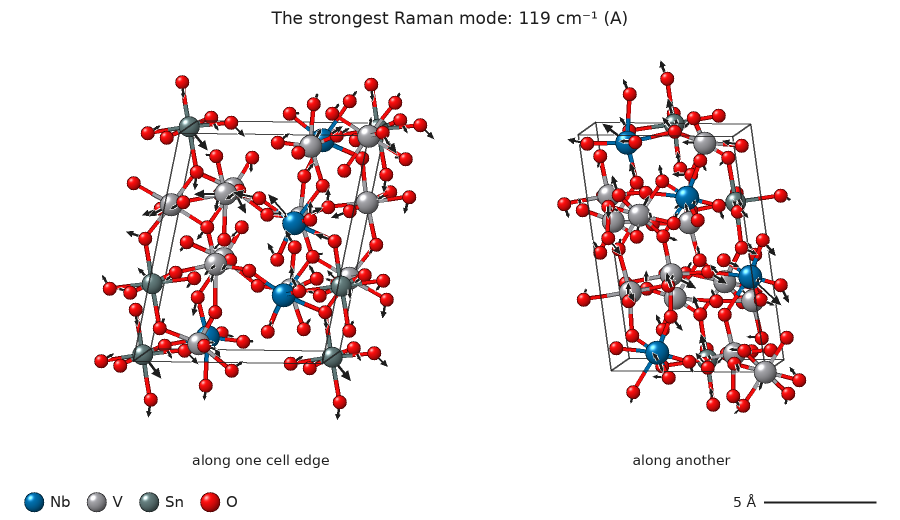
The strongest Raman mode of ordering F1-193 (P1), at 119 cm⁻¹ (A). Its kinetic energy and motion: Nb 37%, V 31%, O 17%. The arrows give the atoms' displacements, much enlarged and seen along two edges of the cell. Those under 15% of the largest are left out.

With each line a Lorentzian of 6 cm⁻¹, an assumed width, the spectrum's peaks are as follows, in % of the tallest.

| cm⁻¹ | Height |
| --- | --- |
| 96 | 48.8 |
| 111 | 50.4 |
| 119 | 88.1 |
| 130 | 34.2 |
| 136 | 33.4 |
| 149 | 35.6 |
| 155 | 49.1 |
| 162 | 57.8 |
| 168 | 100.0 |
| 178 | 61.8 |
| 184 | 44.3 |
| 194 | 50.2 |
| 199 | 47.1 |
| 212 | 30.9 |
| 217 | 37.5 |
| 238 | 47.8 |
| 244 | 52.6 |
| 251 | 66.9 |
| 263 | 63.7 |
| 278 | 38.2 |
| 288 | 37.5 |
| 296 | 49.1 |
| 304 | 43.0 |
| 311 | 50.0 |
| 326 | 53.2 |
| 330 | 57.8 |
| 335 | 55.3 |
| 346 | 29.3 |
| 358 | 20.6 |
| 362 | 19.6 |
| 368 | 19.0 |
| 382 | 23.8 |
| 392 | 21.3 |
| 398 | 23.3 |
| 408 | 36.5 |
| 425 | 65.9 |
| 429 | 53.0 |
| 441 | 43.0 |
| 458 | 39.2 |
| 465 | 48.9 |
| 478 | 26.7 |
| 496 | 19.9 |
| 499 | 19.9 |
| 510 | 15.2 |
| 514 | 17.5 |
| 524 | 24.0 |
| 530 | 17.1 |
| 538 | 17.8 |
| 542 | 18.5 |
| 554 | 18.6 |
| 560 | 17.6 |
| 577 | 54.4 |
| 588 | 19.1 |
| 594 | 30.0 |
| 607 | 18.5 |
| 623 | 30.3 |
| 627 | 35.8 |
| 640 | 42.9 |
| 654 | 21.7 |
| 675 | 81.5 |
| 704 | 40.0 |
| 742 | 74.7 |
| 749 | 76.4 |
| 763 | 44.5 |
| 768 | 37.4 |
| 788 | 19.2 |
| 797 | 19.5 |
| 842 | 47.0 |
| 872 | 28.7 |
| 881 | 10.4 |
| 920 | 26.0 |
| 935 | 21.4 |
| 957 | 12.4 |
| 968 | 6.0 |
| 976 | 7.5 |

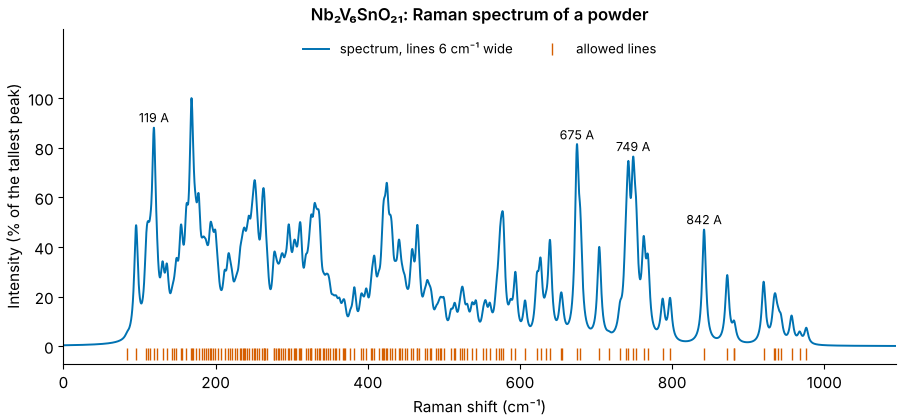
The Stokes Raman spectrum of a powder of ordering F1-193 (P1), for a laser at 532 nm and 300 K, with resonance left out, with an assumed width of 6 cm⁻¹. The ticks mark every real line that symmetry allows.

### Error bars

Strong modes were repeated from a mesh of 3×3×2, which returned:

| cm⁻¹ | Symmetry | Q | At +Q | At −Q |
| --- | --- | --- | --- | --- |
| 674.8 | A | 0.3002 | 6.051896 6.316521 6.100747 -0.449181 0.005312 0.390864 | 6.114799 6.212209 5.967483 -0.427960 0.025230 0.396307 |
| 421.3 | A | 0.2478 | 6.102670 6.252504 6.023601 -0.434835 0.015319 0.386710 | 6.064698 6.281125 6.044383 -0.444920 0.015245 0.401290 |

For the mode at 675 cm⁻¹ (A), the tensor above, which is averaged over the symmetry, has a summed square of 245.5 Å⁴/amu. Times (8πQ/V)², with V = 643.12 Å³, that is 0.03379 for the change in ε∞. The repeat gives 0.03435, which differs by 2%, rounded up. For the mode at 421 cm⁻¹ (A), the tensor above, which is averaged over the symmetry, has a summed square of 33.14 Å⁴/amu. Times (8πQ/V)², with V = 643.12 Å³, that is 0.003106 for the change in ε∞. The repeat gives 0.003322, which differs by 7%, rounded up. The areas are uncertain by about as much.

The error bars are numerical, and rounded up. They leave out the functional's own error, which is usually the larger, and all effects of temperature.


```
Our DFT code, HSE06 with spin, ε∞ of a frozen mode: 60 atoms (P1 at rest), 2×2×2 k-points, 500 eV, 4.2 min (median of 354 runs) on one NVIDIA GB200 GPU
Our DFT code, HSE06 with spin, ε∞ of a frozen mode, from a finer mesh: 60 atoms (P1 at rest), 3×3×2 k-points, 500 eV, 7.0 min (median of 4 runs) on one NVIDIA GB200 GPU
```

### Limits

The polarisability is the static one. Widths are assumed, and overtones and longitudinal lines are left out.

## Raman spectra of a single crystal: polymorph F1 of Nb2V6SnO21

### Ordering F1-193 (P1)

It stands for 95% of the polymorph at 300 K. Its modes are its own, so what follows isn't averaged with other orderings.

The modes are from r²SCAN+rVV10 with a Hubbard U of 5.66 eV on V, and the response to a field from HSE06, in our DFT code. The log of the vibrations tells of the spins and the U.

A single crystal shows a mode's Raman tensor entry by entry. With the laser polarised along i and the analyser along j, a line's area goes as the square of the entry ij, summed over a degenerate mode's partners, times (ν₀ − ν)⁴ (n + 1)/ν, as in a powder. The tensors are those calculated for the Raman spectrum, in the Cartesian axes of the relaxed cell, and are printed in its log.

The largest area is that of the mode at 763 cm⁻¹ (A) in the geometry xx, where the squared entry is 157.5818 Å⁴/amu. With that as 100, at 532 nm and 300 K, the areas are:

| cm⁻¹ | Symmetry | xx | yy | zz | yz | xz | xy |
| --- | --- | --- | --- | --- | --- | --- | --- |
| 83.8 | A | 0.1 | 0.1 | 0.0 | 0.0 | 0.1 | 0.6 |
| 95.5 | A | 16.5 | 38.2 | 5.8 | 2.0 | 0.2 | 6.9 |
| 108.9 | A | 11.5 | 5.1 | 3.7 | 4.6 | 2.0 | 1.3 |
| 111.3 | A | 12.3 | 4.8 | 9.6 | 2.5 | 1.1 | 0.0 |
| 114.3 | A | 7.2 | 0.4 | 1.2 | 5.1 | 0.1 | 3.1 |
| 118.9 | A | 1.1 | 69.8 | 32.8 | 0.2 | 1.3 | 4.2 |
| 122.7 | A | 8.8 | 3.3 | 4.8 | 2.0 | 0.0 | 0.4 |
| 130.3 | A | 0.0 | 21.4 | 7.4 | 1.4 | 0.6 | 1.8 |
| 136.0 | A | 10.1 | 10.3 | 7.3 | 0.2 | 0.0 | 0.3 |
| 142.9 | A | 2.7 | 6.1 | 3.0 | 0.4 | 0.8 | 0.1 |
| 145.1 | A | 0.7 | 0.3 | 0.0 | 0.2 | 3.1 | 0.2 |
| 148.5 | A | 0.2 | 18.9 | 4.0 | 3.0 | 0.3 | 5.0 |
| 154.4 | A | 41.4 | 0.0 | 0.1 | 0.5 | 1.0 | 0.0 |
| 156.4 | A | 0.2 | 0.1 | 0.2 | 1.0 | 0.3 | 0.4 |
| 161.7 | A | 11.0 | 37.6 | 2.8 | 19.7 | 1.4 | 3.0 |
| 167.9 | A | 16.9 | 51.7 | 8.4 | 7.9 | 0.4 | 3.5 |
| 168.4 | A | 5.7 | 11.3 | 0.6 | 9.6 | 1.6 | 3.8 |
| 170.5 | A | 17.4 | 0.3 | 0.5 | 1.0 | 0.9 | 0.0 |
| 173.6 | A | 4.7 | 11.2 | 1.9 | 5.2 | 0.2 | 0.3 |
| 177.7 | A | 5.0 | 33.8 | 12.5 | 5.7 | 0.1 | 4.3 |
| 182.4 | A | 0.0 | 1.3 | 0.1 | 1.1 | 0.0 | 0.8 |
| 184.4 | A | 4.6 | 7.5 | 1.3 | 1.5 | 1.0 | 0.0 |
| 187.0 | A | 9.5 | 8.1 | 2.4 | 0.4 | 0.0 | 3.3 |
| 189.5 | A | 3.8 | 2.3 | 0.2 | 1.3 | 0.3 | 0.7 |
| 192.9 | A | 0.0 | 8.3 | 0.1 | 0.9 | 0.4 | 0.6 |
| 193.5 | A | 7.0 | 11.2 | 3.4 | 9.1 | 1.2 | 0.1 |
| 196.2 | A | 6.1 | 0.6 | 5.1 | 1.5 | 1.6 | 2.1 |
| 199.7 | A | 2.5 | 22.5 | 1.9 | 9.2 | 0.1 | 1.6 |
| 203.0 | A | 2.3 | 1.3 | 4.3 | 0.1 | 0.0 | 0.0 |
| 207.2 | A | 1.0 | 0.0 | 1.4 | 0.9 | 0.1 | 0.2 |
| 211.7 | A | 5.4 | 7.4 | 0.2 | 4.6 | 2.5 | 0.1 |
| 216.7 | A | 0.7 | 21.7 | 3.2 | 0.0 | 1.5 | 1.9 |
| 218.5 | A | 4.2 | 0.0 | 0.1 | 1.3 | 0.2 | 0.7 |
| 221.1 | A | 5.5 | 1.8 | 2.5 | 6.4 | 2.8 | 0.2 |
| 225.5 | A | 4.5 | 1.5 | 1.1 | 1.6 | 0.4 | 0.2 |
| 228.0 | A | 2.5 | 2.7 | 2.5 | 0.9 | 1.4 | 0.4 |
| 232.0 | A | 0.1 | 8.8 | 2.0 | 1.0 | 0.3 | 3.4 |
| 233.2 | A | 5.0 | 0.7 | 0.2 | 0.5 | 0.3 | 0.1 |
| 235.5 | A | 6.0 | 3.9 | 4.2 | 0.0 | 5.0 | 0.2 |
| 237.7 | A | 0.1 | 0.1 | 1.5 | 1.3 | 0.0 | 0.3 |
| 238.0 | A | 8.9 | 4.2 | 0.0 | 5.7 | 1.9 | 1.9 |
| 241.1 | A | 0.9 | 0.7 | 1.0 | 8.3 | 0.7 | 0.1 |
| 243.7 | A | 6.6 | 9.0 | 0.1 | 10.3 | 0.1 | 1.6 |
| 247.5 | A | 5.8 | 6.4 | 10.2 | 5.9 | 2.1 | 1.3 |
| 250.0 | A | 9.4 | 0.3 | 2.0 | 5.0 | 2.7 | 0.5 |
| 251.8 | A | 14.6 | 23.9 | 23.7 | 0.1 | 0.3 | 10.7 |
| 254.4 | A | 22.6 | 0.3 | 2.7 | 0.4 | 0.2 | 0.1 |
| 257.1 | A | 3.5 | 0.2 | 0.3 | 0.2 | 1.5 | 0.4 |
| 261.2 | A | 3.5 | 1.9 | 15.7 | 7.5 | 0.8 | 0.3 |
| 263.1 | A | 11.5 | 1.9 | 6.5 | 0.2 | 2.1 | 0.9 |
| 263.8 | A | 2.4 | 0.2 | 8.2 | 0.3 | 0.8 | 0.1 |
| 264.3 | A | 5.3 | 7.4 | 5.3 | 0.1 | 3.1 | 0.5 |
| 267.6 | A | 8.5 | 0.2 | 0.0 | 0.2 | 7.0 | 0.0 |
| 276.7 | A | 7.8 | 2.4 | 8.6 | 0.6 | 0.1 | 0.2 |
| 277.4 | A | 1.3 | 0.9 | 0.1 | 0.2 | 0.2 | 0.8 |
| 279.4 | A | 4.9 | 0.5 | 3.4 | 2.0 | 0.0 | 0.1 |
| 281.5 | A | 0.3 | 0.8 | 2.4 | 1.5 | 0.0 | 1.0 |
| 283.8 | A | 3.8 | 0.0 | 3.2 | 0.3 | 1.7 | 0.7 |
| 286.2 | A | 2.5 | 0.4 | 1.5 | 5.4 | 0.0 | 1.1 |
| 288.3 | A | 7.6 | 3.2 | 6.9 | 0.2 | 1.0 | 0.2 |
| 291.7 | A | 0.5 | 5.4 | 0.0 | 5.7 | 0.2 | 1.6 |
| 295.6 | A | 33.7 | 0.4 | 0.4 | 0.2 | 0.1 | 0.0 |
| 296.6 | A | 0.1 | 8.3 | 12.3 | 0.3 | 1.1 | 1.0 |
| 299.3 | A | 0.3 | 0.4 | 5.5 | 0.4 | 0.9 | 0.0 |
| 302.6 | A | 4.7 | 1.0 | 11.2 | 0.3 | 1.9 | 1.9 |
| 304.2 | A | 0.5 | 0.9 | 8.8 | 0.2 | 2.5 | 0.5 |
| 306.0 | A | 2.7 | 0.0 | 0.5 | 0.9 | 0.0 | 0.4 |
| 309.0 | A | 1.8 | 7.3 | 1.5 | 0.0 | 0.1 | 2.0 |
| 311.1 | A | 3.5 | 1.4 | 25.0 | 0.0 | 0.0 | 0.0 |
| 311.9 | A | 7.3 | 2.3 | 16.1 | 0.5 | 0.2 | 0.7 |
| 318.5 | A | 3.3 | 2.5 | 1.9 | 0.0 | 3.5 | 4.9 |
| 321.9 | A | 0.7 | 0.9 | 7.8 | 0.6 | 0.0 | 0.1 |
| 324.0 | A | 5.3 | 0.0 | 0.0 | 0.2 | 0.0 | 0.2 |
| 325.6 | A | 1.8 | 7.8 | 2.6 | 0.4 | 1.8 | 0.9 |
| 325.9 | A | 2.8 | 5.1 | 12.2 | 0.0 | 0.1 | 0.7 |
| 330.0 | A | 53.8 | 10.4 | 10.0 | 0.3 | 2.9 | 0.0 |
| 332.8 | A | 19.3 | 0.1 | 0.1 | 0.1 | 1.0 | 1.8 |
| 335.3 | A | 7.3 | 7.0 | 11.9 | 0.1 | 2.5 | 0.1 |
| 337.0 | A | 1.8 | 7.5 | 13.1 | 0.1 | 2.9 | 0.6 |
| 341.7 | A | 1.8 | 3.2 | 0.7 | 0.2 | 1.0 | 0.8 |
| 342.8 | A | 1.3 | 1.5 | 0.0 | 0.4 | 0.2 | 0.0 |
| 345.5 | A | 7.2 | 0.5 | 1.8 | 0.5 | 0.6 | 4.8 |
| 347.8 | A | 3.3 | 0.2 | 5.2 | 1.0 | 0.3 | 0.1 |
| 349.8 | A | 19.7 | 0.5 | 1.8 | 0.4 | 0.3 | 0.3 |
| 354.1 | A | 2.5 | 2.0 | 0.6 | 0.1 | 0.3 | 0.0 |
| 356.8 | A | 0.0 | 1.0 | 1.3 | 0.4 | 0.4 | 0.5 |
| 358.8 | A | 2.0 | 0.2 | 0.1 | 0.1 | 0.2 | 3.1 |
| 362.7 | A | 11.2 | 1.3 | 0.1 | 0.1 | 1.2 | 0.3 |
| 367.0 | A | 2.5 | 0.2 | 0.2 | 0.0 | 0.0 | 0.6 |
| 369.2 | A | 1.7 | 5.1 | 2.6 | 2.1 | 0.3 | 0.3 |
| 370.2 | A | 0.7 | 0.4 | 0.0 | 0.2 | 0.1 | 0.0 |
| 377.1 | A | 1.0 | 0.0 | 2.7 | 0.0 | 0.2 | 0.0 |
| 382.3 | A | 38.1 | 0.0 | 0.0 | 0.0 | 1.0 | 2.9 |
| 391.2 | A | 0.2 | 1.9 | 9.8 | 1.5 | 0.7 | 0.8 |
| 393.7 | A | 0.0 | 0.0 | 4.0 | 0.4 | 0.2 | 0.1 |
| 398.0 | A | 15.9 | 5.0 | 3.5 | 0.5 | 0.4 | 0.8 |
| 404.6 | A | 6.9 | 3.8 | 1.6 | 0.0 | 0.2 | 0.1 |
| 405.7 | A | 6.0 | 0.8 | 1.8 | 0.4 | 0.8 | 0.0 |
| 408.7 | A | 7.5 | 4.1 | 27.6 | 1.7 | 0.6 | 0.4 |
| 414.2 | A | 5.6 | 0.0 | 14.7 | 0.3 | 0.3 | 0.8 |
| 418.8 | A | 0.1 | 1.9 | 0.7 | 0.1 | 1.3 | 0.7 |
| 419.9 | A | 13.6 | 0.7 | 2.9 | 0.5 | 0.1 | 1.5 |
| 421.3 | A | 19.6 | 11.1 | 6.3 | 1.5 | 0.0 | 3.0 |
| 424.3 | A | 2.0 | 1.1 | 6.9 | 3.0 | 2.1 | 1.8 |
| 425.4 | A | 5.7 | 0.2 | 21.1 | 9.0 | 6.1 | 1.6 |
| 429.5 | A | 0.0 | 7.4 | 2.4 | 0.3 | 0.6 | 10.5 |
| 431.6 | A | 0.2 | 23.8 | 8.1 | 0.0 | 0.0 | 2.4 |
| 436.4 | A | 10.3 | 0.4 | 2.2 | 0.7 | 0.0 | 0.2 |
| 440.6 | A | 0.1 | 27.7 | 3.0 | 18.7 | 0.0 | 0.3 |
| 442.3 | A | 1.4 | 7.4 | 2.9 | 0.1 | 0.0 | 1.2 |
| 445.4 | A | 1.3 | 0.0 | 0.1 | 1.9 | 0.2 | 0.5 |
| 448.6 | A | 0.0 | 5.8 | 0.1 | 7.0 | 0.3 | 2.3 |
| 452.1 | A | 0.4 | 0.0 | 2.1 | 0.8 | 0.2 | 0.4 |
| 457.1 | A | 8.1 | 7.7 | 3.9 | 0.0 | 0.2 | 1.3 |
| 458.9 | A | 5.5 | 11.9 | 0.9 | 0.0 | 0.2 | 3.6 |
| 464.8 | A | 5.3 | 0.8 | 0.0 | 4.0 | 0.3 | 1.9 |
| 465.3 | A | 1.4 | 13.9 | 16.6 | 1.9 | 0.1 | 4.0 |
| 467.8 | A | 0.1 | 7.9 | 1.2 | 0.4 | 0.0 | 0.2 |
| 474.6 | A | 2.5 | 5.6 | 2.1 | 0.1 | 0.2 | 1.0 |
| 478.2 | A | 35.4 | 0.6 | 0.0 | 0.1 | 0.0 | 1.1 |
| 481.2 | A | 4.1 | 0.7 | 0.1 | 2.3 | 0.1 | 0.0 |
| 483.5 | A | 0.5 | 0.2 | 0.9 | 0.0 | 0.0 | 1.8 |
| 489.8 | A | 4.3 | 3.8 | 0.3 | 0.0 | 0.6 | 0.2 |
| 492.6 | A | 2.3 | 0.2 | 0.5 | 0.5 | 0.0 | 0.7 |
| 495.0 | A | 0.2 | 4.9 | 1.0 | 0.1 | 0.0 | 1.2 |
| 496.6 | A | 6.6 | 0.7 | 0.3 | 0.0 | 0.1 | 0.1 |
| 500.0 | A | 9.3 | 8.5 | 4.1 | 0.0 | 0.0 | 0.2 |
| 509.3 | A | 5.0 | 1.5 | 3.2 | 0.0 | 0.0 | 0.3 |
| 513.8 | A | 5.2 | 0.1 | 0.1 | 2.3 | 0.8 | 0.0 |
| 515.1 | A | 0.0 | 1.3 | 0.4 | 0.8 | 0.0 | 0.2 |
| 521.2 | A | 3.4 | 0.2 | 5.6 | 3.6 | 0.0 | 0.3 |
| 524.1 | A | 3.2 | 9.4 | 2.8 | 0.1 | 0.1 | 0.7 |
| 525.9 | A | 0.0 | 1.5 | 1.6 | 0.1 | 0.0 | 0.0 |
| 530.8 | A | 0.5 | 3.1 | 3.3 | 3.1 | 1.6 | 0.9 |
| 537.2 | A | 1.8 | 6.5 | 5.5 | 0.1 | 0.0 | 0.0 |
| 542.2 | A | 3.1 | 11.4 | 5.9 | 0.3 | 0.1 | 0.0 |
| 551.9 | A | 1.0 | 3.1 | 3.0 | 0.1 | 0.2 | 1.1 |
| 554.8 | A | 1.5 | 0.0 | 7.4 | 2.0 | 0.0 | 5.8 |
| 560.4 | A | 0.0 | 0.8 | 7.7 | 0.0 | 0.0 | 5.8 |
| 569.2 | A | 1.9 | 3.4 | 9.5 | 1.8 | 0.7 | 2.4 |
| 573.1 | A | 10.0 | 4.2 | 6.0 | 1.5 | 0.2 | 2.5 |
| 575.3 | A | 0.1 | 12.4 | 0.2 | 0.2 | 0.1 | 0.8 |
| 578.0 | A | 22.8 | 44.7 | 8.6 | 0.5 | 0.1 | 0.4 |
| 587.6 | A | 1.8 | 10.3 | 0.0 | 0.0 | 0.3 | 0.5 |
| 594.0 | A | 6.4 | 3.8 | 21.6 | 3.7 | 0.0 | 1.2 |
| 606.7 | A | 15.4 | 5.7 | 0.6 | 0.0 | 0.5 | 0.5 |
| 622.2 | A | 1.8 | 23.5 | 14.4 | 0.0 | 0.1 | 0.0 |
| 627.1 | A | 26.5 | 9.9 | 15.0 | 2.9 | 0.0 | 0.7 |
| 634.0 | A | 5.0 | 0.7 | 0.8 | 0.1 | 0.2 | 0.1 |
| 639.4 | A | 24.1 | 34.6 | 5.7 | 0.3 | 0.0 | 1.3 |
| 653.7 | A | 0.0 | 0.0 | 1.4 | 0.0 | 0.1 | 0.1 |
| 655.3 | A | 0.0 | 11.0 | 1.5 | 0.1 | 0.0 | 0.0 |
| 674.8 | A | 21.1 | 56.6 | 95.1 | 2.4 | 2.1 | 0.2 |
| 679.4 | A | 6.1 | 10.8 | 6.1 | 3.6 | 0.0 | 0.3 |
| 704.2 | A | 0.3 | 30.5 | 28.0 | 0.0 | 1.8 | 0.1 |
| 716.7 | A | 0.0 | 0.0 | 0.0 | 0.2 | 0.0 | 0.2 |
| 731.6 | A | 0.9 | 0.0 | 3.4 | 0.0 | 0.7 | 0.7 |
| 739.2 | A | 26.2 | 11.0 | 2.4 | 0.3 | 0.0 | 0.2 |
| 742.5 | A | 24.1 | 29.0 | 5.9 | 1.6 | 0.3 | 0.4 |
| 748.8 | A | 32.9 | 12.5 | 44.2 | 1.0 | 0.5 | 0.0 |
| 752.7 | A | 2.3 | 7.4 | 10.3 | 0.3 | 0.3 | 0.3 |
| 762.6 | A | 100.0 | 2.4 | 51.4 | 2.3 | 3.8 | 0.0 |
| 768.2 | A | 63.7 | 1.5 | 6.4 | 0.2 | 1.1 | 0.0 |
| 787.5 | A | 0.9 | 1.2 | 10.2 | 0.8 | 0.0 | 0.0 |
| 797.3 | A | 4.7 | 2.3 | 2.7 | 0.4 | 1.2 | 0.1 |
| 842.0 | A | 26.2 | 6.6 | 24.5 | 0.0 | 1.6 | 0.4 |
| 872.4 | A | 43.5 | 7.7 | 42.0 | 1.1 | 2.0 | 0.4 |
| 881.4 | A | 5.8 | 1.4 | 11.2 | 0.0 | 0.1 | 0.0 |
| 881.7 | A | 0.2 | 0.3 | 0.0 | 0.1 | 0.1 | 0.3 |
| 920.3 | A | 31.5 | 4.0 | 20.0 | 0.0 | 0.8 | 0.1 |
| 933.7 | A | 0.0 | 0.0 | 0.0 | 0.5 | 0.3 | 0.2 |
| 935.8 | A | 21.4 | 3.1 | 8.2 | 2.6 | 0.0 | 0.4 |
| 939.2 | A | 11.6 | 1.3 | 2.5 | 1.4 | 0.0 | 0.0 |
| 942.9 | A | 3.6 | 0.4 | 2.7 | 2.6 | 0.0 | 0.4 |
| 957.0 | A | 0.0 | 5.9 | 12.6 | 1.7 | 1.2 | 1.5 |
| 967.6 | A | 1.1 | 0.0 | 1.5 | 0.4 | 0.4 | 0.1 |
| 976.4 | A | 1.5 | 0.7 | 5.6 | 0.0 | 0.5 | 0.2 |

The polar modes' values are for transverse waves, and a geometry that makes a longitudinal or an oblique wave would shift them.

The Raman tensors are static ones, which hold for a laser well below the crystal's electronic transitions. On its k-mesh, r²SCAN+rVV10+U gives 2.07 eV for both the gap and the smallest direct gap. The HSE06 run for the field gives a gap of 2.44 eV on its own mesh. The laser's 2.33 eV lies within the range of these gaps, so the light may be absorbed, and the scattering may be resonant or nearly so.

These gaps are only a guide to where absorption starts, since semilocal functionals tend to make gaps too small, a k-mesh can miss the band edges, and excitons are left out. The modes' frequencies and symmetries don't depend on the laser, but the strengths are those of scattering far from resonance, and a spectrum measured with this laser may have different ones.

A band gap doesn't give the energies of any transitions within the d shell of V, which can lie below it. One near the laser's energy could change the lines' strengths.

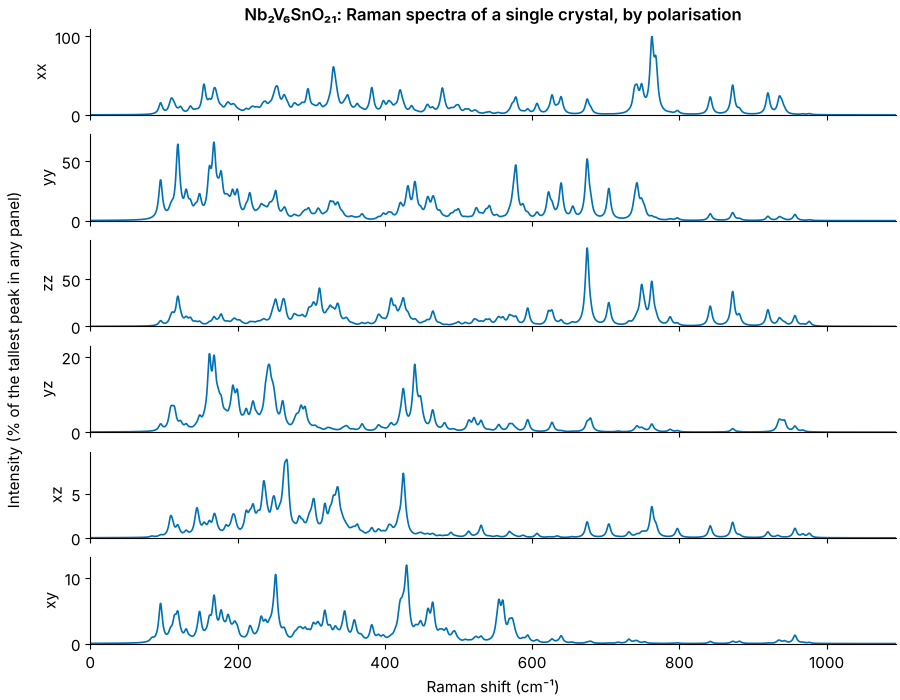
The Raman spectra of a single crystal of ordering F1-193 (P1) at 532 nm and 300 K, with resonance left out. Each panel's two letters are the Cartesian axes along which the incoming and the scattered light are polarised, and each has its own scale. Lines are drawn 6 cm⁻¹ wide.
